# Simulated properties of Fr3Pd5, polymorph S53

Fr3Pd5 is treated as an alloy, with no charges. A structure search gave the polymorphs and their orderings their names. “The learned potential” is the interatomic potential of that search. PET-MAD and PET-OMat are open learned potentials, and are named wherever they're used. Our DFT code, like VASP, is a plane-wave DFT code. These logs supplement a report on the compound, whose other calculations supply the inputs that aren't derived here.

S27, an ordered state of polymorph S53, as partly relaxed in r²SCAN+rVV10 with no U, in fractional coordinates:
P1; a 5.221, b 9.538, c 11.535, α 94.8, β 97.5, γ 90.1
Fr 0.941 0.768 0.393
Fr 0.712 0.182 0.009
Fr 0.423 0.182 0.347
Fr 0.555 0.767 0.720
Fr 0.043 0.184 0.676
Fr 0.226 0.771 0.055
Pd 0.442 0.509 0.322
Pd 0.845 0.496 0.920
Pd 0.245 0.479 0.521
Pd 0.049 0.512 0.723
Pd 0.649 0.503 0.123
Pd 0.147 0.449 0.119
Pd 0.547 0.439 0.718
Pd 0.744 0.471 0.520
Pd 0.940 0.442 0.317
Pd 0.344 0.458 0.918
Fr has 11 or 13 neighbours at 3.13–5.03 Å (uncounted ones from 4.11); Pd has 9 or 10 neighbours at 2.61–3.98 Å.

A calculation below may use another cell or other axes, or relax the structure again.

## Elastic constants of Fr3Pd5, polymorph S53

The elastic tensor says how hard the crystal is to deform in each way, and so whether it is mechanically stable, how stiff a polycrystal or a film of it would be, and how fast sound travels in it. It is found here by straining the cell a little, relaxing the atoms and reading the stress.

The values are for this polymorph's structure S27.

### The set-up

The calculations are in VASP, with the projector augmented-wave method, plane waves up to 600 eV and r²SCAN+rVV10. The cell has 16 atoms, and its k-mesh is 8×5×4, centred on Γ. Since it is treated as a metal, as this cell has no gap at rest in this functional without spin polarisation, the levels are filled by linear tetrahedra, without Blöchl's correction and ignoring SIGMA, and the strains are twice the usual ones. Both lessen the swing of the shear constants with the mesh. There is no spin polarisation or spin–orbit coupling. Every distorted cell keeps that mesh and the same Fourier grids, of which the finer is 80×144×180, so that the errors of the grids cancel between cells. VASP calculates one fixed geometry at a time, which is called a point, and a quasi-Newton optimiser outside it moves the atoms between points, with a first guess at the curvatures that it corrects as it goes. The first point of a run starts from rough orbitals in PBE.

These settings move the minimum a little, so the cell was relaxed again, from where an earlier relaxation had ended, and then the atoms alone. The points' volumes were 567.48, 556.17, 564.60, 563.34, 564.83, 565.37, 565.37, 576.72, 564.96, 564.96, 564.96, 564.96, 564.96, 564.96, 564.96, 564.96, 564.96, 564.96 and 564.96 Å³. The second is a deliberate change, which tests the stress against the energy. A soft crystal's stress depends strongly on where its atoms sit, so the limit on forces is 3 meV/Å, or 6 after eight points. VASP's input for the last of these points was:

```
ENCUT = 600
PREC = Normal
LASPH = True
GGA_COMPAT = False
LMAXMIX = 6
LREAL = False
ISIF = 2
ALGO = Normal
EDIFF = 8e-07
NELM = 100
NELMIN = 14
NBANDS = 132
ISMEAR = -4
SIGMA = 0.03
NGXF = 80
NGYF = 144
NGZF = 180
NGX = 36
NGY = 60
NGZ = 72
AMIX = 0.4
AMIX_MAG = 0.6
BMIX_MAG = 0.3
AMIN = 0.1
METAGGA = R2SCAN
LUSE_VDW = True
IVDW_NL = 2
BPARAM = 11.95
CPARAM = 0.0093
```

The run was last resumed at point 7, which starts the electrons afresh. There they settled in these cycles, whose columns are the step, the energy in eV, its change, the change of the band energy, the number of evaluations, and the residuals of the orbitals and of the density:

```
DAV:   1    -0.582243633771E+03   -0.58224E+03   -0.65853E+00 32640   0.197E+01    0.579E+00
DAV:   2    -0.583485142522E+03   -0.12415E+01   -0.22111E+01 37095   0.362E+01    0.105E+01
DAV:   3    -0.581733363463E+03    0.17518E+01   -0.61995E+00 38340   0.203E+01    0.375E+00
DAV:   4    -0.581761918402E+03   -0.28555E-01   -0.90867E-01 38220   0.572E+00    0.217E+00
DAV:   5    -0.581763157480E+03   -0.12391E-02   -0.96257E-02 38550   0.196E+00    0.153E+00
DAV:   6    -0.581762809192E+03    0.34829E-03   -0.91812E-02 37035   0.262E+00    0.104E+00
DAV:   7    -0.581756873057E+03    0.59361E-02   -0.86622E-02 38430   0.263E+00    0.585E-01
DAV:   8    -0.581754831745E+03    0.20413E-02   -0.22345E-02 41385   0.119E+00    0.231E-01
DAV:   9    -0.581754709870E+03    0.12188E-03   -0.36684E-03 40950   0.556E-01    0.138E-01
DAV:  10    -0.581754688274E+03    0.21596E-04   -0.11469E-03 41625   0.264E-01    0.711E-02
DAV:  11    -0.581754713358E+03   -0.25084E-04   -0.19459E-04 36285   0.713E-02    0.439E-02
DAV:  12    -0.581754725372E+03   -0.12014E-04   -0.50684E-05 41490   0.699E-02    0.222E-02
DAV:  13    -0.581754723805E+03    0.15675E-05   -0.22087E-05 36735   0.451E-02    0.122E-02
DAV:  14    -0.581754723690E+03    0.11450E-06   -0.35930E-06 19560   0.256E-02
```

For each point the next listing has VASP's last cycle, its energy in eV and its stress, and then the largest force. The stress is in kbar, in the order xx, yy, zz, xy, yz, zx, and is positive in compression. Below, stresses are multiplied by −0.1, to be in GPa and positive in tension, and are put in the order xx, yy, zz, yz, xz, xy.

```
point 1
DAV:  16    -0.581747722476E+03    0.18763E-06   -0.94300E-07 12776   0.109E-02
   1 F= -.58174772E+03 E0= -.58174772E+03  d E =0.000000E+00
  in kB      -1.15873    -4.08960    -5.14033     0.10926     0.02852    -1.51905
  largest force 36.5 meV/Å
point 2
DAV:  18    -0.581741904296E+03   -0.22562E-06   -0.60906E-07 12432   0.772E-03
   1 F= -.58174190E+03 E0= -.58174190E+03  d E =0.000000E+00
  in kB       3.31137    -1.54202    -0.92424     0.13241    -0.04977    -1.39032
  largest force 42.6 meV/Å
point 3
DAV:  17    -0.581748033584E+03   -0.40104E-06   -0.98313E-07 12472   0.110E-02
   1 F= -.58174803E+03 E0= -.58174803E+03  d E =0.000000E+00
  in kB      -3.73460    -3.18549    -2.99659    -0.16714    -0.08693     0.27452
  largest force 83.9 meV/Å
point 4
DAV:  16    -0.581751595581E+03   -0.65535E-07   -0.61556E-06 22968   0.233E-02
   1 F= -.58175160E+03 E0= -.58175160E+03  d E =0.000000E+00
  in kB      -3.69823    -2.78878    -1.91373    -0.09687    -0.05835     0.75243
  largest force 51.6 meV/Å
point 5
DAV:  15    -0.581754364598E+03   -0.42645E-06   -0.27831E-06 17608   0.166E-02
   1 F= -.58175436E+03 E0= -.58175436E+03  d E =0.000000E+00
  in kB      -3.39605    -3.17142    -3.15498     0.10639     0.01808     0.15062
  largest force 30.6 meV/Å
point 6
DAV:  12    -0.581754723069E+03    0.36118E-06   -0.33537E-06 16040   0.215E-02
   1 F= -.58175472E+03 E0= -.58175472E+03  d E =0.000000E+00
  in kB      -3.12057    -3.38803    -3.53541    -0.00047    -0.02850    -0.13294
  largest force 16.2 meV/Å
point 7
DAV:  14    -0.581754723690E+03    0.11450E-06   -0.35930E-06 19560   0.256E-02
   1 F= -.58175472E+03 E0= -.58175472E+03  d E =0.000000E+00
  in kB      -3.12736    -3.38818    -3.54692    -0.01592    -0.01896    -0.14504
  largest force 15.3 meV/Å
point 8
DAV:  16    -0.581746604530E+03    0.68525E-07   -0.82192E-07 14760   0.862E-03
   1 F= -.58174660E+03 E0= -.58174660E+03  d E =0.000000E+00
  in kB      -7.24816    -5.55606    -7.53630    -0.00380     0.11312    -0.33187
  largest force 44.2 meV/Å
point 9
DAV:  18    -0.581754844006E+03   -0.59175E-07   -0.49569E-07 14760   0.713E-03
   1 F= -.58175484E+03 E0= -.58175484E+03  d E =0.000000E+00
  in kB      -3.20892    -3.22416    -3.19821     0.00422    -0.00192     0.00561
  largest force 5.6 meV/Å
point 10
DAV:   5    -0.581754844144E+03   -0.17462E-08   -0.59813E-07 14685   0.886E-03
   1 F= -.58175484E+03 E0= -.58175484E+03  d E =0.000000E+00
  in kB      -3.21524    -3.22571    -3.20453     0.00417    -0.00212     0.00698
  largest force 7.2 meV/Å
point 11
DAV:  12    -0.581754605339E+03    0.34561E-07   -0.36405E-06 27255   0.135E-02
   1 F= -.58175461E+03 E0= -.58175461E+03  d E =0.000000E+00
  in kB      -3.33151    -3.24198    -3.22653     0.03043    -0.00172    -0.13699
  largest force 17.9 meV/Å
point 12
DAV:  12    -0.581754875766E+03   -0.48705E-07   -0.18345E-06 16095   0.158E-02
   1 F= -.58175488E+03 E0= -.58175488E+03  d E =0.000000E+00
  in kB      -3.24331    -3.22118    -3.22028     0.02191    -0.00112    -0.02746
  largest force 3.0 meV/Å
point 13
DAV:   9    -0.581754844674E+03   -0.51375E-06   -0.63402E-06 25365   0.288E-02
   1 F= -.58175484E+03 E0= -.58175484E+03  d E =0.000000E+00
  in kB      -3.25211    -3.20278    -3.20186     0.04065     0.00532    -0.06342
  largest force 3.6 meV/Å
point 14
DAV:  14    -0.581754618895E+03   -0.20504E-07   -0.28394E-07 14655   0.542E-03
   1 F= -.58175462E+03 E0= -.58175462E+03  d E =0.000000E+00
  in kB      -3.27720    -3.17855    -3.17594     0.06217     0.01335    -0.12224
  largest force 18.6 meV/Å
point 15
DAV:  14    -0.581754836406E+03   -0.22534E-07   -0.42116E-07 14565   0.578E-03
   1 F= -.58175484E+03 E0= -.58175484E+03  d E =0.000000E+00
  in kB      -3.24350    -3.19547    -3.18548     0.04234     0.00693    -0.06823
  largest force 2.6 meV/Å
point 16
DAV:  14    -0.581754811885E+03   -0.21224E-07   -0.40728E-07 14430   0.431E-03
   1 F= -.58175481E+03 E0= -.58175481E+03  d E =0.000000E+00
  in kB      -3.24422    -3.20305    -3.18101     0.04293     0.00650    -0.06737
  largest force 7.5 meV/Å
point 17
DAV:  14    -0.581754839424E+03   -0.12027E-07   -0.11690E-07 13605   0.279E-03
   1 F= -.58175484E+03 E0= -.58175484E+03  d E =0.000000E+00
  in kB      -3.24357    -3.20395    -3.18567     0.04003     0.00469    -0.06363
  largest force 5.6 meV/Å
point 18
DAV:  14    -0.581754835716E+03   -0.25822E-07   -0.32750E-07 14370   0.524E-03
   1 F= -.58175484E+03 E0= -.58175484E+03  d E =0.000000E+00
  in kB      -3.23973    -3.21693    -3.18935     0.03611     0.00542    -0.04829
  largest force 4.6 meV/Å
point 19
DAV:  14    -0.581754835762E+03   -0.32160E-08   -0.14651E-08 12720   0.941E-04
   1 F= -.58175484E+03 E0= -.58175484E+03  d E =0.000000E+00
  in kB      -3.24077    -3.21835    -3.19034     0.03607     0.00540    -0.04831
  largest force 4.5 meV/Å
```

The last point's cell, and its atoms' positions in Å and forces in eV/Å, follow. The atoms are in the order 10 Pd and 6 Fr.

```
  volume of cell :      564.96
      direct lattice vectors                 reciprocal lattice vectors
     5.241105380  0.008541200 -0.013517013     0.190865874  0.000145247  0.025848936
    -0.003420250  9.500920585 -0.028131510    -0.000147491  0.105280551  0.009336813
    -1.536698072 -1.008949132 11.352489177     0.000226892  0.000261059  0.088140323

 POSITION                                       TOTAL-FORCE (eV/Angst)
 -----------------------------------------------------------------------------------
      1.81609      4.53134      3.64528        -0.001243     -0.001163      0.000204
      3.00927      3.78221     10.42985         0.002319     -0.000099     -0.001306
      0.47860      4.04774      5.90256        -0.000127     -0.002277     -0.001038
     -0.86136      4.14791      8.20082         0.000087      0.004038      0.002068
      3.20729      4.65496      1.38443        -0.000666     -0.001193      0.000444
      0.58726      4.16674      1.34705        -0.001101     -0.003884      0.000964
      1.76057      3.43506      8.13280         0.001071      0.003642     -0.000808
      3.09946      3.92875      5.88492        -0.000808      0.004319      0.000479
      4.43752      3.86702      3.57641        -0.000503     -0.003319     -0.000458
      0.38944      3.43059     10.40701        -0.000245      0.000935     -0.000894
      4.28718      6.91206      4.39378         0.000740      0.000020      0.000395
      3.74148      1.72044      0.08488         0.000456      0.000922      0.000718
      1.67272      1.38395      3.91521         0.000334      0.000672     -0.000068
      1.80952      6.57062      8.12976         0.000064     -0.002029      0.000259
     -0.79915      1.06141      7.66768        -0.000392     -0.001175     -0.000340
      1.11619      7.28517      0.58205         0.000013      0.000591     -0.000618
 -----------------------------------------------------------------------------------
    total drift:                                0.003999     -0.000148      0.002113
```

This is the unstrained structure of polymorph S53. Reduced by its symmetry, with the conventional cell in Å and degrees and one atom of each site, it is:

```
P1; a 5.241, b 9.501, c 11.500, α 84.8, β 82.2, γ 89.9
Fr 0.067 0.232 0.390
Fr 0.283 0.819 0.009
Fr 0.579 0.818 0.346
Fr 0.444 0.233 0.719
Fr 0.954 0.817 0.676
Fr 0.771 0.228 0.053
Pd 0.558 0.489 0.323
Pd 0.155 0.505 0.921
Pd 0.755 0.519 0.521
Pd 0.952 0.487 0.724
Pd 0.351 0.497 0.124
Pd 0.852 0.549 0.120
Pd 0.453 0.563 0.718
Pd 0.256 0.532 0.520
Pd 0.060 0.560 0.317
Pd 0.656 0.542 0.918
Fr has 11 or 13 neighbours at 3.13–4.97 Å; Pd has 9 or 10 neighbours at 2.62–3.94 Å.
```

Tensors and directions refer to the frame that has x along a and y along b. In it the conventional cell's vectors, in Å, are:

```
a = -5.2411 -0.0085 0.0135
b = 0.0034 -9.5009 0.0281
c = -1.5367 -1.0089 11.3525
```

### The strained cells

Hooke's law in Voigt's notation is σ = C ε, where the indices 1 to 6 stand for xx, yy, zz, yz, xz and xy, and a shear is the engineering strain, twice the tensor's entry. The symmetry of this cell leaves 21 independent constants. Each strain gives six stresses, and 6 strains fix them all. Each is taken with both signs, and half the difference of the two stresses is used, which cancels the stress at rest and the term of second order. In each run the first point has the atoms carried along by the strain, and the later ones relax them at a fixed cell. The last geometry is calculated again, from its own orbitals, since the stress settles later than the energy. The forces' change between such repeats is their noise, and can take them a little over the limit.

Strain 1 is ε₄ = 3%.

```
point 1
DAV:  14    -0.581747846922E+03   -0.44176E-06   -0.51729E-06 22485   0.256E-02
   1 F= -.58174785E+03 E0= -.58174785E+03  d E =0.000000E+00
  in kB      -2.53358    -3.68258    -0.93753    -0.38386    -1.28350    -0.16263
  largest force 117.7 meV/Å
point 2
DAV:  12    -0.581752163229E+03   -0.68871E-06   -0.50333E-06 22875   0.207E-02
   1 F= -.58175216E+03 E0= -.58175216E+03  d E =0.000000E+00
  in kB      -2.42525    -3.30546    -0.89430    -0.16008    -0.37168    -0.07893
  largest force 25.5 meV/Å
point 3
DAV:  16    -0.581750252157E+03    0.25499E-06   -0.10968E-06 15750   0.110E-02
   1 F= -.58175025E+03 E0= -.58175025E+03  d E =0.000000E+00
  in kB      -2.59197    -3.17103    -0.81218    -0.09848    -0.21278    -0.42352
  largest force 55.1 meV/Å
point 4
DAV:  14    -0.581752631742E+03    0.61718E-06   -0.10596E-06 14790   0.145E-02
   1 F= -.58175263E+03 E0= -.58175263E+03  d E =0.000000E+00
  in kB      -2.47479    -3.29623    -0.95527    -0.11149    -0.42562    -0.14352
  largest force 5.1 meV/Å
point 5
DAV:  14    -0.581752740528E+03   -0.22454E-07   -0.31210E-07 14700   0.435E-03
   1 F= -.58175274E+03 E0= -.58175274E+03  d E =0.000000E+00
  in kB      -2.41282    -3.21558    -0.91319    -0.07603    -0.36390    -0.14900
  largest force 5.3 meV/Å
point 6
DAV:  14    -0.581752720301E+03    0.44725E-07   -0.81628E-07 14760   0.825E-03
   1 F= -.58175272E+03 E0= -.58175272E+03  d E =0.000000E+00
  in kB      -2.47023    -3.22078    -0.95821    -0.01834    -0.27683    -0.20725
  largest force 11.7 meV/Å
point 7
DAV:  14    -0.581752792257E+03    0.58193E-07   -0.90590E-07 14760   0.988E-03
   1 F= -.58175279E+03 E0= -.58175279E+03  d E =0.000000E+00
  in kB      -2.44491    -3.24137    -0.93985    -0.05688    -0.33090    -0.18139
  largest force 5.2 meV/Å
point 8
DAV:  14    -0.581752797523E+03   -0.33113E-07   -0.36985E-07 14415   0.451E-03
   1 F= -.58175280E+03 E0= -.58175280E+03  d E =0.000000E+00
  in kB      -2.41356    -3.24911    -0.92956    -0.06248    -0.33870    -0.16228
  largest force 2.6 meV/Å
point 9
DAV:  14    -0.581752800777E+03   -0.11147E-07   -0.15401E-07 14490   0.450E-03
   1 F= -.58175280E+03 E0= -.58175280E+03  d E =0.000000E+00
  in kB      -2.41608    -3.24434    -0.92890    -0.05539    -0.33277    -0.16668
  largest force 2.5 meV/Å
point 10
DAV:  14    -0.581752800792E+03    0.72469E-08   -0.12112E-08 12855   0.772E-04
   1 F= -.58175280E+03 E0= -.58175280E+03  d E =0.000000E+00
  in kB      -2.41559    -3.24410    -0.92823    -0.05528    -0.33266    -0.16667
  largest force 2.8 meV/Å
```

The last point's cell, positions and forces are:

```
  volume of cell :      564.83
      direct lattice vectors                 reciprocal lattice vectors
     5.241105400  0.008338400 -0.013388900     0.190865873 -0.000242541  0.025852575
    -0.003420300  9.500498600  0.114382300    -0.000147490  0.105164161  0.007759351
    -1.536698100 -0.838661800 11.337355000     0.000226892 -0.001061285  0.088156241

 POSITION                                       TOTAL-FORCE (eV/Angst)
 -----------------------------------------------------------------------------------
      1.81452      4.59752      3.70072        -0.000561      0.000559     -0.000164
      3.01129      3.93181     10.48052         0.000323      0.001092     -0.000372
      0.47949      4.14641      5.96114        -0.000188     -0.000511      0.000394
     -0.86043      4.27915      8.25255        -0.000359     -0.000420      0.001178
      3.20771      4.65924      1.44393        -0.000085      0.000081     -0.001417
      0.58785      4.16395      1.41325         0.000324     -0.000341      0.000243
      1.76226      3.55780      8.19255         0.000055      0.000449      0.000678
      3.09842      4.03387      5.94573         0.000118     -0.002778      0.000273
      4.43734      3.92622      3.64546         0.000099      0.000500      0.000429
      0.39024      3.58017     10.46052        -0.000224      0.000890     -0.000843
      4.27796      6.98594      4.45431         0.000448      0.001028     -0.000948
      3.74731      1.70898      0.15671        -0.000294     -0.000794     -0.000026
      1.68346      1.45270      3.98738        -0.000008     -0.000319     -0.000046
      1.80285      6.69498      8.18990         0.000501      0.000321      0.000634
     -0.79409      1.18313      7.72623        -0.000569      0.000344      0.000044
      1.10590      7.27940      0.64747         0.000421     -0.000102     -0.000058
 -----------------------------------------------------------------------------------
    total drift:                                0.003283      0.000111      0.001423
```

Strain 1 reversed is ε₄ = −3%.

```
point 1
DAV:  14    -0.581747911971E+03    0.11043E-06   -0.10038E-06 14760   0.107E-02
   1 F= -.58174791E+03 E0= -.58174791E+03  d E =0.000000E+00
  in kB      -3.90658    -2.50061    -5.20712     0.41368     1.37949     0.21797
  largest force 111.1 meV/Å
point 2
DAV:  12    -0.581752075768E+03   -0.46034E-06   -0.40023E-06 23280   0.245E-02
   1 F= -.58175208E+03 E0= -.58175208E+03  d E =0.000000E+00
  in kB      -3.92428    -2.88795    -5.45778     0.19902     0.54362     0.28335
  largest force 19.4 meV/Å
point 3
DAV:  13    -0.581751828799E+03    0.25630E-06   -0.14076E-06 16695   0.128E-02
   1 F= -.58175183E+03 E0= -.58175183E+03  d E =0.000000E+00
  in kB      -4.10210    -3.12948    -5.54222     0.23324     0.46183     0.08599
  largest force 27.3 meV/Å
point 4
DAV:  12    -0.581752436768E+03    0.53660E-07   -0.71717E-06 31815   0.234E-02
   1 F= -.58175244E+03 E0= -.58175244E+03  d E =0.000000E+00
  in kB      -4.02605    -3.09505    -5.53620     0.17181     0.54669     0.22152
  largest force 5.8 meV/Å
point 5
DAV:  14    -0.581752516967E+03   -0.88447E-07   -0.82554E-07 14760   0.815E-03
   1 F= -.58175252E+03 E0= -.58175252E+03  d E =0.000000E+00
  in kB      -4.06110    -3.18810    -5.54646     0.15602     0.53480     0.16402
  largest force 15.3 meV/Å
point 6
DAV:  14    -0.581752508349E+03   -0.71101E-07   -0.72978E-07 14610   0.622E-03
   1 F= -.58175251E+03 E0= -.58175251E+03  d E =0.000000E+00
  in kB      -4.02932    -3.16184    -5.53495     0.16028     0.53480     0.19693
  largest force 10.7 meV/Å
point 7
DAV:  14    -0.581752511486E+03   -0.24047E-07   -0.45267E-07 14715   0.555E-03
   1 F= -.58175251E+03 E0= -.58175251E+03  d E =0.000000E+00
  in kB      -4.04001    -3.13732    -5.54476     0.15153     0.53164     0.20546
  largest force 5.0 meV/Å
point 8
DAV:  14    -0.581752535223E+03   -0.35456E-07   -0.30930E-07 14655   0.426E-03
   1 F= -.58175254E+03 E0= -.58175254E+03  d E =0.000000E+00
  in kB      -4.05444    -3.14939    -5.53834     0.14813     0.53376     0.17419
  largest force 6.4 meV/Å
point 9
DAV:  14    -0.581752528207E+03   -0.31381E-07   -0.38335E-07 14175   0.512E-03
   1 F= -.58175253E+03 E0= -.58175253E+03  d E =0.000000E+00
  in kB      -4.03489    -3.14693    -5.53779     0.15081     0.53317     0.19591
  largest force 9.7 meV/Å
point 10
DAV:  14    -0.581752534686E+03   -0.27292E-07   -0.31883E-07 13485   0.414E-03
   1 F= -.58175253E+03 E0= -.58175253E+03  d E =0.000000E+00
  in kB      -4.04397    -3.13643    -5.53691     0.14635     0.53069     0.18505
  largest force 3.2 meV/Å
point 11
DAV:  14    -0.581752534720E+03   -0.16007E-09   -0.85380E-09 12075   0.646E-04
   1 F= -.58175253E+03 E0= -.58175253E+03  d E =0.000000E+00
  in kB      -4.04438    -3.13684    -5.53712     0.14649     0.53066     0.18520
  largest force 1.8 meV/Å
```

The last point's cell, positions and forces are:

```
  volume of cell :      564.83
      direct lattice vectors                 reciprocal lattice vectors
     5.241105400  0.008744000 -0.013645100     0.190865873  0.000533102  0.025856933
    -0.003420300  9.501342600 -0.170645300    -0.000147492  0.105444328  0.010918477
    -1.536698100 -1.179236400 11.367623400     0.000226891  0.001583519  0.088164075

 POSITION                                       TOTAL-FORCE (eV/Angst)
 -----------------------------------------------------------------------------------
      1.81804      4.45743      3.58318        -0.000080      0.000599      0.000098
      3.01036      3.62063     10.37544        -0.000177     -0.000041     -0.000380
      0.47790      3.95568      5.84096        -0.000151      0.000690     -0.000514
     -0.85970      4.03166      8.14898        -0.000573     -0.000139     -0.000276
      3.20846      4.64326      1.32072        -0.000197     -0.000747     -0.000002
      0.58845      4.15399      1.27696        -0.000216      0.000176      0.000740
      1.76077      3.32612      8.06913        -0.000108      0.000340     -0.000264
      3.10190      3.84606      5.82315        -0.000158     -0.001524     -0.000835
      4.43802      3.80181      3.50452         0.000095      0.000065     -0.000168
      0.39196      3.27419     10.34922        -0.000499      0.001118      0.000026
      4.30411      6.83974      4.31230         0.000328      0.000094      0.000304
      3.72237      1.71940      0.04044        -0.000051      0.000051      0.000031
      1.66414      1.31056      3.88134         0.000165     -0.000213      0.000026
      1.81799      6.45850      8.05361         0.000400     -0.000279      0.000355
     -0.81600      0.94933      7.63394         0.001007     -0.000042      0.000473
      1.12330      7.28236      0.49671         0.000216     -0.000149      0.000385
 -----------------------------------------------------------------------------------
    total drift:                                0.004459     -0.003567      0.000625
```

Strain 2 is ε₅ = 3%.

```
point 1
DAV:  15    -0.581701891025E+03    0.71430E-06   -0.24618E-06 16425   0.180E-02
   1 F= -.58170189E+03 E0= -.58170189E+03  d E =0.000000E+00
  in kB      -3.09541    -3.98512    -1.24297     0.80802    -0.31532    -9.90537
  largest force 56.5 meV/Å
point 2
DAV:  16    -0.581697586464E+03    0.17861E-06   -0.15567E-06 15735   0.169E-02
   1 F= -.58169759E+03 E0= -.58169759E+03  d E =0.000000E+00
  in kB      -3.81551    -3.32663    -1.28216     0.70602    -0.23748    -8.01254
  largest force 92.1 meV/Å
point 3
DAV:  16    -0.581705907428E+03    0.25163E-06   -0.20148E-06 14760   0.211E-02
   1 F= -.58170591E+03 E0= -.58170591E+03  d E =0.000000E+00
  in kB      -2.23283    -3.41723    -0.60260     0.81940    -0.32027    -9.11606
  largest force 16.4 meV/Å
point 4
DAV:  12    -0.581706018105E+03    0.55806E-06   -0.59667E-06 29190   0.273E-02
   1 F= -.58170602E+03 E0= -.58170602E+03  d E =0.000000E+00
  in kB      -2.39811    -3.18776    -0.52388     0.83872    -0.30028    -8.98295
  largest force 18.6 meV/Å
point 5
DAV:  14    -0.581706262580E+03   -0.72469E-07   -0.56837E-07 14760   0.637E-03
   1 F= -.58170626E+03 E0= -.58170626E+03  d E =0.000000E+00
  in kB      -2.33058    -3.33546    -0.55445     0.84231    -0.31174    -9.06924
  largest force 5.1 meV/Å
point 6
DAV:  14    -0.581706290462E+03   -0.18437E-07   -0.23206E-07 14520   0.397E-03
   1 F= -.58170629E+03 E0= -.58170629E+03  d E =0.000000E+00
  in kB      -2.34396    -3.32703    -0.56371     0.85114    -0.31156    -9.04763
  largest force 1.9 meV/Å
point 7
DAV:  14    -0.581706314277E+03   -0.23836E-07   -0.52367E-07 14730   0.680E-03
   1 F= -.58170631E+03 E0= -.58170631E+03  d E =0.000000E+00
  in kB      -2.37408    -3.33654    -0.58124     0.86628    -0.31248    -9.01807
  largest force 5.7 meV/Å
point 8
DAV:  14    -0.581706309672E+03   -0.19201E-07   -0.18008E-07 14085   0.443E-03
   1 F= -.58170631E+03 E0= -.58170631E+03  d E =0.000000E+00
  in kB      -2.36348    -3.34007    -0.57285     0.85897    -0.31347    -9.03177
  largest force 2.6 meV/Å
point 9
DAV:  14    -0.581706306467E+03   -0.19907E-07   -0.21030E-07 14220   0.371E-03
   1 F= -.58170631E+03 E0= -.58170631E+03  d E =0.000000E+00
  in kB      -2.35005    -3.33490    -0.56622     0.85870    -0.31451    -9.04698
  largest force 6.5 meV/Å
point 10
DAV:  14    -0.581706313541E+03   -0.60390E-08   -0.13359E-07 13740   0.273E-03
   1 F= -.58170631E+03 E0= -.58170631E+03  d E =0.000000E+00
  in kB      -2.34996    -3.33916    -0.57061     0.86216    -0.31276    -9.04485
  largest force 1.6 meV/Å
point 11
DAV:  14    -0.581706313579E+03   -0.25902E-08   -0.10097E-08 12165   0.764E-04
   1 F= -.58170631E+03 E0= -.58170631E+03  d E =0.000000E+00
  in kB      -2.35055    -3.33959    -0.57126     0.86220    -0.31270    -9.04488
  largest force 1.2 meV/Å
```

The last point's cell, positions and forces are:

```
  volume of cell :      564.83
      direct lattice vectors                 reciprocal lattice vectors
     5.240902600  0.008541200  0.065099600     0.190521008  0.000145248  0.022991122
    -0.003842300  9.500920600 -0.028182800    -0.000287608  0.105280551  0.009341127
    -1.366410800 -1.008949100 11.329438700    -0.001095460  0.000261058  0.088156755

 POSITION                                       TOTAL-FORCE (eV/Angst)
 -----------------------------------------------------------------------------------
      1.86316      4.51273      3.67422        -0.000167     -0.000363     -0.000122
      3.16515      3.77497     10.47526        -0.000061      0.001155     -0.000035
      0.56257      3.99046      5.90667        -0.000134     -0.001241     -0.000116
     -0.73770      4.14944      8.18810        -0.000160      0.000022      0.000732
      3.22396      4.64751      1.43498        -0.000308      0.000326     -0.000419
      0.60399      4.18325      1.35978         0.000348      0.000552     -0.000292
      1.88484      3.44512      8.16125        -0.000059      0.000527      0.000083
      3.18386      3.97630      5.93741        -0.000272     -0.001074      0.000204
      4.48544      3.85946      3.64565         0.000071     -0.000519      0.000347
      0.54567      3.45239     10.41540        -0.000408      0.000181      0.000242
      4.37920      6.90094      4.45287         0.000222      0.000619     -0.000298
      3.74134      1.72708      0.14030         0.000001     -0.000674     -0.000025
      1.76942      1.37347      3.95259        -0.000034      0.000297      0.000393
      1.91105      6.57284      8.14172         0.000367      0.000544      0.000030
     -0.69192      1.06692      7.65870         0.000502      0.000005     -0.000257
      1.11731      7.29310      0.58586         0.000091     -0.000358     -0.000466
 -----------------------------------------------------------------------------------
    total drift:                                0.002840     -0.002264      0.000078
```

Strain 2 reversed is ε₅ = −3%.

```
point 1
DAV:  15    -0.581703644032E+03    0.18874E-07   -0.77920E-07 14760   0.114E-02
   1 F= -.58170364E+03 E0= -.58170364E+03  d E =0.000000E+00
  in kB      -2.81408    -2.26663    -2.45334    -0.72754     0.08735     9.75421
  largest force 62.1 meV/Å
point 2
DAV:  16    -0.581699532381E+03    0.31920E-07   -0.36096E-06 23535   0.243E-02
   1 F= -.58169953E+03 E0= -.58169953E+03  d E =0.000000E+00
  in kB      -5.34341    -3.15816    -3.96399    -0.69579     0.12816     8.47641
  largest force 119.1 meV/Å
point 3
DAV:  16    -0.581707150706E+03   -0.18234E-07   -0.14999E-06 15720   0.181E-02
   1 F= -.58170715E+03 E0= -.58170715E+03  d E =0.000000E+00
  in kB      -4.67349    -3.41815    -4.04816    -0.75543     0.09576     8.89314
  largest force 32.3 meV/Å
point 4
DAV:  12    -0.581707867641E+03   -0.12777E-06   -0.53584E-06 22695   0.242E-02
   1 F= -.58170787E+03 E0= -.58170787E+03  d E =0.000000E+00
  in kB      -4.41171    -3.25765    -3.92203    -0.74681     0.09899     8.95573
  largest force 13.1 meV/Å
point 5
DAV:  14    -0.581707982811E+03   -0.66408E-07   -0.51370E-07 14760   0.741E-03
   1 F= -.58170798E+03 E0= -.58170798E+03  d E =0.000000E+00
  in kB      -4.35075    -3.17042    -3.80871    -0.76687     0.09468     8.97865
  largest force 7.0 meV/Å
point 6
DAV:  14    -0.581707992269E+03   -0.31912E-07   -0.33578E-07 14520   0.392E-03
   1 F= -.58170799E+03 E0= -.58170799E+03  d E =0.000000E+00
  in kB      -4.38332    -3.17207    -3.83487    -0.76852     0.09233     8.95439
  largest force 4.1 meV/Å
point 7
DAV:  14    -0.581707992868E+03   -0.17943E-07   -0.21759E-07 13950   0.323E-03
   1 F= -.58170799E+03 E0= -.58170799E+03  d E =0.000000E+00
  in kB      -4.38299    -3.17152    -3.83499    -0.77451     0.09179     8.95373
  largest force 2.6 meV/Å
point 8
DAV:  14    -0.581707998775E+03   -0.14406E-07   -0.14551E-07 13920   0.376E-03
   1 F= -.58170800E+03 E0= -.58170800E+03  d E =0.000000E+00
  in kB      -4.37783    -3.16648    -3.82628    -0.77569     0.09417     8.95668
  largest force 1.1 meV/Å
point 9
DAV:  14    -0.581707998796E+03   -0.29031E-08   -0.17399E-08 12705   0.939E-04
   1 F= -.58170800E+03 E0= -.58170800E+03  d E =0.000000E+00
  in kB      -4.37931    -3.16841    -3.82766    -0.77559     0.09413     8.95668
  largest force 0.6 meV/Å
```

The last point's cell, positions and forces are:

```
  volume of cell :      564.83
      direct lattice vectors                 reciprocal lattice vectors
     5.241308200  0.008541200 -0.092133600     0.191296648  0.000145247  0.028718385
    -0.002998300  9.500920600 -0.028080200    -0.000007441  0.105280551  0.009336701
    -1.706985400 -1.008949100 11.375539700     0.001549345  0.000261058  0.088163562

 POSITION                                       TOTAL-FORCE (eV/Angst)
 -----------------------------------------------------------------------------------
      1.76334      4.54479      3.61758         0.000152     -0.000195      0.000038
      2.85123      3.79331     10.38759        -0.000232     -0.000375      0.000316
      0.39022      4.08265      5.89837        -0.000083      0.000209      0.000425
     -0.98554      4.16467      8.21792        -0.000096      0.000109      0.000065
      3.18767      4.65944      1.33681         0.000143      0.000014      0.000067
      0.56697      4.14395      1.33652         0.000127     -0.000138     -0.000327
      1.63539      3.42977      8.10661        -0.000040     -0.000089      0.000230
      3.01108      3.91045      5.83732         0.000020     -0.000230      0.000080
      4.38417      3.85369      3.50901        -0.000058      0.000534     -0.000270
      0.23064      3.40879     10.40026        -0.000088     -0.000352     -0.000321
      4.22084      6.91613      4.31774         0.000015      0.000052     -0.000141
      3.73805      1.71180      0.03192        -0.000214     -0.000024      0.000130
      1.59956      1.38659      3.88681        -0.000156     -0.000029     -0.000063
      1.70034      6.57605      8.10678         0.000240      0.000195     -0.000441
     -0.91940      1.06510      7.68099        -0.000083      0.000068      0.000101
      1.12226      7.27883      0.56597         0.000353      0.000253      0.000111
 -----------------------------------------------------------------------------------
    total drift:                                0.001856      0.000713      0.001884
```

Strain 3 is ε₆ = 3%.

```
point 1
DAV:  15    -0.581745724594E+03    0.16597E-06   -0.14070E-06 14700   0.165E-02
   1 F= -.58174572E+03 E0= -.58174572E+03  d E =0.000000E+00
  in kB      -3.14007    -2.95214    -3.16383    -1.76810    -0.39608     0.79645
  largest force 93.2 meV/Å
point 2
DAV:  13    -0.581750010745E+03   -0.90258E-07   -0.70435E-06 22020   0.201E-02
   1 F= -.58175001E+03 E0= -.58175001E+03  d E =0.000000E+00
  in kB      -3.37014    -3.00563    -3.27072    -0.99401    -0.17988     0.85689
  largest force 19.0 meV/Å
point 3
DAV:  14    -0.581749650701E+03   -0.23762E-06   -0.60174E-06 28680   0.181E-02
   1 F= -.58174965E+03 E0= -.58174965E+03  d E =0.000000E+00
  in kB      -3.35832    -3.03304    -3.21984    -0.77744    -0.08441     0.75461
  largest force 33.5 meV/Å
point 4
DAV:  13    -0.581750498809E+03    0.21763E-06   -0.97334E-07 14760   0.160E-02
   1 F= -.58175050E+03 E0= -.58175050E+03  d E =0.000000E+00
  in kB      -3.33918    -3.08343    -3.30372    -0.92701    -0.12090     0.88701
  largest force 6.6 meV/Å
point 5
DAV:  14    -0.581750577190E+03   -0.68605E-07   -0.81635E-07 14760   0.864E-03
   1 F= -.58175058E+03 E0= -.58175058E+03  d E =0.000000E+00
  in kB      -3.41083    -3.08277    -3.31099    -0.83574    -0.10577     0.80159
  largest force 14.0 meV/Å
point 6
DAV:  14    -0.581750614496E+03   -0.25073E-07   -0.32608E-07 14760   0.582E-03
   1 F= -.58175061E+03 E0= -.58175061E+03  d E =0.000000E+00
  in kB      -3.33975    -3.05098    -3.29377    -0.84364    -0.10217     0.87379
  largest force 5.5 meV/Å
point 7
DAV:  14    -0.581750628327E+03   -0.27867E-07   -0.51145E-07 14505   0.602E-03
   1 F= -.58175063E+03 E0= -.58175063E+03  d E =0.000000E+00
  in kB      -3.34173    -3.04589    -3.28839    -0.85544    -0.10891     0.85580
  largest force 7.1 meV/Å
point 8
DAV:  14    -0.581750628282E+03   -0.21195E-07   -0.32329E-07 14430   0.433E-03
   1 F= -.58175063E+03 E0= -.58175063E+03  d E =0.000000E+00
  in kB      -3.35522    -3.04825    -3.30151    -0.85087    -0.10523     0.85205
  largest force 2.0 meV/Å
point 9
DAV:  14    -0.581750628375E+03   -0.15061E-08   -0.19685E-08 12780   0.990E-04
   1 F= -.58175063E+03 E0= -.58175063E+03  d E =0.000000E+00
  in kB      -3.35329    -3.04666    -3.29976    -0.85096    -0.10524     0.85206
  largest force 1.4 meV/Å
```

The last point's cell, positions and forces are:

```
  volume of cell :      564.83
      direct lattice vectors                 reciprocal lattice vectors
     5.241233500  0.087157800 -0.013517000     0.190906649 -0.002718352  0.025848936
     0.139093500  9.500869300 -0.028131500    -0.001727088  0.105306457  0.009336813
    -1.551832300 -1.031999600 11.352489200     0.000223026  0.000257713  0.088140322

 POSITION                                       TOTAL-FORCE (eV/Angst)
 -----------------------------------------------------------------------------------
      1.87252      4.55102      3.64915        -0.001113     -0.000594     -0.000463
      3.05746      3.83462     10.43569         0.000082     -0.000749      0.000066
      0.53450      4.05134      5.90691         0.000096      0.000446      0.000468
     -0.81053      4.14209      8.20603        -0.001110      0.000017      0.000933
      3.26683      4.70036      1.38957        -0.000331      0.000060     -0.000211
      0.65226      4.17628      1.35122         0.000749     -0.000947      0.000146
      1.81934      3.46871      8.13872         0.000713      0.000638     -0.000306
      3.15792      3.97647      5.88898        -0.000494      0.000985     -0.000432
      4.50124      3.92102      3.58020         0.001093      0.000580     -0.000701
      0.44238      3.43463     10.41079        -0.000240      0.000596      0.000152
      4.35035      6.97047      4.36554         0.000202     -0.000371      0.000108
      3.81840      1.77746      0.09479        -0.000006      0.000139     -0.000049
      1.74481      1.40222      3.92657         0.000134     -0.000314      0.000203
      1.85980      6.60545      8.10260         0.000267     -0.000281     -0.000066
     -0.73463      1.05492      7.67809        -0.000131     -0.000675      0.000159
      1.19331      7.30522      0.55967         0.000091      0.000469     -0.000008
 -----------------------------------------------------------------------------------
    total drift:                                0.002598     -0.003386      0.000767
```

Strain 3 reversed is ε₆ = −3%.

```
point 1
DAV:  14    -0.581745086439E+03    0.17163E-06   -0.78155E-07 14760   0.109E-02
   1 F= -.58174509E+03 E0= -.58174509E+03  d E =0.000000E+00
  in kB      -3.13016    -3.17067    -2.96535     1.82580     0.40965    -0.78265
  largest force 93.0 meV/Å
point 2
DAV:  13    -0.581749274856E+03    0.18744E-06   -0.11859E-06 14760   0.165E-02
   1 F= -.58174927E+03 E0= -.58174927E+03  d E =0.000000E+00
  in kB      -3.14423    -3.07936    -3.05093     1.02737     0.17507    -0.71145
  largest force 26.8 meV/Å
point 3
DAV:  14    -0.581749094685E+03    0.51597E-06   -0.64624E-06 33270   0.240E-02
   1 F= -.58174909E+03 E0= -.58174909E+03  d E =0.000000E+00
  in kB      -3.34920    -3.09294    -3.02773     0.75278     0.08203    -1.06143
  largest force 40.1 meV/Å
point 4
DAV:  13    -0.581750012740E+03    0.54530E-06   -0.44862E-06 24045   0.217E-02
   1 F= -.58175001E+03 E0= -.58175001E+03  d E =0.000000E+00
  in kB      -3.20386    -3.09014    -3.09612     0.95810     0.13184    -0.80205
  largest force 7.0 meV/Å
point 5
DAV:  14    -0.581750234079E+03   -0.39996E-07   -0.49850E-07 14760   0.811E-03
   1 F= -.58175023E+03 E0= -.58175023E+03  d E =0.000000E+00
  in kB      -3.23071    -3.04281    -3.07418     0.84971     0.11085    -0.88105
  largest force 6.1 meV/Å
point 6
DAV:  14    -0.581750242313E+03   -0.91153E-07   -0.86999E-07 14595   0.741E-03
   1 F= -.58175024E+03 E0= -.58175024E+03  d E =0.000000E+00
  in kB      -3.20674    -3.03417    -3.06580     0.86137     0.10632    -0.85926
  largest force 9.0 meV/Å
point 7
DAV:  14    -0.581750241668E+03   -0.40316E-07   -0.37698E-07 14610   0.579E-03
   1 F= -.58175024E+03 E0= -.58175024E+03  d E =0.000000E+00
  in kB      -3.20294    -3.02984    -3.06750     0.86129     0.10492    -0.85226
  largest force 2.9 meV/Å
point 8
DAV:  14    -0.581750249937E+03   -0.15105E-07   -0.26119E-07 14430   0.672E-03
   1 F= -.58175025E+03 E0= -.58175025E+03  d E =0.000000E+00
  in kB      -3.23075    -3.02528    -3.06545     0.85482     0.11212    -0.87750
  largest force 6.3 meV/Å
point 9
DAV:  14    -0.581750252224E+03   -0.83528E-08   -0.12578E-07 13410   0.293E-03
   1 F= -.58175025E+03 E0= -.58175025E+03  d E =0.000000E+00
  in kB      -3.20650    -3.01923    -3.06159     0.85416     0.10428    -0.85989
  largest force 3.0 meV/Å
point 10
DAV:  14    -0.581750252259E+03    0.32815E-08   -0.10538E-08 12435   0.819E-04
   1 F= -.58175025E+03 E0= -.58175025E+03  d E =0.000000E+00
  in kB      -3.20827    -3.02138    -3.06323     0.85412     0.10427    -0.85982
  largest force 1.5 meV/Å
```

The last point's cell, positions and forces are:

```
  volume of cell :      564.83
      direct lattice vectors                 reciprocal lattice vectors
     5.240977300 -0.070075400 -0.013517000     0.190911006  0.003008913  0.025848937
    -0.145934100  9.500971900 -0.028131500     0.001432040  0.105302031  0.009336813
    -1.521563900 -0.985898600 11.352489200     0.000230859  0.000264521  0.088140322

 POSITION                                       TOTAL-FORCE (eV/Angst)
 -----------------------------------------------------------------------------------
      1.75253      4.51318      3.64984         0.000085      0.000429     -0.000305
      2.95453      3.73084     10.43412        -0.000185      0.001491      0.000219
      0.41615      4.04365      5.90660         0.000395      0.000564      0.000417
     -0.91680      4.16279      8.20724         0.000408     -0.000210      0.000515
      3.13993      4.58824      1.38716        -0.000094     -0.000611     -0.000467
      0.51433      4.14575      1.35169        -0.000089     -0.000625      0.000020
      1.69711      3.41290      8.13669        -0.000104     -0.000423      0.000104
      3.03436      3.90155      5.89178        -0.000020     -0.001400      0.000070
      4.36707      3.80539      3.58332         0.000518      0.000667      0.000704
      0.32932      3.41435     10.41040        -0.000020      0.000222     -0.000155
      4.23615      6.85346      4.41072        -0.000401      0.000249     -0.000042
      3.68397      1.65580      0.05071         0.000047     -0.000177     -0.000201
      1.61757      1.37185      3.88401         0.000017      0.000321     -0.000115
      1.75936      6.54424      8.15039        -0.000344     -0.000158      0.000210
     -0.86536      1.08085      7.62900        -0.000252     -0.000116     -0.000742
      1.05798      7.25487      0.60082         0.000038     -0.000223     -0.000231
 -----------------------------------------------------------------------------------
    total drift:                                0.001475      0.000242      0.002678
```

Strain 4 is ε₁ = 2%.

```
point 1
DAV:  15    -0.581690991831E+03    0.91968E-07   -0.33358E-06 18255   0.172E-02
   1 F= -.58169099E+03 E0= -.58169099E+03  d E =0.000000E+00
  in kB     -20.83492    -6.45173   -11.17303     0.02341     0.46872    -0.03160
  largest force 63.2 meV/Å
point 2
DAV:  13    -0.581695900550E+03    0.79380E-06   -0.32373E-06 20085   0.204E-02
   1 F= -.58169590E+03 E0= -.58169590E+03  d E =0.000000E+00
  in kB     -19.61082    -4.63547    -9.96407    -0.02868     0.53102     0.73602
  largest force 37.3 meV/Å
point 3
DAV:  15    -0.581695176724E+03    0.10624E-06   -0.42091E-06 25155   0.157E-02
   1 F= -.58169518E+03 E0= -.58169518E+03  d E =0.000000E+00
  in kB     -19.25293    -3.59418    -9.40247     0.01152     0.59170     0.53957
  largest force 38.7 meV/Å
point 4
DAV:  13    -0.581696597508E+03    0.11915E-06   -0.25331E-06 17370   0.215E-02
   1 F= -.58169660E+03 E0= -.58169660E+03  d E =0.000000E+00
  in kB     -19.52596    -4.19268    -9.80912    -0.01061     0.56035     0.62667
  largest force 11.8 meV/Å
point 5
DAV:  14    -0.581696614392E+03   -0.32604E-07   -0.16292E-06 17400   0.853E-03
   1 F= -.58169661E+03 E0= -.58169661E+03  d E =0.000000E+00
  in kB     -19.38026    -3.91840    -9.63025     0.00103     0.57589     0.59237
  largest force 16.8 meV/Å
point 6
DAV:  14    -0.581696717123E+03   -0.60187E-07   -0.47441E-07 14670   0.583E-03
   1 F= -.58169672E+03 E0= -.58169672E+03  d E =0.000000E+00
  in kB     -19.42916    -4.02357    -9.70353     0.00015     0.57627     0.60510
  largest force 5.6 meV/Å
point 7
DAV:  14    -0.581696728805E+03   -0.31374E-07   -0.66595E-07 14640   0.634E-03
   1 F= -.58169673E+03 E0= -.58169673E+03  d E =0.000000E+00
  in kB     -19.46260    -4.08812    -9.73326     0.00175     0.57661     0.59880
  largest force 7.9 meV/Å
point 8
DAV:  14    -0.581696731312E+03   -0.14232E-07   -0.35655E-07 14475   0.522E-03
   1 F= -.58169673E+03 E0= -.58169673E+03  d E =0.000000E+00
  in kB     -19.44028    -4.05082    -9.71216     0.00417     0.57770     0.59833
  largest force 3.5 meV/Å
point 9
DAV:  14    -0.581696739708E+03    0.53871E-07   -0.13903E-07 13635   0.551E-03
   1 F= -.58169674E+03 E0= -.58169674E+03  d E =0.000000E+00
  in kB     -19.43689    -4.04510    -9.71020     0.00342     0.57890     0.60214
  largest force 1.4 meV/Å
point 10
DAV:  14    -0.581696739705E+03    0.25320E-08   -0.94254E-09 12315   0.792E-04
   1 F= -.58169674E+03 E0= -.58169674E+03  d E =0.000000E+00
  in kB     -19.43794    -4.04734    -9.71131     0.00346     0.57890     0.60218
  largest force 1.9 meV/Å
```

The last point's cell, positions and forces are:

```
  volume of cell :      576.25
      direct lattice vectors                 reciprocal lattice vectors
     5.345927500  0.008541200 -0.013517000     0.187123406  0.000145248  0.025848937
    -0.003488700  9.500920600 -0.028131500    -0.000144599  0.105280551  0.009336813
    -1.567432100 -1.008949100 11.352489200     0.000222443  0.000261058  0.088140322

 POSITION                                       TOTAL-FORCE (eV/Angst)
 -----------------------------------------------------------------------------------
      1.85599      4.51213      3.63964         0.000840     -0.000443      0.000118
      3.07393      3.75560     10.42342        -0.000251     -0.000123     -0.000435
      0.48846      4.04108      5.89855         0.000271     -0.000137     -0.000081
     -0.87783      4.14486      8.19733        -0.000400      0.000178     -0.000045
      3.27199      4.63906      1.37933        -0.000003      0.000472     -0.000026
      0.59932      4.17904      1.34507        -0.000012     -0.000986     -0.000311
      1.79565      3.45375      8.12970         0.000622     -0.000814     -0.000375
      3.16317      3.94578      5.88364         0.000003      0.001905      0.000260
      4.52923      3.87451      3.57437        -0.000267     -0.000089     -0.000632
      0.40202      3.44945     10.40464         0.000245     -0.000404     -0.000286
      4.37626      6.90024      4.37915        -0.000083      0.000059      0.000077
      3.80286      1.72426      0.10760        -0.000318     -0.000134      0.000400
      1.70277      1.38913      3.94580        -0.000205     -0.000230      0.000695
      1.84996      6.56498      8.11760         0.000148      0.000293     -0.000055
     -0.81902      1.07698      7.69365        -0.000375     -0.000130      0.000546
      1.13236      7.27514      0.56501        -0.000216      0.000584      0.000151
 -----------------------------------------------------------------------------------
    total drift:                               -0.002404     -0.002606      0.001651
```

Strain 4 reversed is ε₁ = −2%.

```
point 1
DAV:  14    -0.581677421302E+03    0.11455E-06   -0.77063E-06 26670   0.338E-02
   1 F= -.58167742E+03 E0= -.58167742E+03  d E =0.000000E+00
  in kB      18.78285     0.51084     5.72967     0.03595    -0.50358     0.21603
  largest force 90.5 meV/Å
point 2
DAV:  15    -0.581687541551E+03   -0.53620E-06   -0.10610E-06 14760   0.133E-02
   1 F= -.58168754E+03 E0= -.58168754E+03  d E =0.000000E+00
  in kB      14.98204    -1.76303     4.08152     0.10192    -0.57726    -1.00702
  largest force 29.1 meV/Å
point 3
DAV:  13    -0.581688353795E+03   -0.11129E-06   -0.11873E-06 14760   0.150E-02
   1 F= -.58168835E+03 E0= -.58168835E+03  d E =0.000000E+00
  in kB      14.76057    -2.46962     3.46565     0.06948    -0.61160    -1.06696
  largest force 16.8 meV/Å
point 4
DAV:  12    -0.581688458171E+03    0.94173E-07   -0.15550E-06 14820   0.188E-02
   1 F= -.58168846E+03 E0= -.58168846E+03  d E =0.000000E+00
  in kB      14.86525    -2.38880     3.53110     0.07462    -0.60314    -1.04728
  largest force 5.8 meV/Å
point 5
DAV:  14    -0.581688488219E+03   -0.66357E-08   -0.20515E-07 14580   0.518E-03
   1 F= -.58168849E+03 E0= -.58168849E+03  d E =0.000000E+00
  in kB      15.01622    -2.34244     3.55237     0.07569    -0.60159    -0.97802
  largest force 4.4 meV/Å
point 6
DAV:  14    -0.581688512583E+03   -0.36584E-07   -0.19638E-07 14235   0.450E-03
   1 F= -.58168851E+03 E0= -.58168851E+03  d E =0.000000E+00
  in kB      14.96208    -2.36215     3.52826     0.07730    -0.60134    -1.00581
  largest force 2.4 meV/Å
point 7
DAV:  14    -0.581688552919E+03   -0.48283E-07   -0.40598E-07 14715   0.463E-03
   1 F= -.58168855E+03 E0= -.58168855E+03  d E =0.000000E+00
  in kB      14.91378    -2.38059     3.49722     0.07885    -0.59800    -1.01204
  largest force 4.3 meV/Å
point 8
DAV:  14    -0.581688553465E+03   -0.57044E-08   -0.25139E-07 14160   0.378E-03
   1 F= -.58168855E+03 E0= -.58168855E+03  d E =0.000000E+00
  in kB      14.92348    -2.36783     3.50956     0.07907    -0.60066    -1.00452
  largest force 3.0 meV/Å
point 9
DAV:  15    -0.581685831945E+03   -0.48892E-06   -0.56170E-06 18270   0.321E-02
   1 F= -.58168583E+03 E0= -.58168583E+03  d E =0.000000E+00
  in kB      14.80966    -2.01340     3.48686     0.07213    -0.60342    -0.71056
  largest force 51.9 meV/Å
point 10
DAV:  15    -0.581688506641E+03    0.27612E-07   -0.58423E-06 22005   0.340E-02
   1 F= -.58168851E+03 E0= -.58168851E+03  d E =0.000000E+00
  in kB      14.97179    -2.26615     3.56121     0.07932    -0.60563    -0.95429
  largest force 5.0 meV/Å
point 11
DAV:  14    -0.581687835425E+03    0.76205E-06   -0.41869E-06 19275   0.254E-02
   1 F= -.58168784E+03 E0= -.58168784E+03  d E =0.000000E+00
  in kB      14.92124    -2.27199     3.47304     0.07331    -0.61872    -0.82212
  largest force 19.9 meV/Å
point 12
DAV:  14    -0.581688467665E+03    0.53649E-06   -0.21090E-06 14940   0.210E-02
   1 F= -.58168847E+03 E0= -.58168847E+03  d E =0.000000E+00
  in kB      14.93234    -2.34128     3.49736     0.08078    -0.61056    -0.93925
  largest force 5.9 meV/Å
point 13
DAV:  14    -0.581688502256E+03   -0.45417E-07   -0.91408E-07 14715   0.733E-03
   1 F= -.58168850E+03 E0= -.58168850E+03  d E =0.000000E+00
  in kB      14.96230    -2.32450     3.54355     0.08004    -0.61034    -0.95479
  largest force 5.6 meV/Å
point 14
DAV:  14    -0.581688500754E+03   -0.19900E-07   -0.24922E-07 13665   0.413E-03
   1 F= -.58168850E+03 E0= -.58168850E+03  d E =0.000000E+00
  in kB      14.96380    -2.32349     3.54654     0.08056    -0.61093    -0.95525
  largest force 6.2 meV/Å
point 15
DAV:  14    -0.581688515333E+03   -0.16880E-07   -0.17923E-07 13995   0.378E-03
   1 F= -.58168852E+03 E0= -.58168852E+03  d E =0.000000E+00
  in kB      14.99262    -2.31259     3.55877     0.07941    -0.61054    -0.95053
  largest force 5.8 meV/Å
point 16
DAV:  14    -0.581688515372E+03   -0.13169E-08   -0.16642E-08 12615   0.829E-04
   1 F= -.58168852E+03 E0= -.58168852E+03  d E =0.000000E+00
  in kB      14.99384    -2.31148     3.55999     0.07962    -0.61053    -0.95059
  largest force 6.5 meV/Å
```

The last point's cell, positions and forces are:

```
  volume of cell :      553.66
      direct lattice vectors                 reciprocal lattice vectors
     5.136283300  0.008541200 -0.013517000     0.194761095  0.000145248  0.025848936
    -0.003351900  9.500920600 -0.028131500    -0.000150501  0.105280551  0.009336813
    -1.505964100 -1.008949100 11.352489200     0.000231522  0.000261058  0.088140322

 POSITION                                       TOTAL-FORCE (eV/Angst)
 -----------------------------------------------------------------------------------
      1.77101      4.54244      3.66136        -0.003479      0.005439      0.000599
      2.93489      3.84181     10.44959         0.001647      0.000711      0.001743
      0.46198      4.05589      5.91653         0.000504      0.001340     -0.001507
     -0.85086      4.16323      8.21606        -0.000264      0.001141      0.001575
      3.13477      4.67879      1.40271        -0.001574     -0.001292     -0.002626
      0.56618      4.15164      1.35888         0.003185     -0.002117     -0.000352
      1.71939      3.41737      8.14882        -0.000876      0.000547     -0.000837
      3.02985      3.89458      5.89528         0.000554      0.000626      0.000264
      4.33960      3.83302      3.58617         0.000447     -0.000864      0.001500
      0.36748      3.40214     10.41867        -0.002189     -0.004115      0.002050
      4.20546      6.91211      4.38505         0.000653     -0.000181     -0.000114
      3.70243      1.72675      0.04902        -0.000020      0.000090     -0.000959
      1.64595      1.36920      3.87250        -0.000058     -0.001735     -0.000332
      1.77341      6.58286      8.11585         0.000594      0.000956     -0.000447
     -0.77330      1.05073      7.62699         0.000686     -0.001264      0.000191
      1.12879      7.30343      0.58100         0.000190      0.000720     -0.000746
 -----------------------------------------------------------------------------------
    total drift:                                0.000384      0.001500      0.001226
```

Strain 5 is ε₂ = 2%.

```
point 1
DAV:  19    -0.581724729422E+03   -0.58491E-06   -0.25373E-06 18600   0.142E-02
   1 F= -.58172473E+03 E0= -.58172473E+03  d E =0.000000E+00
  in kB      -6.45253   -11.13276    -6.04181     0.15110    -0.34838    -0.54403
  largest force 177.0 meV/Å
point 2
DAV:  15    -0.581748986220E+03    0.37783E-06   -0.31070E-06 18510   0.147E-02
   1 F= -.58174899E+03 E0= -.58174899E+03  d E =0.000000E+00
  in kB      -4.43023    -6.06666    -4.20875     0.11073    -0.08803    -0.05907
  largest force 54.0 meV/Å
point 3
DAV:  14    -0.581749752833E+03   -0.35374E-06   -0.66936E-06 26730   0.201E-02
   1 F= -.58174975E+03 E0= -.58174975E+03  d E =0.000000E+00
  in kB      -3.99283    -3.99866    -3.60957     0.10762     0.02030    -0.21388
  largest force 44.0 meV/Å
point 4
DAV:  14    -0.581748343670E+03    0.31467E-06   -0.26152E-06 21060   0.175E-02
   1 F= -.58174834E+03 E0= -.58174834E+03  d E =0.000000E+00
  in kB      -3.52187    -2.70917    -3.45196    -0.00211     0.09784     0.24029
  largest force 48.9 meV/Å
point 5
DAV:  15    -0.581750638500E+03   -0.15852E-06   -0.32922E-06 22095   0.139E-02
   1 F= -.58175064E+03 E0= -.58175064E+03  d E =0.000000E+00
  in kB      -3.98530    -4.25508    -3.72747     0.08109     0.00882    -0.12300
  largest force 14.1 meV/Å
point 6
DAV:  14    -0.581750849962E+03   -0.12068E-06   -0.86630E-07 14760   0.108E-02
   1 F= -.58175085E+03 E0= -.58175085E+03  d E =0.000000E+00
  in kB      -3.96144    -4.16858    -3.75545     0.04129    -0.00486    -0.05758
  largest force 9.2 meV/Å
point 7
DAV:  14    -0.581750848353E+03   -0.31825E-07   -0.60427E-07 14685   0.597E-03
   1 F= -.58175085E+03 E0= -.58175085E+03  d E =0.000000E+00
  in kB      -3.96132    -4.22778    -3.75360     0.03321    -0.01909    -0.07123
  largest force 6.4 meV/Å
point 8
DAV:  14    -0.581750864209E+03   -0.26943E-07   -0.28676E-07 14430   0.464E-03
   1 F= -.58175086E+03 E0= -.58175086E+03  d E =0.000000E+00
  in kB      -3.97843    -4.24888    -3.76592     0.02922    -0.02350    -0.07319
  largest force 4.0 meV/Å
point 9
DAV:  14    -0.581750884405E+03   -0.41626E-07   -0.30519E-07 14505   0.422E-03
   1 F= -.58175088E+03 E0= -.58175088E+03  d E =0.000000E+00
  in kB      -3.98346    -4.24075    -3.77611     0.02387    -0.01969    -0.06711
  largest force 4.5 meV/Å
point 10
DAV:  14    -0.581750884500E+03   -0.45839E-09   -0.14891E-08 12750   0.918E-04
   1 F= -.58175088E+03 E0= -.58175088E+03  d E =0.000000E+00
  in kB      -3.97985    -4.23623    -3.77251     0.02385    -0.01958    -0.06708
  largest force 1.5 meV/Å
```

The last point's cell, positions and forces are:

```
  volume of cell :      576.25
      direct lattice vectors                 reciprocal lattice vectors
     5.241105400  0.008712000 -0.013517000     0.190865873  0.000142400  0.025848937
    -0.003420300  9.690939000 -0.028131500    -0.000147491  0.103216226  0.009336813
    -1.536698100 -1.029128100 11.352489200     0.000226892  0.000255940  0.088140322

 POSITION                                       TOTAL-FORCE (eV/Angst)
 -----------------------------------------------------------------------------------
      1.81000      4.61186      3.65638         0.000166     -0.000582     -0.000759
      3.00224      3.85772     10.44141         0.000457     -0.001118      0.000925
      0.47244      4.12823      5.91223         0.000221     -0.000066     -0.000129
     -0.86600      4.21953      8.21242         0.000038      0.000479     -0.000427
      3.19902      4.73070      1.39346         0.000387      0.000152      0.000213
      0.57906      4.25983      1.35726        -0.000724     -0.000007     -0.000329
      1.75555      3.52100      8.14321         0.000111      0.000454      0.000094
      3.09370      4.01344      5.89483         0.000173      0.000969      0.000297
      4.43130      3.94917      3.58704        -0.000676     -0.000326      0.000028
      0.38243      3.49158     10.41638        -0.000781      0.000252      0.000252
      4.29567      7.00609      4.37116        -0.000036     -0.000276      0.000081
      3.76131      1.79779      0.07366         0.000349      0.000107      0.000203
      1.67499      1.45939      3.90184         0.000310      0.000032     -0.000007
      1.81725      6.66242      8.10894        -0.000363      0.000393      0.000462
     -0.79887      1.13075      7.65129         0.000148     -0.000113     -0.001071
      1.14196      7.38499      0.56299         0.000220     -0.000351      0.000166
 -----------------------------------------------------------------------------------
    total drift:                                0.001554      0.005024      0.001382
```

Strain 5 reversed is ε₂ = −2%.

```
point 1
DAV:  14    -0.581721399652E+03    0.73283E-06   -0.56236E-06 28020   0.199E-02
   1 F= -.58172140E+03 E0= -.58172140E+03  d E =0.000000E+00
  in kB       0.45254     6.48778     0.21683    -0.05953     0.45000     0.55932
  largest force 210.1 meV/Å
point 2
DAV:  13    -0.581747696075E+03    0.42040E-07   -0.75293E-06 29805   0.202E-02
   1 F= -.58174770E+03 E0= -.58174770E+03  d E =0.000000E+00
  in kB      -1.66149     0.40204    -1.90840    -0.00724     0.17614     0.20655
  largest force 63.5 meV/Å
point 3
DAV:  14    -0.581749158957E+03    0.58157E-06   -0.13155E-06 16965   0.186E-02
   1 F= -.58174916E+03 E0= -.58174916E+03  d E =0.000000E+00
  in kB      -2.49381    -1.91748    -2.55872     0.02645     0.03618    -0.14333
  largest force 36.8 meV/Å
point 4
DAV:  15    -0.581748625444E+03    0.69408E-06   -0.51339E-06 30915   0.161E-02
   1 F= -.58174863E+03 E0= -.58174863E+03  d E =0.000000E+00
  in kB      -2.57260    -2.83295    -2.81809     0.01571    -0.02384     0.20525
  largest force 31.1 meV/Å
point 5
DAV:  14    -0.581749794309E+03   -0.63723E-07   -0.39999E-06 25950   0.174E-02
   1 F= -.58174979E+03 E0= -.58174979E+03  d E =0.000000E+00
  in kB      -2.33340    -1.79653    -2.48085     0.02384     0.04323    -0.01627
  largest force 11.2 meV/Å
point 6
DAV:  14    -0.581749953688E+03   -0.32553E-07   -0.26929E-07 14730   0.429E-03
   1 F= -.58174995E+03 E0= -.58174995E+03  d E =0.000000E+00
  in kB      -2.28672    -1.82785    -2.47285     0.02583     0.04312     0.04495
  largest force 3.5 meV/Å
point 7
DAV:  14    -0.581749972788E+03   -0.53202E-07   -0.49351E-07 14610   0.464E-03
   1 F= -.58174997E+03 E0= -.58174997E+03  d E =0.000000E+00
  in kB      -2.27862    -1.82042    -2.46124     0.02909     0.05041     0.06185
  largest force 6.0 meV/Å
point 8
DAV:  14    -0.581749969416E+03   -0.21442E-07   -0.33976E-07 14265   0.386E-03
   1 F= -.58174997E+03 E0= -.58174997E+03  d E =0.000000E+00
  in kB      -2.26889    -1.80264    -2.45313     0.02734     0.05533     0.06261
  largest force 2.1 meV/Å
point 9
DAV:  14    -0.581749974874E+03   -0.15774E-07   -0.11755E-07 14295   0.255E-03
   1 F= -.58174997E+03 E0= -.58174997E+03  d E =0.000000E+00
  in kB      -2.26247    -1.80183    -2.45489     0.02578     0.04892     0.06342
  largest force 3.4 meV/Å
point 10
DAV:  14    -0.581749974916E+03   -0.12369E-09   -0.11063E-08 12675   0.956E-04
   1 F= -.58174997E+03 E0= -.58174997E+03  d E =0.000000E+00
  in kB      -2.26558    -1.80541    -2.45783     0.02576     0.04881     0.06340
  largest force 1.5 meV/Å
```

The last point's cell, positions and forces are:

```
  volume of cell :      553.66
      direct lattice vectors                 reciprocal lattice vectors
     5.241105400  0.008370400 -0.013517000     0.190865873  0.000148212  0.025848937
    -0.003420300  9.310902200 -0.028131500    -0.000147492  0.107429133  0.009336813
    -1.536698100 -0.988770100 11.352489200     0.000226892  0.000266386  0.088140322

 POSITION                                       TOTAL-FORCE (eV/Angst)
 -----------------------------------------------------------------------------------
      1.81476      4.45287      3.64262        -0.000446      0.000217     -0.000285
      3.01009      3.70604     10.42799        -0.000107      0.001321     -0.000019
      0.47807      3.96909      5.90155         0.000144     -0.001455      0.000113
     -0.86079      4.08524      8.20119        -0.000136     -0.000660      0.000645
      3.20815      4.56008      1.38297        -0.000244      0.000177     -0.000324
      0.58814      4.06330      1.34589         0.000170     -0.000558      0.000818
      1.76122      3.36113      8.13178         0.000181     -0.000312     -0.000774
      3.09870      3.86435      5.88568        -0.000225     -0.000746      0.000241
      4.43661      3.77594      3.57611         0.000781      0.000244      0.000041
      0.38979      3.35471     10.40461        -0.000313      0.001081      0.000356
      4.29245      6.81791      4.39397         0.000149      0.000273     -0.000639
      3.73811      1.63530      0.08335         0.000215     -0.000269     -0.000020
      1.68336      1.31400      3.92020         0.000044      0.000155      0.000130
      1.80551      6.48823      8.13310        -0.000076      0.000340     -0.000148
     -0.80329      1.00384      7.66791        -0.000389      0.000096     -0.000226
      1.11119      7.17543      0.58557         0.000254      0.000097      0.000092
 -----------------------------------------------------------------------------------
    total drift:                                0.003295     -0.002643      0.001759
```

Strain 6 is ε₃ = 2%.

```
point 1
DAV:  14    -0.581687946373E+03   -0.49941E-06   -0.77063E-06 29775   0.274E-02
   1 F= -.58168795E+03 E0= -.58168795E+03  d E =0.000000E+00
  in kB     -10.80227    -6.34799   -22.00777    -0.02838     1.26684     0.37429
  largest force 99.9 meV/Å
point 2
DAV:  14    -0.581694702017E+03   -0.62515E-07   -0.33268E-06 20670   0.171E-02
   1 F= -.58169470E+03 E0= -.58169470E+03  d E =0.000000E+00
  in kB      -9.47502    -4.25803   -20.43034    -0.07694     1.37428     0.96894
  largest force 21.3 meV/Å
point 3
DAV:  14    -0.581694482285E+03   -0.19904E-06   -0.42040E-06 27525   0.163E-02
   1 F= -.58169448E+03 E0= -.58169448E+03  d E =0.000000E+00
  in kB      -9.21912    -3.68655   -20.04838    -0.06352     1.39946     0.91456
  largest force 25.4 meV/Å
point 4
DAV:  13    -0.581695062177E+03    0.23318E-06   -0.42122E-06 25425   0.184E-02
   1 F= -.58169506E+03 E0= -.58169506E+03  d E =0.000000E+00
  in kB      -9.16444    -3.74060   -20.08971    -0.07523     1.38967     1.03332
  largest force 5.4 meV/Å
point 5
DAV:  14    -0.581695083605E+03   -0.58448E-07   -0.24881E-07 13740   0.453E-03
   1 F= -.58169508E+03 E0= -.58169508E+03  d E =0.000000E+00
  in kB      -9.20703    -3.83452   -20.13164    -0.07177     1.38713     1.00449
  largest force 4.3 meV/Å
point 6
DAV:  14    -0.581695078374E+03   -0.32283E-07   -0.25710E-07 13950   0.364E-03
   1 F= -.58169508E+03 E0= -.58169508E+03  d E =0.000000E+00
  in kB      -9.20923    -3.84060   -20.13155    -0.07222     1.38611     1.01405
  largest force 8.3 meV/Å
point 7
DAV:  14    -0.581695078455E+03   -0.21020E-07   -0.22541E-07 14145   0.412E-03
   1 F= -.58169508E+03 E0= -.58169508E+03  d E =0.000000E+00
  in kB      -9.19780    -3.82234   -20.11559    -0.07118     1.38816     1.01639
  largest force 3.2 meV/Å
point 8
DAV:  14    -0.581695084331E+03    0.73269E-08   -0.18719E-07 13320   0.515E-03
   1 F= -.58169508E+03 E0= -.58169508E+03  d E =0.000000E+00
  in kB      -9.21098    -3.83836   -20.12927    -0.07063     1.38699     1.00448
  largest force 4.2 meV/Å
point 9
DAV:  14    -0.581695079822E+03    0.13970E-08   -0.11653E-07 13200   0.430E-03
   1 F= -.58169508E+03 E0= -.58169508E+03  d E =0.000000E+00
  in kB      -9.21435    -3.84625   -20.13465    -0.07071     1.38812     1.00745
  largest force 4.9 meV/Å
point 10
DAV:  14    -0.581695079840E+03   -0.26557E-08   -0.12434E-08 12165   0.855E-04
   1 F= -.58169508E+03 E0= -.58169508E+03  d E =0.000000E+00
  in kB      -9.21414    -3.84647   -20.13434    -0.07077     1.38802     1.00746
  largest force 1.8 meV/Å
```

The last point's cell, positions and forces are:

```
  volume of cell :      576.25
      direct lattice vectors                 reciprocal lattice vectors
     5.241105400  0.008541200 -0.013787300     0.190865873  0.000145248  0.025342095
    -0.003420300  9.500920600 -0.028694100    -0.000147491  0.105280551  0.009153738
    -1.536698100 -1.008949100 11.579539000     0.000226891  0.000261058  0.086412081

 POSITION                                       TOTAL-FORCE (eV/Angst)
 -----------------------------------------------------------------------------------
      1.81789      4.50777      3.71270         0.000434     -0.000616     -0.000772
      3.00826      3.76965     10.63634        -0.000227     -0.000386      0.000654
      0.47810      4.04783      6.02056        -0.000030      0.000297      0.000341
     -0.86372      4.12404      8.36295        -0.000084      0.000769      0.000873
      3.20625      4.63241      1.40921         0.000418     -0.000678     -0.000058
      0.58610      4.16840      1.37543         0.000455      0.001138      0.000589
      1.75788      3.46985      8.29874        -0.000383     -0.000236     -0.000208
      3.09829      3.94677      6.00458        -0.000139     -0.001705     -0.000521
      4.43916      3.89316      3.65081         0.000125     -0.000097      0.000347
      0.38773      3.43227     10.61369        -0.000103      0.000495     -0.000268
      4.29179      6.90899      4.48380        -0.000184      0.000050     -0.000223
      3.74401      1.72436      0.08842        -0.000011      0.000177     -0.000146
      1.68277      1.39165      4.00548        -0.000150      0.000415     -0.000069
      1.80506      6.57372      8.28992        -0.000036      0.000138     -0.000131
     -0.80309      1.06925      7.81582        -0.000036      0.000323     -0.000209
      1.11561      7.26585      0.58974        -0.000050     -0.000085     -0.000201
 -----------------------------------------------------------------------------------
    total drift:                                0.002957     -0.003192      0.000879
```

Strain 6 reversed is ε₃ = −2%.

```
point 1
DAV:  13    -0.581674673665E+03   -0.62912E-06   -0.22358E-06 16815   0.190E-02
   1 F= -.58167467E+03 E0= -.58167467E+03  d E =0.000000E+00
  in kB       6.24720     0.17185    19.42646     0.13529    -1.56434    -0.40085
  largest force 123.3 meV/Å
point 2
DAV:  15    -0.581684647948E+03   -0.77792E-06   -0.14930E-06 15435   0.976E-03
   1 F= -.58168465E+03 E0= -.58168465E+03  d E =0.000000E+00
  in kB       4.25655    -2.05810    16.22911     0.16584    -1.55795    -0.81744
  largest force 46.1 meV/Å
point 3
DAV:  16    -0.581678726375E+03    0.65219E-06   -0.21498E-06 18000   0.209E-02
   1 F= -.58167873E+03 E0= -.58167873E+03  d E =0.000000E+00
  in kB       2.33065    -3.78563    14.39986     0.28135    -1.64901    -2.15186
  largest force 103.6 meV/Å
point 4
DAV:  17    -0.581686580703E+03    0.68490E-06   -0.13307E-06 15270   0.136E-02
   1 F= -.58168658E+03 E0= -.58168658E+03  d E =0.000000E+00
  in kB       3.77699    -2.77150    15.39517     0.18170    -1.58549    -1.10430
  largest force 13.2 meV/Å
point 5
DAV:  14    -0.581686722341E+03    0.15632E-06   -0.89689E-07 17010   0.155E-02
   1 F= -.58168672E+03 E0= -.58168672E+03  d E =0.000000E+00
  in kB       3.75332    -2.65392    15.50492     0.21223    -1.54978    -1.27793
  largest force 5.1 meV/Å
point 6
DAV:  14    -0.581686766340E+03   -0.31687E-07   -0.41550E-07 14295   0.515E-03
   1 F= -.58168677E+03 E0= -.58168677E+03  d E =0.000000E+00
  in kB       3.81890    -2.59160    15.58722     0.19807    -1.56973    -1.23765
  largest force 5.9 meV/Å
point 7
DAV:  14    -0.581686757892E+03   -0.36896E-07   -0.41334E-07 14445   0.513E-03
   1 F= -.58168676E+03 E0= -.58168676E+03  d E =0.000000E+00
  in kB       3.84334    -2.57543    15.60471     0.19459    -1.56871    -1.21101
  largest force 4.4 meV/Å
point 8
DAV:  14    -0.581686682724E+03   -0.35951E-07   -0.61868E-07 14745   0.817E-03
   1 F= -.58168668E+03 E0= -.58168668E+03  d E =0.000000E+00
  in kB       3.87042    -2.57088    15.58392     0.18566    -1.55863    -1.14037
  largest force 4.9 meV/Å
point 9
DAV:  14    -0.581686755267E+03   -0.46064E-07   -0.51513E-07 14565   0.586E-03
   1 F= -.58168676E+03 E0= -.58168676E+03  d E =0.000000E+00
  in kB       3.82466    -2.59764    15.56032     0.19471    -1.55938    -1.20421
  largest force 3.3 meV/Å
point 10
DAV:  14    -0.581686711948E+03   -0.14537E-07   -0.29709E-07 14340   0.515E-03
   1 F= -.58168671E+03 E0= -.58168671E+03  d E =0.000000E+00
  in kB       3.80296    -2.62633    15.50496     0.19292    -1.55232    -1.18847
  largest force 5.7 meV/Å
point 11
DAV:  14    -0.581686712019E+03   -0.26848E-08   -0.13216E-08 12405   0.782E-04
   1 F= -.58168671E+03 E0= -.58168671E+03  d E =0.000000E+00
  in kB       3.80011    -2.63094    15.50205     0.19302    -1.55230    -1.18858
  largest force 7.6 meV/Å
```

The last point's cell, positions and forces are:

```
  volume of cell :      553.66
      direct lattice vectors                 reciprocal lattice vectors
     5.241105400  0.008541200 -0.013246700     0.190865874  0.000145248  0.026376466
    -0.003420300  9.500920600 -0.027568900    -0.000147491  0.105280551  0.009527360
    -1.536698100 -1.008949100 11.125439400     0.000226892  0.000261059  0.089939105

 POSITION                                       TOTAL-FORCE (eV/Angst)
 -----------------------------------------------------------------------------------
      1.80757      4.56134      3.57828        -0.002270     -0.000579     -0.002849
      3.01023      3.79296     10.22429        -0.002177     -0.000974      0.000341
      0.47494      4.03640      5.78535        -0.000926      0.001927     -0.001912
     -0.85751      4.20438      8.04409         0.001935     -0.002510      0.001624
      3.20640      4.66628      1.36120         0.003095     -0.000134      0.003061
      0.58604      4.13986      1.31817         0.001219      0.004423      0.005711
      1.76449      3.40088      7.96675         0.001309     -0.000328     -0.000627
      3.09665      3.94946      5.77108         0.002448     -0.006279     -0.003408
      4.42911      3.81756      3.50251        -0.001664      0.002654     -0.000564
      0.39033      3.42163     10.19786        -0.002923      0.001604     -0.001476
      4.30046      6.91168      4.29275         0.000494     -0.000600     -0.000738
      3.73558      1.70570      0.07995        -0.000280     -0.000973     -0.000124
      1.68236      1.37490      3.83755         0.001068      0.001066      0.001489
      1.80823      6.57873      7.96185        -0.000513      0.001743      0.000444
     -0.80514      1.06943      7.52127        -0.000762      0.001401     -0.001560
      1.12232      7.29479      0.56786        -0.000054     -0.002442      0.000588
 -----------------------------------------------------------------------------------
    total drift:                                0.003206      0.000412     -0.000050
```

### From the stresses to their changes

With a finite basis, VASP's normal stresses carry an offset, which its energies don't, and which falls as one over the volume. It can be read from any strain that changes the volume, provided that both its cells settled and stayed in the same state. Between the two signs, Simpson's rule gives the work per volume as (σ₊ + 4σ₀ + σ₋)·ε/3, and the excess of that over the rise in energy per volume, divided by the change in relative volume, is the offset.

| strain | work (MPa) | rise in energy (MPa) | change in relative volume | offset (GPa) |
| --- | --- | --- | --- | --- |
| 4 | 11.60 | -2.33 | 0.040 | 0.348 |
| 5 | 12.61 | -0.26 | 0.040 | 0.322 |
| 6 | 11.60 | -2.37 | 0.040 | 0.349 |

Their median, 0.348 GPa, times the unstrained volume over the cell's own, is taken off every normal stress from here on. The values span 0.028 GPa. That leaves the unstrained cell with a stress of -0.024 -0.027 -0.029 -0.001 0.005 -0.004 GPa.

Strain 1. Less the offset, the relaxed stress is -0.107 -0.024 -0.256 0.033 0.017 0.006 GPa, and the opposite strain's 0.056 -0.035 0.205 -0.053 -0.019 -0.015. Half their difference is -0.081 0.005 -0.230 0.043 0.018 0.010 GPa. From the first points, with the atoms clamped, it is -0.069 0.059 -0.213 0.133 0.019 0.040 GPa. The atoms relaxed away from where the strain put them. Taking half the difference between the two signs, the root mean square and the largest shift of each element are, in mÅ: Pd 12.0 and 18.0; Fr 34.6 and 36.5.

Strain 2. Less the offset, the relaxed stress is -0.113 -0.015 -0.291 0.031 0.904 -0.086 GPa, and the opposite strain's 0.089 -0.032 0.034 -0.009 -0.896 0.078. Half their difference is -0.101 0.009 -0.163 0.020 0.900 -0.082 GPa. From the first points, with the atoms clamped, it is 0.014 0.086 -0.061 0.020 0.983 -0.077 GPa. The atoms relaxed away from where the strain put them. Taking half the difference between the two signs, the root mean square and the largest shift of each element are, in mÅ: Pd 21.6 and 46.3; Fr 16.8 and 28.1.

Strain 3. Less the offset, the relaxed stress is -0.013 -0.044 -0.019 0.011 -0.085 0.085 GPa, and the opposite strain's -0.028 -0.046 -0.042 -0.010 0.086 -0.085. Half their difference is 0.007 0.001 0.012 0.010 -0.086 0.085 GPa. From the first points, with the atoms clamped, it is 0.000 -0.011 0.010 0.040 -0.079 0.180 GPa. The atoms relaxed away from where the strain put them. Taking half the difference between the two signs, the root mean square and the largest shift of each element are, in mÅ: Pd 9.4 and 12.7; Fr 50.9 and 55.2.

Strain 4. Less the offset, the relaxed stress is 1.602 0.063 0.630 -0.058 -0.060 0.000 GPa, and the opposite strain's -1.855 -0.124 -0.712 0.061 0.095 -0.008. Half their difference is 1.729 0.094 0.671 -0.059 -0.078 0.004 GPa. From the first points, with the atoms clamped, it is 1.988 0.355 0.852 -0.049 0.012 0.001 GPa. The atoms relaxed away from where the strain put them. Taking half the difference between the two signs, the root mean square and the largest shift of each element are, in mÅ: Pd 24.5 and 46.0; Fr 29.1 and 38.3.

Strain 5. Less the offset, the relaxed stress is 0.056 0.082 0.036 0.002 0.007 -0.002 GPa, and the opposite strain's -0.129 -0.175 -0.110 -0.005 -0.006 -0.003. Half their difference is 0.093 0.129 0.073 0.003 0.007 0.000 GPa. From the first points, with the atoms clamped, it is 0.352 0.888 0.320 0.040 0.055 -0.011 GPa. The atoms relaxed away from where the strain put them. Taking half the difference between the two signs, the root mean square and the largest shift of each element are, in mÅ: Pd 11.5 and 17.0; Fr 45.8 and 48.5.

Strain 6. Less the offset, the relaxed stress is 0.580 0.043 1.672 -0.139 -0.101 0.007 GPa, and the opposite strain's -0.736 -0.092 -1.906 0.155 0.119 -0.019. Half their difference is 0.658 0.068 1.789 -0.147 -0.110 0.013 GPa. From the first points, with the atoms clamped, it is 0.859 0.333 2.079 -0.142 -0.039 0.008 GPa. The atoms relaxed away from where the strain put them. Taking half the difference between the two signs, the root mean square and the largest shift of each element are, in mÅ: Pd 24.1 and 40.6; Fr 9.7 and 14.9.

### Checks

The energies give a second estimate of each strain's stiffness, ε·Cε/|ε|², which owes nothing to the stresses. It can be much noisier, since the number of plane waves changes in steps with the cell, and so is only a check against gross errors. The sag is the work done on a cell, by the trapezoid rule, less its rise in energy, as a mean over the two signs. It is near zero if the response is linear, and large if the atoms or electrons fell into another state.

| strain | stiffness from the stresses (GPa) | from the energies (GPa) | mean sag (meV/atom) | largest shift of an atom (mÅ) | largest stress that the fit misses (GPa) |
| --- | --- | --- | --- | --- | --- |
| 1 | 1.4 | 1.4 | 0.007 | 53.5 | 0.003 |
| 2 | 30.0 | 30.0 | -0.005 | 57.6 | 0.005 |
| 3 | 2.8 | 2.8 | 0.007 | 63.9 | 0.002 |
| 4 | 86.4 | 88.2 | -0.079 | 64.4 | 0.007 |
| 5 | 6.4 | 6.2 | 0.008 | 56.0 | 0.002 |
| 6 | 89.4 | 90.7 | -0.054 | 57.1 | 0.006 |

To test the k-mesh, strain 1's relaxed cells were calculated again on a 11×6×5 mesh, without relaxing further. Less the offset, the stress came out, in GPa, as:

```
strain 1          -0.0139 -0.0435 -0.3245 0.0370 -0.0415 0.0084
strain 1 reversed 0.1487 -0.0430 0.1298 -0.0447 -0.0764 -0.0093
```

Divided by the strain's smallest component, 3%, the change in half their difference moves a constant by at most 0.19 GPa.

To test the strain's size, strain 3 was repeated at half of it.

For ε₆ = 1.5%, the points were:

```
point 1
DAV:  13    -0.581752609722E+03    0.16525E-06   -0.27748E-06 17160   0.233E-02
   1 F= -.58175261E+03 E0= -.58175261E+03  d E =0.000000E+00
  in kB      -3.25911    -3.17216    -3.24542    -0.85842    -0.19434     0.36264
  largest force 46.7 meV/Å
point 2
DAV:  11    -0.581753628446E+03   -0.86584E-07   -0.59623E-06 21855   0.275E-02
   1 F= -.58175363E+03 E0= -.58175363E+03  d E =0.000000E+00
  in kB      -3.26321    -3.16654    -3.23920    -0.53904    -0.11251     0.44382
  largest force 13.9 meV/Å
point 3
DAV:  14    -0.581752652276E+03    0.50894E-06   -0.33971E-06 22215   0.209E-02
   1 F= -.58175265E+03 E0= -.58175265E+03  d E =0.000000E+00
  in kB      -3.42848    -3.13806    -3.24518    -0.22233    -0.01028     0.23199
  largest force 47.8 meV/Å
point 4
DAV:  13    -0.581753827058E+03    0.20613E-06   -0.31726E-06 22605   0.165E-02
   1 F= -.58175383E+03 E0= -.58175383E+03  d E =0.000000E+00
  in kB      -3.28515    -3.20079    -3.25924    -0.46363    -0.06428     0.41922
  largest force 3.2 meV/Å
point 5
DAV:  14    -0.581753879254E+03   -0.29111E-07   -0.28311E-07 14715   0.476E-03
   1 F= -.58175388E+03 E0= -.58175388E+03  d E =0.000000E+00
  in kB      -3.28666    -3.19027    -3.24259    -0.39174    -0.04915     0.40100
  largest force 4.8 meV/Å
point 6
DAV:  14    -0.581753879198E+03   -0.29962E-07   -0.25808E-07 14220   0.430E-03
   1 F= -.58175388E+03 E0= -.58175388E+03  d E =0.000000E+00
  in kB      -3.27984    -3.19506    -3.24486    -0.39807    -0.05123     0.41553
  largest force 3.8 meV/Å
point 7
DAV:  14    -0.581753885335E+03    0.18401E-07   -0.14592E-07 13920   0.565E-03
   1 F= -.58175389E+03 E0= -.58175389E+03  d E =0.000000E+00
  in kB      -3.27309    -3.19592    -3.24184    -0.40796    -0.05585     0.41733
  largest force 4.2 meV/Å
point 8
DAV:  14    -0.581753884568E+03   -0.30501E-07   -0.29356E-07 14085   0.462E-03
   1 F= -.58175388E+03 E0= -.58175388E+03  d E =0.000000E+00
  in kB      -3.28085    -3.19386    -3.23914    -0.40391    -0.05539     0.40726
  largest force 5.9 meV/Å
point 9
DAV:  14    -0.581753883291E+03   -0.15076E-07   -0.15046E-07 14025   0.320E-03
   1 F= -.58175388E+03 E0= -.58175388E+03  d E =0.000000E+00
  in kB      -3.27907    -3.19312    -3.24353    -0.39432    -0.05295     0.41505
  largest force 2.8 meV/Å
point 10
DAV:  14    -0.581753883339E+03    0.65629E-08   -0.18009E-08 12375   0.107E-03
   1 F= -.58175388E+03 E0= -.58175388E+03  d E =0.000000E+00
  in kB      -3.27862    -3.19248    -3.24319    -0.39430    -0.05306     0.41505
  largest force 1.3 meV/Å
```

For ε₆ = −1.5%, the points were:

```
point 1
DAV:  16    -0.581752373220E+03    0.16114E-06   -0.11729E-06 14760   0.145E-02
   1 F= -.58175237E+03 E0= -.58175237E+03  d E =0.000000E+00
  in kB      -3.20169    -3.21383    -3.08806     0.92877     0.20528    -0.42597
  largest force 46.1 meV/Å
point 2
DAV:  12    -0.581753215236E+03   -0.29384E-06   -0.28978E-06 15885   0.205E-02
   1 F= -.58175322E+03 E0= -.58175322E+03  d E =0.000000E+00
  in kB      -3.15684    -3.21582    -3.13505     0.57908     0.10572    -0.29993
  largest force 16.2 meV/Å
point 3
DAV:  14    -0.581753237538E+03    0.14055E-06   -0.85708E-07 15330   0.146E-02
   1 F= -.58175324E+03 E0= -.58175324E+03  d E =0.000000E+00
  in kB      -3.24160    -3.16922    -3.10994     0.32011     0.02106    -0.53893
  largest force 41.8 meV/Å
point 4
DAV:  12    -0.581753678261E+03    0.50237E-06   -0.28647E-06 19215   0.222E-02
   1 F= -.58175368E+03 E0= -.58175368E+03  d E =0.000000E+00
  in kB      -3.20606    -3.17241    -3.15253     0.45843     0.05599    -0.41215
  largest force 12.4 meV/Å
point 5
DAV:  14    -0.581753695722E+03   -0.30144E-07   -0.51902E-07 14700   0.606E-03
   1 F= -.58175370E+03 E0= -.58175370E+03  d E =0.000000E+00
  in kB      -3.21217    -3.16279    -3.13869     0.46416     0.05809    -0.45066
  largest force 8.4 meV/Å
point 6
DAV:  14    -0.581753699869E+03   -0.26710E-07   -0.43252E-07 14610   0.548E-03
   1 F= -.58175370E+03 E0= -.58175370E+03  d E =0.000000E+00
  in kB      -3.22867    -3.16008    -3.14244     0.45174     0.06256    -0.46254
  largest force 3.4 meV/Å
point 7
DAV:  14    -0.581753679172E+03   -0.23210E-07   -0.30514E-07 14565   0.512E-03
   1 F= -.58175368E+03 E0= -.58175368E+03  d E =0.000000E+00
  in kB      -3.23633    -3.15892    -3.14593     0.45495     0.05654    -0.46663
  largest force 4.2 meV/Å
point 8
DAV:  14    -0.581753687835E+03   -0.22745E-07   -0.21796E-07 14010   0.401E-03
   1 F= -.58175369E+03 E0= -.58175369E+03  d E =0.000000E+00
  in kB      -3.22385    -3.15933    -3.14685     0.45205     0.05142    -0.44792
  largest force 5.0 meV/Å
point 9
DAV:  14    -0.581753703714E+03   -0.30435E-07   -0.26898E-07 14130   0.417E-03
   1 F= -.58175370E+03 E0= -.58175370E+03  d E =0.000000E+00
  in kB      -3.21543    -3.16250    -3.14610     0.45172     0.05355    -0.44067
  largest force 2.6 meV/Å
point 10
DAV:  14    -0.581753703779E+03   -0.18772E-08   -0.10520E-08 12480   0.831E-04
   1 F= -.58175370E+03 E0= -.58175370E+03  d E =0.000000E+00
  in kB      -3.21023    -3.15753    -3.14092     0.45192     0.05363    -0.44061
  largest force 2.3 meV/Å
```

Less the offset, the relaxed stress is -0.021 -0.029 -0.024 0.005 -0.042 0.039 GPa, and the opposite strain's -0.027 -0.033 -0.034 -0.005 0.044 -0.045. Half their difference is 0.003 0.002 0.005 0.005 -0.043 0.042 GPa. Doubled, that is 0.007 0.003 0.010 0.011 -0.086 0.085 GPa, against the whole strain's 0.007 0.001 0.012 0.010 -0.086 0.085. The difference has a part of 0.0001 GPa that is common to the three normal stresses, and at most 0.0022 GPa besides. The first is read as noise in the pressure, which any strain would have, and over a normal strain of 2% it is 0.00 GPa in a constant. The second holds noise as well as any curvature, and over the whole strain's smallest component, 3%, it is 0.07 GPa.

### The tensor

A least-squares fit of a tensor with the crystal's symmetry to all these stresses has 15 to spare. It leaves at most 0.35 GPa unexplained in a constant, and a standard deviation of 0.19 GPa. With the atoms relaxed it is, in GPa:

```
    86.4      4.7     33.2     -2.8     -3.5      0.2
     4.7      6.4      3.5      0.2      0.3      0.0
    33.2      3.5     89.4     -7.6     -5.4      0.5
    -2.8      0.2     -7.6      1.4      0.6      0.3
    -3.5      0.3     -5.4      0.6     30.0     -2.8
     0.2      0.0      0.5      0.3     -2.8      2.8
```

With the atoms clamped it is:

```
    99.4     17.7     42.8     -2.3      0.5      0.0
    17.7     44.4     16.3      2.0      2.8     -0.4
    42.8     16.3    103.9     -7.1     -2.0      0.4
    -2.3      2.0     -7.1      4.4      0.7      1.3
     0.5      2.8     -2.0      0.7     32.8     -2.6
     0.0     -0.4      0.4      1.3     -2.6      6.0
```

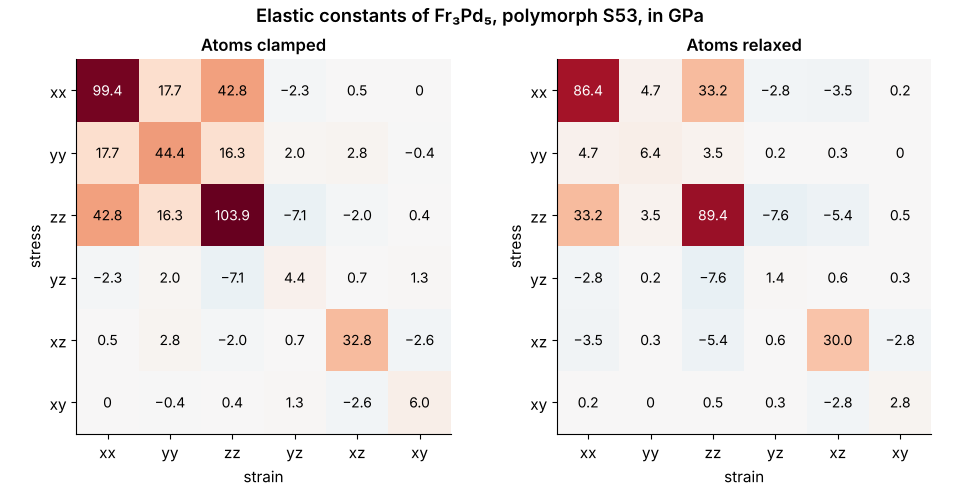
The elastic constants of polymorph S53 in GPa, with the atoms carried along by the strain (left) and after they relax (right). The atoms' own relaxation lowers the six diagonal constants by 8 to 86%.

The error bar of a constant is taken as the root of the summed squares of the fit's scatter, the change with the mesh and the change with the size of the strain, which is √(0.19² + 0.19² + 0.07²) = 0.28 GPa. A constant with an index of 1, 2 or 3 also has the noise in the pressure, which makes √(0.28² + 0.00²) = 0.28 GPa. It covers those alone, as far as the runs here test them. It leaves out the cutoff, the Fourier grids, the limit on forces, the stress left in the unstrained cell, the functional's error and the effect of temperature.

A crystal is mechanically stable if every strain costs energy, which needs all six eigenvalues to be positive in Kelvin's form, where each shear's row and column is multiplied by √2. They are 1.3, 5.2, 6.2, 54.5, 59.9 and 123.7 GPa. It is mechanically stable, since the tensor's least eigenvalue is 1.3 GPa, for a strain in the proportions ε₂ = −0.1, ε₃ = 0.09, ε₄ = 1, ε₆ = −0.21. This tests uniform strains only. The atoms relax within each strained cell's own size and symmetry, so an unstable vibration need not show.

Its stability has little margin, since 25 of 1,000 tensors drawn with the error bars as standard deviations are unstable.

### A polycrystal's moduli

The compliance is the tensor's inverse. In 1/TPa it is:

```
   13.86    -7.78    -4.45     4.09     0.82     0.04
   -7.78   171.39   -13.10  -107.40    -1.58    12.36
   -4.45   -13.10    23.88   123.43    -0.41   -18.79
    4.09  -107.40   123.43  1429.95   -26.49  -218.31
    0.82    -1.58    -0.41   -26.49    37.67    40.22
    0.04    12.36   -18.79  -218.31    40.22   420.73
```

Voigt's bound gives every grain the same strain. With A = C₁₁ + C₂₂ + C₃₃ = 182.3, B = C₁₂ + C₁₃ + C₂₃ = 41.4 and D = C₄₄ + C₅₅ + C₆₆ = 34.3 GPa, the bulk modulus is (A + 2B)/9 = 29.4 GPa and the shear modulus (A − B + 3D)/15 = 16.3 GPa. Reuss's bound gives every grain the same stress. The same sums of the compliance are A′ = 209.14, B′ = -25.33 and D′ = 1888.35 per TPa, so the bulk modulus is 1/(A′ + 2B′) = 6.3 GPa and the shear modulus 15/(4A′ − 4B′ + 3D′) = 2.3 GPa.

Hill's means of the two bounds are K = 17.9 GPa and G = 9.3 GPa. Young's modulus is then 9KG/(3K + G) = 23.7 GPa, and Poisson's ratio (3K − 2G)/(6K + 2G) = 0.279. The universal index of anisotropy comes from the ratios of the bounds, as 5 × 16.251/2.272 + 29.450/6.310 − 6 = 34.44, where an isotropic solid has 0. The bounds are so far apart that the means are only a rough guide.

Pugh's ratio K/G is 1.93. The larger it is, the more easily the crystal shears for its resistance to compression.

### How it depends on direction

Written with four indices, C_ijkl is the entry of Voigt's matrix, and S_ijkl is that of the compliance above, halved for each of its two pairs of indices that is a shear. Along a unit vector n, Young's modulus is 1/(S_ijkl n_i n_j n_k n_l), and the linear compressibility, by which a pressure shortens that direction, is S_ijkk n_i n_j. The shear modulus and Poisson's ratio also depend on a second direction at right angles, so the table has their ranges. The squares of the three sound speeds are the eigenvalues of C_ijkl n_j n_l over the density. The directions are those of the conventional cell.

| direction | Young's modulus (GPa) | linear compressibility (1/TPa) | shear modulus (GPa) | Poisson's ratio | sound speeds (km/s) |
| --- | --- | --- | --- | --- | --- |
| [1 0 0] | 72.2 | 1.63 | 2.3 to 29.9 | 0.26 to 0.62 | 0.60, 2.06, 3.50 |
| [0 1 0] | 5.8 | 150.45 | 0.7 to 2.7 | 0.04 to 0.08 | 0.45, 0.64, 0.95 |
| [0 0 1] | 80.2 | 5.69 | 0.7 to 29.2 | 0.17 to 0.37 | 0.31, 2.03, 3.65 |
| [1 1 0] | 5.5 | 113.09 | 0.9 to 4.0 | -0.09 to 0.48 | 0.84, 1.07, 1.83 |
| [1 −1 0] | 6.0 | 118.37 | 0.9 to 4.3 | 0.02 to 0.27 | 0.83, 1.03, 1.81 |
| [1 0 1] | 88.8 | 4.90 | 0.7 to 27.3 | 0.20 to 0.36 | 0.35, 1.97, 3.77 |
| [1 0 −1] | 72.2 | 5.12 | 0.8 to 29.7 | 0.20 to 0.43 | 0.40, 2.06, 3.47 |
| [0 1 1] | 2.6 | 61.73 | 3.7 to 6.3 | 0.02 to 0.82 | 0.62, 1.67, 2.91 |
| [0 1 −1] | 2.5 | 67.62 | 4.8 to 5.6 | 0.01 to 0.82 | 0.67, 1.56, 2.74 |
| [1 1 1] | 3.1 | 51.59 | 2.6 to 6.8 | -0.03 to 0.87 | 0.60, 1.67, 3.14 |
| [1 1 −1] | 3.1 | 62.62 | 3.0 to 5.6 | -0.09 to 0.89 | 0.69, 1.60, 2.66 |
| [1 −1 1] | 2.9 | 57.26 | 3.3 to 5.7 | -0.04 to 0.87 | 0.64, 1.61, 3.02 |
| [1 −1 −1] | 3.2 | 60.16 | 2.9 to 5.7 | -0.07 to 0.88 | 0.63, 1.71, 2.81 |

Over all directions, given as Cartesian unit vectors, Young's modulus runs from 2.3 GPa along (0.12, 0.80, -0.59) to 89.3 GPa along (-0.59, -0.07, 0.80), and the linear compressibility runs from 1.54 per TPa along (1.00, 0.02, 0.09) to 151.28 per TPa along (-0.02, 1.00, 0.07). The shear modulus runs from 0.7 to 30.1 GPa, and Poisson's ratio from -1.05 to 1.83. For some directions of pull it widens sideways, with a negative Poisson's ratio.

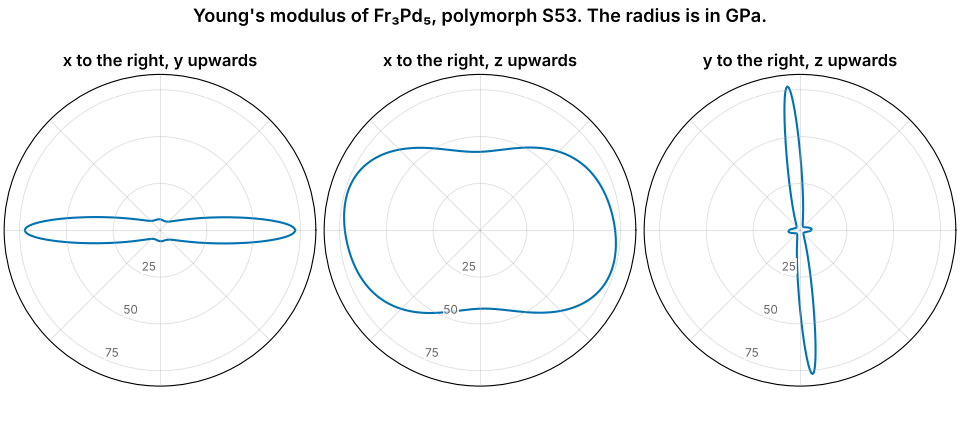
Young's modulus of polymorph S53 along each direction in the three Cartesian planes. An isotropic solid would give three equal circles. Over all directions, in these planes or not, it runs from 2.3 to 89.3 GPa.

### Sound and the Debye temperature

With the standard atomic masses, or that of one of its longest-lived isotopes for an element that has none, the cell's 2402.32 u in 564.96 Å³ make a density ρ of 7.061 g/cm³. In a polycrystal the longitudinal speed is √((K + 4G/3)/ρ) = 2.069 km/s and the transverse √(G/ρ) = 1.145 km/s. With these as v_l and v_t, Debye's mean speed is v = [(2/v_t³ + 1/v_l³)/3]^(−1/3) = 1.276 km/s. Averaging the single crystal's own 1/v³ over directions gives 0.771 km/s instead. With 16 atoms in the cell, Debye's wave number is k_D = (6π² N/V)^(1/3) = 1.1881 per Å, and the Debye temperature is ħ k_D v/k_B = 116 K. It governs the lattice's heat capacity at low temperatures, and ignores the optical branches.

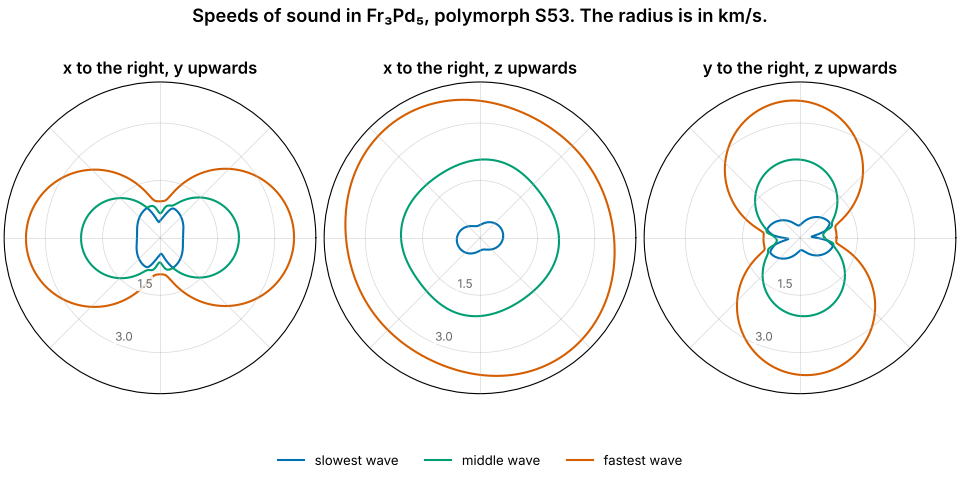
The phase speeds of the three sound waves of polymorph S53 along each direction in the three Cartesian planes. In these planes the slowest falls to 0.31 km/s, and the fastest reaches 3.77 km/s.

For error bars, the working above was repeated on 1,000 tensors. In each, every independent constant was shifted by a Gaussian draw with a standard deviation of 0.28 GPa. The noise in the pressure, 0.00 GPa, was drawn once for all the constants whose indices are both at most 3, and separately for each that has one such index. 25 of those tensors were unstable, and were left out. Half the range that holds the middle 68% of the results gives K = 17.9 ± 0.2 GPa, G = 9.3 ± 0.4 GPa, a Young's modulus of 23.7 ± 0.8 GPa, a Poisson's ratio of 0.279 ± 0.008, a longitudinal speed of 2.07 ± 0.02 km/s, a transverse speed of 1.15 ± 0.02 km/s and a Debye temperature of 116 ± 2 K. These leave out the uncertainty of Hill's mean itself, which the bounds put within ±11.6 GPa for K and ±7.0 GPa for G.

### Films

A film that is held to a substrate has an equal strain e in its plane and no stress on its faces. Its energy per volume is M e², where M is the plane's biaxial modulus, and its strain along the normal is proportional to e. The tensor gives these for the low-index planes:

| plane | biaxial modulus (GPa) | normal strain over e | energy at a misfit of 2% (meV/atom) |
| --- | --- | --- | --- |
| (1 0 0) | 44.4 | -0.44 | 3.9 |
| (0 1 0) | 118.0 | -1.12 | 10.4 |
| (0 0 1) | 43.4 | -0.47 | 3.8 |
| (1 1 0) | 44.6 | -0.66 | 3.9 |
| (1 0 1) | 41.2 | -0.41 | 3.6 |
| (1 0 −1) | 48.9 | -0.43 | 4.3 |
| (1 −1 0) | 44.9 | -0.63 | 4.0 |
| (0 1 1) | 38.2 | -1.65 | 3.4 |
| (0 1 −1) | 39.6 | -1.59 | 3.5 |
| (1 1 1) | 41.3 | -0.67 | 3.6 |
| (1 1 −1) | 48.6 | -0.70 | 4.3 |
| (1 −1 1) | 40.5 | -0.82 | 3.6 |
| (1 −1 −1) | 49.4 | -0.57 | 4.4 |

### How far to trust it

These are the constants of a perfect crystal at 0 K without vibrations. Warming usually softens a crystal, and pores soften a polycrystal much more. No error bar here covers the functional's own error.

## Compression and biaxial strain of Fr3Pd5, polymorph S53

The elastic constants hold for small strains. These calculations go further, to see how the crystal stiffens under pressure, which of its bonds give way, and what it would cost to hold it to a substrate.

The values are for this polymorph's structure S27.

### The set-up

The settings and the unstrained structure are those of the elastic constants: VASP with plane waves up to 600 eV and r²SCAN+rVV10, in a cell of 16 atoms with a 8×5×4 k-mesh. In this calculation the cell at rest has no gap, so every cell's levels are filled by linear tetrahedra, whether or not its distortion opens one. There is no spin polarisation or spin–orbit coupling. Normal stresses first have the finite basis's offset taken off, which the strained cells put at 0.348 GPa, with tension positive, times the unstrained volume over the cell's own. The unstrained cell keeps a stress of -0.024 -0.027 -0.029 -0.001 0.005 -0.004 GPa, with tension positive and in the order xx, yy, zz, yz, xz, xy. All pressures, stresses and energies here are counted from the unstrained cell's. A relaxation starts from a guess in the open learned potential PET-MAD, as far as that stays near the start, and DFT takes it to forces under 10 meV/Å, or 20 after eight points. One that doesn't get there may end by repeating its best geometry. For each point the listings have VASP's last cycle, its energy in eV and its stress, and then the largest force. The stress is in kbar, in the order xx, yy, zz, xy, yz, zx, and is positive in compression, so a tenth of the mean of the first three is a pressure in GPa. The unstrained cell's last point was:

```
DAV:  14    -0.581754835762E+03   -0.32160E-08   -0.14651E-08 12720   0.941E-04
   1 F= -.58175484E+03 E0= -.58175484E+03  d E =0.000000E+00
  in kB      -3.24077    -3.21835    -3.19034     0.03607     0.00540    -0.04831
```

### Under pressure

At each pressure the cell and the atoms relax to the least enthalpy, E + PV. The cell keeps its atoms and whatever symmetry it has, so a transition that needs a larger or less symmetric one would not show. Space groups are those found within 0.01 Å.

At a target of -0.30 GPa the points were:

```
point 1
DAV:  16    -0.581665975940E+03    0.14604E-06   -0.15370E-06 14790   0.940E-03
   1 F= -.58166598E+03 E0= -.58166598E+03  d E =0.000000E+00
  in kB      -5.27677    -5.16014    -6.18918    -0.88107     0.47662    -0.30840
  largest force 237.8 meV/Å
point 2
DAV:  16    -0.581716365555E+03    0.73708E-06   -0.48112E-06 20685   0.276E-02
   1 F= -.58171637E+03 E0= -.58171637E+03  d E =0.000000E+00
  in kB      -6.44883    -5.33289    -7.53991    -0.35168     0.47794    -0.52019
  largest force 73.3 meV/Å
point 3
DAV:  16    -0.581733947563E+03   -0.17406E-06   -0.72439E-07 14760   0.124E-02
   1 F= -.58173395E+03 E0= -.58173395E+03  d E =0.000000E+00
  in kB      -7.44341    -5.54974    -6.33864    -0.02553     0.43247    -0.15463
  largest force 41.0 meV/Å
point 4
DAV:  15    -0.581733963908E+03   -0.53243E-06   -0.11700E-06 15075   0.105E-02
   1 F= -.58173396E+03 E0= -.58173396E+03  d E =0.000000E+00
  in kB      -6.85254    -5.58974    -5.99985    -0.08963     0.22308     0.04637
  largest force 43.5 meV/Å
point 5
DAV:  14    -0.581730677155E+03   -0.73558E-06   -0.17168E-06 16215   0.117E-02
   1 F= -.58173068E+03 E0= -.58173068E+03  d E =0.000000E+00
  in kB      -5.42183    -5.58417    -5.95153    -0.03768     0.12353     0.12818
  largest force 22.7 meV/Å
point 6
DAV:  14    -0.581725240143E+03   -0.51882E-06   -0.20242E-06 16740   0.128E-02
   1 F= -.58172524E+03 E0= -.58172524E+03  d E =0.000000E+00
  in kB      -5.13086    -5.41243    -5.99032    -0.06372     0.04829     0.01300
  largest force 24.7 meV/Å
point 7
DAV:  16    -0.581714920378E+03   -0.15602E-06   -0.79538E-07 14760   0.114E-02
   1 F= -.58171492E+03 E0= -.58171492E+03  d E =0.000000E+00
  in kB      -5.64815    -5.40408    -6.00426    -0.01382    -0.02510    -0.04583
  largest force 19.3 meV/Å
point 8
DAV:  15    -0.581706855694E+03   -0.72293E-06   -0.55212E-07 14790   0.930E-03
   1 F= -.58170686E+03 E0= -.58170686E+03  d E =0.000000E+00
  in kB      -5.96571    -5.61063    -5.98139     0.02658    -0.08946    -0.11290
  largest force 13.5 meV/Å
point 9
DAV:  12    -0.581702410566E+03   -0.17141E-06   -0.70798E-06 28500   0.271E-02
   1 F= -.58170241E+03 E0= -.58170241E+03  d E =0.000000E+00
  in kB      -6.13102    -5.92268    -5.95739     0.04640    -0.06652    -0.10886
  largest force 10.3 meV/Å
```

The last point's cell, positions and forces are:

```
  volume of cell :      612.55
      direct lattice vectors                 reciprocal lattice vectors
     5.246035523  0.000816971 -0.011315672     0.190675977 -0.001436584  0.025784841
    -0.028268202 10.230678409  0.779035030    -0.000013282  0.097677074  0.000894563
    -1.543559963 -0.104694254 11.408617808     0.000190029 -0.006671283  0.087617527

 POSITION                                       TOTAL-FORCE (eV/Angst)
 -----------------------------------------------------------------------------------
      1.83323      5.14841      3.97365        -0.001350     -0.004524      0.003215
      3.03055      4.92390     10.80868        -0.005624     -0.003112      0.005037
      0.49322      4.88663      6.26854        -0.004924     -0.003053      0.001484
     -0.85672      5.12976      8.54789         0.002480      0.001384     -0.008841
      3.22823      5.11826      1.70698         0.003373     -0.000186      0.000928
      0.60640      4.59793      1.70629        -0.000012     -0.000143     -0.000027
      1.76867      4.43468      8.54057         0.002359      0.000903     -0.008354
      3.11375      4.71662      6.26136         0.001751      0.004038     -0.004479
      4.45747      4.53912      3.96030        -0.001808      0.002502      0.002173
      0.40602      4.64355     10.81126        -0.003366      0.003080      0.009085
      4.21199      7.64334      4.72318        -0.000330     -0.000673     -0.002359
      3.67031      2.04702      0.70184        -0.000403     -0.003597      0.006602
      1.62625      2.01840      4.55453        -0.002189      0.001260      0.002899
      1.76686      7.57973      8.48335         0.006287     -0.002991     -0.002926
     -0.80802      1.98721      8.34091         0.001164      0.009544     -0.003828
      1.00265      7.69717      0.87225         0.002593     -0.004434     -0.000610
 -----------------------------------------------------------------------------------
    total drift:                               -0.000229     -0.002096      0.002500
```

At a target of 0.30 GPa the points were:

```
point 1
DAV:  13    -0.581749763108E+03   -0.32889E-06   -0.18332E-06 14820   0.205E-02
   1 F= -.58174976E+03 E0= -.58174976E+03  d E =0.000000E+00
  in kB       0.04201    -1.44500    -0.19680     0.02159    -0.07018     0.12606
  largest force 33.0 meV/Å
point 2
DAV:  14    -0.581747777767E+03    0.30065E-06   -0.29172E-06 18570   0.249E-02
   1 F= -.58174778E+03 E0= -.58174778E+03  d E =0.000000E+00
  in kB      -0.13193    -0.92701    -0.16729     0.03279    -0.03609    -0.10228
  largest force 31.8 meV/Å
point 3
DAV:  16    -0.581738658130E+03    0.17434E-06   -0.12711E-06 14805   0.924E-03
   1 F= -.58173866E+03 E0= -.58173866E+03  d E =0.000000E+00
  in kB      -0.19211     0.28299     0.24542    -0.02059     0.02514    -0.15668
  largest force 28.6 meV/Å
point 4
DAV:  15    -0.581736353449E+03    0.72323E-08   -0.39895E-06 24075   0.950E-03
   1 F= -.58173635E+03 E0= -.58173635E+03  d E =0.000000E+00
  in kB      -0.10295    -0.07703    -0.09506     0.00722     0.03194    -0.01621
  largest force 8.6 meV/Å
point 5
DAV:  12    -0.581737700852E+03    0.12809E-06   -0.14470E-06 15495   0.137E-02
   1 F= -.58173770E+03 E0= -.58173770E+03  d E =0.000000E+00
  in kB      -0.39214    -0.42966    -0.35076     0.02162     0.03943    -0.04465
  largest force 7.2 meV/Å
```

The last point's cell, positions and forces are:

```
  volume of cell :      544.73
      direct lattice vectors                 reciprocal lattice vectors
     5.237085664  0.011518736 -0.012875485     0.191009302  0.000090358  0.025872133
     0.002468984  9.184275775 -0.050303822    -0.000216000  0.108934376  0.009597944
    -1.534787329 -1.001703576 11.334557053     0.000216018  0.000483564  0.088297754

 POSITION                                       TOTAL-FORCE (eV/Angst)
 -----------------------------------------------------------------------------------
      1.81782      4.39194      3.62339         0.001201     -0.003217     -0.002384
      3.01337      3.64496     10.39749         0.002096     -0.006780      0.001028
      0.48363      3.89724      5.87784        -0.002439     -0.000676     -0.001275
     -0.85433      4.02407      8.17358        -0.000991      0.001493      0.000706
      3.21184      4.51293      1.36839        -0.000271     -0.002332      0.002460
      0.59419      3.99877      1.32841        -0.000390      0.001922      0.000873
      1.76654      3.28343      8.10400        -0.002904      0.002571     -0.001400
      3.10237      3.79193      5.86175        -0.000138      0.005750     -0.000005
      4.43813      3.70764      3.55396         0.000631     -0.003076      0.000512
      0.39555      3.28965     10.37357         0.000035      0.004279      0.000258
      4.29222      6.74347      4.38516         0.000601     -0.001359     -0.000286
      3.72829      1.59028      0.07749         0.000139      0.001397      0.000110
      1.68608      1.25371      3.90965         0.000116      0.000347      0.000480
      1.80228      6.40942      8.11398         0.000672      0.000225     -0.000376
     -0.80087      0.94161      7.65725         0.000461      0.000223     -0.000654
      1.10237      7.11150      0.58213         0.001182     -0.000768     -0.000046
 -----------------------------------------------------------------------------------
    total drift:                                0.001037     -0.003838      0.001830
```

At a target of 1.00 GPa the points were:

```
point 1
DAV:  16    -0.581510764951E+03   -0.19718E-06   -0.11533E-06 14760   0.120E-02
   1 F= -.58151076E+03 E0= -.58151076E+03  d E =0.000000E+00
  in kB       9.52046     4.54490     8.01861    -0.86436    -0.39311    -0.21035
  largest force 327.1 meV/Å
point 2
DAV:  15    -0.581612113477E+03   -0.18900E-06   -0.27992E-06 16470   0.250E-02
   1 F= -.58161211E+03 E0= -.58161211E+03  d E =0.000000E+00
  in kB       7.90899     5.14197     4.98297    -0.63087    -0.09945    -0.59836
  largest force 140.6 meV/Å
point 3
DAV:  17    -0.581611302394E+03    0.19082E-06   -0.88233E-07 14760   0.111E-02
   1 F= -.58161130E+03 E0= -.58161130E+03  d E =0.000000E+00
  in kB       6.70082     6.66597     6.13647     0.13894     0.08734    -0.17858
  largest force 108.7 meV/Å
point 4
DAV:  15    -0.581601440108E+03   -0.23689E-06   -0.46608E-06 23160   0.246E-02
   1 F= -.58160144E+03 E0= -.58160144E+03  d E =0.000000E+00
  in kB       4.33529     6.97728     7.12487    -0.52377     0.11586     0.42315
  largest force 60.7 meV/Å
point 5
DAV:  15    -0.581596994438E+03   -0.80341E-07   -0.29944E-06 16515   0.224E-02
   1 F= -.58159699E+03 E0= -.58159699E+03  d E =0.000000E+00
  in kB       4.19648     6.67172     7.02075     1.17933     0.02982    -0.21104
  largest force 138.4 meV/Å
point 6
DAV:  13    -0.581616787968E+03   -0.25301E-06   -0.41551E-06 23895   0.190E-02
   1 F= -.58161679E+03 E0= -.58161679E+03  d E =0.000000E+00
  in kB       5.60378     6.40663     6.49449    -0.10524    -0.05633    -0.09782
  largest force 31.5 meV/Å
point 7
DAV:  13    -0.581621687701E+03    0.17390E-08   -0.32929E-06 17220   0.262E-02
   1 F= -.58162169E+03 E0= -.58162169E+03  d E =0.000000E+00
  in kB       6.20126     6.60428     6.45467    -0.07080    -0.06596    -0.15720
  largest force 24.6 meV/Å
point 8
DAV:  15    -0.581631255856E+03   -0.21249E-06   -0.20936E-06 16185   0.148E-02
   1 F= -.58163126E+03 E0= -.58163126E+03  d E =0.000000E+00
  in kB       6.55436     6.37785     6.22732     0.00455    -0.06728    -0.11449
  largest force 22.8 meV/Å
point 9
DAV:  15    -0.581636957663E+03    0.24746E-06   -0.33575E-06 18735   0.254E-02
   1 F= -.58163696E+03 E0= -.58163696E+03  d E =0.000000E+00
  in kB       6.94295     6.35765     6.10893     0.01941    -0.02302     0.04616
  largest force 34.5 meV/Å
point 10
DAV:  12    -0.581637060982E+03   -0.47973E-06   -0.41478E-06 21180   0.252E-02
   1 F= -.58163706E+03 E0= -.58163706E+03  d E =0.000000E+00
  in kB       6.63082     6.23102     6.50772     0.06129    -0.03511     0.00340
  largest force 13.8 meV/Å
```

The last point's cell, positions and forces are:

```
  volume of cell :      518.44
      direct lattice vectors                 reciprocal lattice vectors
     5.229562408  0.005550721 -0.015157602     0.191295938  0.000184490  0.026064105
    -0.001689080  8.792004432 -0.049835778    -0.000092695  0.113794619  0.009690775
    -1.536755657 -0.962347736 11.285737951     0.000256516  0.000502744  0.088685208

 POSITION                                       TOTAL-FORCE (eV/Angst)
 -----------------------------------------------------------------------------------
      1.83266      4.23383      3.56172         0.004963      0.002143      0.000062
      3.03404      3.45580     10.30484         0.000044      0.001142      0.003354
      0.50066      3.74925      5.81608         0.001124     -0.000393     -0.000520
     -0.83882      3.90422      8.09667         0.000363      0.005714     -0.000663
      3.23721      4.36619      1.32250        -0.002325      0.008961     -0.005355
      0.62322      3.76588      1.27724         0.001990      0.000247     -0.002633
      1.77778      3.09099      8.02180        -0.001113     -0.003320      0.002349
      3.11568      3.61426      5.79602        -0.006960      0.005167     -0.002326
      4.44939      3.53493      3.49328        -0.001976     -0.013045      0.003975
      0.41895      3.17059     10.28742         0.002014     -0.001358      0.001395
      4.26648      6.53962      4.43316        -0.002532     -0.003673      0.002772
      3.62359      1.42572      0.13860         0.001410     -0.001518     -0.000025
      1.65258      1.10427      3.95812         0.006078      0.003570      0.002188
      1.79010      6.20558      8.14502        -0.000734     -0.004621      0.001198
     -0.82131      0.81150      7.71817         0.004535      0.001401     -0.006860
      1.01199      6.87815      0.64180        -0.006882     -0.000416      0.001089
 -----------------------------------------------------------------------------------
    total drift:                                0.000583      0.001001     -0.000491
```

At a target of 1.50 GPa the points were:

```
point 1
DAV:  16    -0.581430205508E+03   -0.61277E-06   -0.93467E-07 14760   0.123E-02
   1 F= -.58143021E+03 E0= -.58143021E+03  d E =0.000000E+00
  in kB      15.83373     8.84923    13.09124    -0.88959    -0.54617    -0.32578
  largest force 314.2 meV/Å
point 2
DAV:  15    -0.581531733968E+03    0.12294E-06   -0.27092E-06 17010   0.242E-02
   1 F= -.58153173E+03 E0= -.58153173E+03  d E =0.000000E+00
  in kB      13.34435     9.62408     9.41100    -0.66292    -0.17183    -0.69556
  largest force 135.4 meV/Å
point 3
DAV:  17    -0.581529916460E+03   -0.10667E-07   -0.93813E-07 14760   0.103E-02
   1 F= -.58152992E+03 E0= -.58152992E+03  d E =0.000000E+00
  in kB      10.27531    11.04744    10.08913     0.02042     0.13453    -0.04510
  largest force 105.5 meV/Å
point 4
DAV:  15    -0.581505852037E+03    0.64405E-06   -0.21317E-06 15720   0.199E-02
   1 F= -.58150585E+03 E0= -.58150585E+03  d E =0.000000E+00
  in kB       9.55876    11.68110    12.03366     0.03350     0.10333     0.19329
  largest force 57.4 meV/Å
point 5
DAV:  13    -0.581516839385E+03    0.37251E-06   -0.10423E-06 14760   0.168E-02
   1 F= -.58151684E+03 E0= -.58151684E+03  d E =0.000000E+00
  in kB      10.34809    11.17252    11.66506    -0.12680     0.01558     0.03063
  largest force 23.4 meV/Å
point 6
DAV:  13    -0.581527255363E+03    0.50906E-06   -0.16068E-06 15915   0.187E-02
   1 F= -.58152726E+03 E0= -.58152726E+03  d E =0.000000E+00
  in kB      11.48809    11.20782    11.22227     0.17327     0.05297    -0.20928
  largest force 21.4 meV/Å
point 7
DAV:  13    -0.581530901832E+03    0.26671E-06   -0.24182E-06 16935   0.228E-02
   1 F= -.58153090E+03 E0= -.58153090E+03  d E =0.000000E+00
  in kB      11.85771    11.41771    11.10084    -0.30211     0.10512     0.03607
  largest force 31.6 meV/Å
point 8
DAV:  12    -0.581528524211E+03   -0.38563E-09   -0.90817E-07 14760   0.116E-02
   1 F= -.58152852E+03 E0= -.58152852E+03  d E =0.000000E+00
  in kB      11.38549    11.42000    11.38645    -0.06943     0.12323    -0.01903
  largest force 6.9 meV/Å
point 9
DAV:  12    -0.581530031948E+03   -0.48080E-07   -0.37215E-06 18690   0.218E-02
   1 F= -.58153003E+03 E0= -.58153003E+03  d E =0.000000E+00
  in kB      11.24433    11.28162    11.29575     0.03770     0.10663    -0.06659
  largest force 12.0 meV/Å
```

The last point's cell, positions and forces are:

```
  volume of cell :      504.46
      direct lattice vectors                 reciprocal lattice vectors
     5.226539250  0.013807705 -0.011734755     0.191389584  0.000021705  0.026031611
     0.013754333  8.596041699 -0.108291995    -0.000284137  0.116465185  0.010487216
    -1.529290144 -1.016251783 11.244492979     0.000196998  0.001121660  0.089060588

 POSITION                                       TOTAL-FORCE (eV/Angst)
 -----------------------------------------------------------------------------------
      1.83094      4.11676      3.53703        -0.000155      0.000567     -0.001928
      3.03742      3.36398     10.25397        -0.004396     -0.001049     -0.001940
      0.49897      3.56446      5.77174         0.011784     -0.001905      0.000507
     -0.83093      3.79508      8.04788         0.000225     -0.000570     -0.002584
      3.23889      4.31108      1.31239        -0.000960     -0.000315      0.007363
      0.62473      3.69106      1.25459        -0.001902      0.002074     -0.002220
      1.78489      2.94082      7.97876        -0.001987      0.002302      0.001855
      3.11511      3.49444      5.75865        -0.006734     -0.004619      0.008730
      4.44423      3.37132      3.45419         0.001333      0.001241     -0.005459
      0.42562      3.06213     10.23467         0.003580      0.001637     -0.001856
      4.33149      6.37766      4.36927        -0.004624     -0.001282     -0.000117
      3.61629      1.39016      0.09979         0.002325      0.000171     -0.000701
      1.70726      0.98637      3.91643         0.004050      0.000595     -0.001050
      1.79627      6.05632      8.03560        -0.001477     -0.000292      0.000131
     -0.81696      0.70206      7.67407         0.001848      0.002493     -0.000392
      1.01905      6.80129      0.59008        -0.002910     -0.001048     -0.000337
 -----------------------------------------------------------------------------------
    total drift:                               -0.002173      0.001304      0.008893
```

At a target of 3.00 GPa the points were:

```
point 1
DAV:  14    -0.581039884993E+03    0.46623E-06   -0.22202E-06 15230   0.184E-02
   1 F= -.58103988E+03 E0= -.58103988E+03  d E =0.000000E+00
  in kB      31.63991    27.54572    23.77037    -0.82791     1.08824    -0.55089
  largest force 140.8 meV/Å
point 2
DAV:  17    -0.581123803381E+03    0.10492E-06   -0.14197E-06 13900   0.129E-02
   1 F= -.58112380E+03 E0= -.58112380E+03  d E =0.000000E+00
  in kB      25.90099    26.01684    24.24504     0.12095     0.85490     0.47986
  largest force 69.6 meV/Å
point 3
DAV:  15    -0.581141750644E+03   -0.45804E-06   -0.44360E-06 19860   0.221E-02
   1 F= -.58114175E+03 E0= -.58114175E+03  d E =0.000000E+00
  in kB      24.95096    25.79713    26.46234     0.23670     1.04892     0.07514
  largest force 43.4 meV/Å
point 4
DAV:  16    -0.581133827320E+03   -0.20227E-07   -0.11634E-06 12750   0.136E-02
   1 F= -.58113383E+03 E0= -.58113383E+03  d E =0.000000E+00
  in kB      24.52764    26.03681    29.63613    -0.07289     0.53411    -0.27022
  largest force 92.3 meV/Å
point 5
DAV:  13    -0.581121669241E+03   -0.10568E-06   -0.59129E-06 25480   0.184E-02
   1 F= -.58112167E+03 E0= -.58112167E+03  d E =0.000000E+00
  in kB      26.11823    26.61023    28.97763    -0.01093     0.38115    -0.37527
  largest force 73.6 meV/Å
point 6
DAV:  13    -0.581131180418E+03   -0.62282E-07   -0.68533E-06 28020   0.253E-02
   1 F= -.58113118E+03 E0= -.58113118E+03  d E =0.000000E+00
  in kB      25.89872    26.35240    26.01894     0.17530    -0.12292    -0.01474
  largest force 26.9 meV/Å
point 7
DAV:  12    -0.581137297616E+03   -0.48564E-06   -0.78598E-06 23900   0.277E-02
   1 F= -.58113730E+03 E0= -.58113730E+03  d E =0.000000E+00
  in kB      26.28989    26.09736    24.93217    -0.01405     0.07023    -0.11965
  largest force 28.0 meV/Å
point 8
DAV:  13    -0.581135141138E+03   -0.50342E-06   -0.11123E-06 12490   0.139E-02
   1 F= -.58113514E+03 E0= -.58113514E+03  d E =0.000000E+00
  in kB      26.00451    26.09982    25.93999    -0.04675    -0.05938    -0.05674
  largest force 12.3 meV/Å
point 9
DAV:  12    -0.581132625290E+03   -0.11281E-06   -0.10260E-06 12300   0.105E-02
   1 F= -.58113263E+03 E0= -.58113263E+03  d E =0.000000E+00
  in kB      26.14075    26.11463    26.13882     0.05468     0.00303    -0.02364
  largest force 6.1 meV/Å
```

The last point's cell, positions and forces are:

```
  volume of cell :      475.64
      direct lattice vectors                 reciprocal lattice vectors
     5.216084526 -0.001734905 -0.009034534     0.191759256 -0.001923389  0.026102335
    -0.014394451  8.152563473  0.706481535     0.000039441  0.122729891 -0.000796429
    -1.522990000  0.073130112 11.193944200     0.000152278 -0.007747384  0.089405349

 POSITION                                       TOTAL-FORCE (eV/Angst)
 -----------------------------------------------------------------------------------
      1.77754      4.37923      3.94740        -0.002041      0.001026      0.001516
      2.96480      4.14076     10.63852        -0.001606      0.000530      0.002025
      0.45391      3.90760      6.19483         0.004877      0.001504      0.000377
     -0.86033      4.37634      8.44043        -0.000366     -0.000569      0.001244
      3.17506      4.18869      1.73033         0.000912     -0.004617     -0.003906
      0.56740      3.64734      1.74792        -0.001557      0.002573      0.002073
      1.74132      3.44294      8.43374         0.001337     -0.000105     -0.000941
      3.06235      3.93885      6.19448        -0.002414     -0.000326      0.001251
      4.37873      3.46741      3.94509         0.001837      0.000670      0.000949
      0.35719      3.67362     10.65412        -0.000023     -0.002615      0.001463
      4.37711      6.55706      4.36910        -0.001631      0.000559     -0.003250
      3.77315      1.20366      0.71960         0.001758     -0.002019     -0.000535
      1.75464      1.28984      4.41539         0.001475      0.001974      0.001420
      1.75327      6.54114      8.06926        -0.001613     -0.000503      0.000277
     -0.86684      1.28323      8.08944         0.001573      0.001905     -0.002119
     -0.35876      6.62353     11.74295        -0.002518      0.000013     -0.001842
 -----------------------------------------------------------------------------------
    total drift:                                0.000578      0.000426      0.022358
```

Together, the points are:

| pressure (GPa) | volume (Å³/atom) | energy (meV/atom) | a, b, c (Å) | space group | Fr–Pd (Å) | Pd–Pd (Å) |
| --- | --- | --- | --- | --- | --- | --- |
| -0.306 | 38.285 | 3.28 | 5.2460, 10.2603, 11.5130 | P1 | 3.5056 | 2.6600 |
| 0.000 | 35.310 | 0.00 | 5.2411, 9.5010, 11.5004 | P1 | 3.4652 | 2.6600 |
| 0.295 | 34.046 | 1.07 | 5.2371, 9.1844, 11.4818 | P1 | 3.4478 | 2.6593 |
| 0.999 | 32.403 | 7.36 | 5.2296, 8.7921, 11.4305 | P1 | 3.4281 | 2.6562 |
| 1.491 | 31.529 | 14.05 | 5.2266, 8.5967, 11.3934 | P1 | 3.4045 | 2.6557 |
| 3.000 | 29.727 | 38.89 | 5.2161, 8.1831, 11.2973 | P1 | 3.3445 | 2.6529 |

By 1.49 GPa the crystal's lengths have changed by -3.71% on average, and its mean bond lengths by -1.75% for Fr–Pd and -0.16% for Pd–Pd. The columns of bonds follow the same pairs of atoms at every pressure, those that at rest are within 1.2 times an atom's nearest distance and under 1 Å longer than the sum of the covalent radii.

The Birch–Murnaghan equation of third order is P = (3K/2)(x⁷ − x⁵)[1 + (3/4)(K′ − 4)(x² − 1)], with x = (V₀/V)^(1/3). With V₀ held at 35.310 Å³/atom, a fit to 5 points gives K = 6.9 ± 0.2 GPa and K′ = 13.04 ± 0.60, where the error bars are the standard errors of the fit. It returns the pressures -0.305 0.000 0.315 0.983 1.497 GPa, and misses none by more than 0.019. The same equation fitted to the energies, with V₀ free, gives V₀ = 35.299 Å³/atom, K = 6.6 GPa and K′ = 14.44. A single crystal under pressure has the same stress everywhere, so K should equal Reuss's bound from the elastic tensor, which is 6.3 GPa.

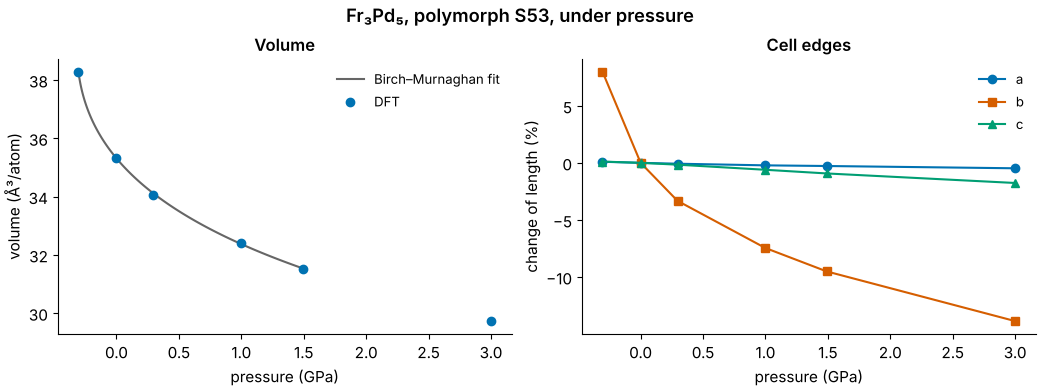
The volume of polymorph S53 against pressure (left), and the change in its cell's edges (right). That is the conventional P1 cell of these runs, whose a, b and c at rest are 5.24, 9.50 and 11.50 Å. At 3.00 GPa the volume is 15.8% smaller than at rest.

### As a strained film

The (0 0 1) planes are the lattice's most widely spaced, with the normal (0.00, 0.00, 1.00), and are the one orientation tried for a film. That plane is stretched or squeezed equally in all directions, as a substrate would hold it, with a positive misfit for a stretch, while the atoms, the thickness and the tilt of the cell's third axis relax. The cell is bulk crystal, with no surface or interface.

At a misfit of -3.0% the points were:

```
point 1
DAV:  16    -0.581431926753E+03   -0.61496E-06   -0.10326E-06 15315   0.867E-03
   1 F= -.58143193E+03 E0= -.58143193E+03  d E =0.000000E+00
  in kB      39.65873    19.62361    17.17523    -0.13113    -0.06926     1.33528
  largest force 434.4 meV/Å
point 2
DAV:  17    -0.581583277374E+03    0.25266E-06   -0.85594E-07 14760   0.124E-02
   1 F= -.58158328E+03 E0= -.58158328E+03  d E =0.000000E+00
  in kB      23.18851     4.82874     0.75701    -0.17882     0.16619    -0.30233
  largest force 144.3 meV/Å
point 3
DAV:  17    -0.581581152566E+03    0.53865E-06   -0.22797E-06 17145   0.172E-02
   1 F= -.58158115E+03 E0= -.58158115E+03  d E =0.000000E+00
  in kB      21.27865    -2.32878    -7.96302    -0.27696     0.10196     0.80485
  largest force 173.8 meV/Å
point 4
DAV:  16    -0.581602307911E+03    0.28023E-06   -0.42395E-06 17625   0.283E-02
   1 F= -.58160231E+03 E0= -.58160231E+03  d E =0.000000E+00
  in kB      21.58671     1.16878    -2.90500    -0.17518     0.07743    -0.19342
  largest force 42.1 meV/Å
point 5
DAV:  13    -0.581605178468E+03   -0.72978E-07   -0.28493E-06 17970   0.190E-02
   1 F= -.58160518E+03 E0= -.58160518E+03  d E =0.000000E+00
  in kB      21.60408     0.42276    -3.38635    -0.23160     0.00747     0.07426
  largest force 16.0 meV/Å
point 6
DAV:  12    -0.581605336674E+03    0.17732E-07   -0.35600E-06 14865   0.272E-02
   1 F= -.58160534E+03 E0= -.58160534E+03  d E =0.000000E+00
  in kB      21.55420     0.38329    -3.39740    -0.22995    -0.01872    -0.10217
  largest force 10.8 meV/Å
point 7
DAV:  11    -0.581605399867E+03   -0.91219E-07   -0.28815E-06 17685   0.172E-02
   1 F= -.58160540E+03 E0= -.58160540E+03  d E =0.000000E+00
  in kB      21.48924     0.34296    -3.41398    -0.21241    -0.00308    -0.13367
  largest force 3.3 meV/Å
```

The last point's cell, positions and forces are:

```
  volume of cell :      538.27
      direct lattice vectors                 reciprocal lattice vectors
     5.083855935  0.008266285 -0.019430095     0.196799406  0.000055657  0.025748010
    -0.003235086  9.215988055  0.004805471    -0.000142662  0.108502429  0.008833708
    -1.503521915 -0.937748913 11.493874934     0.000332744 -0.000045270  0.087042694

 POSITION                                       TOTAL-FORCE (eV/Angst)
 -----------------------------------------------------------------------------------
      1.74919      4.45323      3.71536         0.000706     -0.001056      0.001733
      2.88747      3.79266     10.58994         0.000196      0.000980      0.003138
      0.45279      4.00479      6.00750         0.000125      0.001007      0.000955
     -0.85506      4.08258      8.33163        -0.000305     -0.000455      0.000325
      3.10352      4.54227      1.43030         0.001442      0.000013      0.000629
      0.56163      3.97876      1.39095         0.001276     -0.001166     -0.000839
      1.69031      3.32995      8.26495        -0.000450      0.000061      0.000513
      2.99179      3.77755      5.97915        -0.000359      0.000228     -0.000484
      4.29396      3.73125      3.64696        -0.000233      0.000522      0.000193
      0.34478      3.30121     10.55766        -0.000870     -0.001128      0.000462
      4.13260      6.79543      4.49341        -0.000674     -0.000478     -0.000568
      3.68737      1.60521      0.01343         0.000547      0.001156     -0.001756
      1.63628      1.29250      3.89402        -0.000065      0.001710     -0.000621
      1.73825      6.48256      8.27616        -0.000698     -0.001366     -0.000684
     -0.75570      0.98654      7.69194        -0.000565      0.001309     -0.001318
      1.10520      7.12516      0.65165        -0.000072     -0.001337     -0.001675
 -----------------------------------------------------------------------------------
    total drift:                               -0.000394     -0.000121      0.000223
```

At a misfit of -1.5% the points were:

```
point 1
DAV:  16    -0.581677731063E+03   -0.50487E-06   -0.14513E-06 14880   0.178E-02
   1 F= -.58167773E+03 E0= -.58167773E+03  d E =0.000000E+00
  in kB      16.26927     7.13694     6.21201    -0.04342    -0.03928     0.54711
  largest force 202.2 meV/Å
point 2
DAV:  14    -0.581714555580E+03   -0.34415E-08   -0.29651E-06 17445   0.224E-02
   1 F= -.58171456E+03 E0= -.58171456E+03  d E =0.000000E+00
  in kB      10.12806     0.14423    -1.85851    -0.05441     0.10454     0.15340
  largest force 58.9 meV/Å
point 3
DAV:  13    -0.581716564427E+03    0.70886E-06   -0.59747E-06 26235   0.186E-02
   1 F= -.58171656E+03 E0= -.58171656E+03  d E =0.000000E+00
  in kB       9.34325    -1.67635    -3.63110    -0.04089     0.01827    -0.05490
  largest force 24.7 meV/Å
point 4
DAV:  13    -0.581716693758E+03   -0.23245E-06   -0.11510E-06 14925   0.153E-02
   1 F= -.58171669E+03 E0= -.58171669E+03  d E =0.000000E+00
  in kB       8.91513    -1.93096    -3.50716    -0.05604     0.00252    -0.04665
  largest force 17.6 meV/Å
point 5
DAV:  12    -0.581716839548E+03   -0.91430E-07   -0.54787E-06 28455   0.225E-02
   1 F= -.58171684E+03 E0= -.58171684E+03  d E =0.000000E+00
  in kB       9.23668    -1.66583    -3.23475    -0.02837     0.00422    -0.09271
  largest force 14.1 meV/Å
point 6
DAV:  11    -0.581716905833E+03   -0.60785E-06   -0.45980E-06 22605   0.192E-02
   1 F= -.58171691E+03 E0= -.58171691E+03  d E =0.000000E+00
  in kB       9.32527    -1.62659    -3.25483    -0.03793    -0.02532    -0.07992
  largest force 6.7 meV/Å
```

The last point's cell, positions and forces are:

```
  volume of cell :      551.61
      direct lattice vectors                 reciprocal lattice vectors
     5.162483878  0.008407437 -0.015226074     0.193780999  0.000089236  0.025747356
    -0.003316902  9.358466743 -0.007471209    -0.000147365  0.106862277  0.009041623
    -1.517270151 -0.968568396 11.422709179     0.000258207  0.000070014  0.087585140

 POSITION                                       TOTAL-FORCE (eV/Angst)
 -----------------------------------------------------------------------------------
      1.78389      4.48933      3.67847        -0.000582      0.003187      0.002164
      2.95408      3.77847     10.50988         0.002442      0.006201     -0.000719
      0.46746      4.02049      5.95394         0.000046     -0.001030     -0.000574
     -0.85471      4.12054      8.26603         0.000533      0.001070      0.000017
      3.15716      4.59247      1.40665        -0.003359     -0.001978     -0.000219
      0.57596      4.07191      1.36773        -0.001285     -0.002447      0.001451
      1.72816      3.39434      8.19899         0.003609     -0.000885     -0.000705
      3.04755      3.87331      5.93352        -0.001558     -0.000293      0.000094
      4.36670      3.80109      3.61213         0.001503      0.001938      0.000210
      0.37255      3.37794     10.48228         0.000406     -0.005288      0.000601
      4.21617      6.85546      4.44377         0.000229      0.001910     -0.000533
      3.70258      1.65784      0.06097         0.001014     -0.002293      0.000282
      1.65977      1.33904      3.92174         0.000169     -0.001230     -0.000183
      1.77583      6.53339      8.20389        -0.001977      0.001514     -0.001175
     -0.78006      1.03098      7.69168        -0.001751     -0.002005     -0.000569
      1.10625      7.20270      0.61628         0.000561      0.001630     -0.000144
 -----------------------------------------------------------------------------------
    total drift:                                0.002073     -0.000008      0.000359
```

At a misfit of +1.5% the points were:

```
point 1
DAV:  15    -0.581687873370E+03    0.27740E-06   -0.14383E-06 14940   0.131E-02
   1 F= -.58168787E+03 E0= -.58168787E+03  d E =0.000000E+00
  in kB     -18.97547   -11.68377   -11.26418     0.10580     0.06336    -0.46719
  largest force 175.8 meV/Å
point 2
DAV:  14    -0.581718955811E+03   -0.65730E-06   -0.17220E-06 14940   0.185E-02
   1 F= -.58171896E+03 E0= -.58171896E+03  d E =0.000000E+00
  in kB     -14.51459    -5.85656    -3.65320     0.07546    -0.10738    -0.06059
  largest force 48.6 meV/Å
point 3
DAV:  16    -0.581714548925E+03   -0.55130E-07   -0.14614E-06 14760   0.173E-02
   1 F= -.58171455E+03 E0= -.58171455E+03  d E =0.000000E+00
  in kB     -13.76375    -3.63332    -1.70918     0.13682    -0.05146     0.04509
  largest force 93.5 meV/Å
point 4
DAV:  16    -0.581721251911E+03    0.43811E-06   -0.17372E-06 17265   0.150E-02
   1 F= -.58172125E+03 E0= -.58172125E+03  d E =0.000000E+00
  in kB     -13.98831    -4.20986    -2.92940     0.08622    -0.00269    -0.06303
  largest force 7.8 meV/Å
point 5
DAV:  11    -0.581721354830E+03   -0.22652E-06   -0.28728E-06 20010   0.170E-02
   1 F= -.58172135E+03 E0= -.58172135E+03  d E =0.000000E+00
  in kB     -14.11225    -4.35159    -3.10702     0.06867    -0.00221    -0.01282
  largest force 4.7 meV/Å
```

The last point's cell, positions and forces are:

```
  volume of cell :      578.24
      direct lattice vectors                 reciprocal lattice vectors
     5.319727156  0.008675232 -0.011716960     0.188036396  0.000209229  0.025957050
    -0.003532323  9.643364533 -0.052142408    -0.000147916  0.103750426  0.009660030
    -1.556054883 -1.052551081 11.280757126     0.000194624  0.000479777  0.088718144

 POSITION                                       TOTAL-FORCE (eV/Angst)
 -----------------------------------------------------------------------------------
      1.84163      4.57514      3.62135        -0.001959      0.000534     -0.000195
      3.05431      3.79732     10.36098        -0.000638      0.001388      0.001162
      0.48233      4.08384      5.86055        -0.000254     -0.004400     -0.001586
     -0.87505      4.18393      8.14713         0.001820     -0.000931      0.001094
      3.24930      4.70570      1.37257        -0.000026      0.000928      0.000460
      0.58988      4.24835      1.33575        -0.000888      0.000299     -0.000884
      1.78512      3.48029      8.07682         0.002234      0.000124      0.000855
      3.14459      3.98371      5.84560        -0.000505      0.004463     -0.000756
      4.50118      3.91505      3.55048        -0.001826     -0.000731     -0.001234
      0.39596      3.46395     10.33816         0.000506     -0.000924      0.000770
      4.36435      6.96242      4.32217         0.000923      0.000069      0.000950
      3.80679      1.78199      0.08155        -0.000873      0.000375     -0.000433
      1.69572      1.43173      3.88531         0.000863     -0.000357      0.000468
      1.84877      6.61295      8.03730         0.000387     -0.000559      0.000194
     -0.81156      1.10159      7.61308        -0.000291     -0.000153     -0.000512
      1.15192      7.36078      0.53625         0.000528     -0.000125     -0.000353
 -----------------------------------------------------------------------------------
    total drift:                               -0.001941      0.006311      0.006416
```

At a misfit of +3.0% the points were:

```
point 1
DAV:  13    -0.581500920208E+03   -0.34873E-06   -0.21032E-06 15750   0.219E-02
   1 F= -.58150092E+03 E0= -.58150092E+03  d E =0.000000E+00
  in kB     -31.96839   -18.72128   -18.17311     0.15228     0.15020    -0.60674
  largest force 325.6 meV/Å
point 2
DAV:  16    -0.581620731724E+03   -0.51972E-07   -0.11891E-06 14760   0.156E-02
   1 F= -.58162073E+03 E0= -.58162073E+03  d E =0.000000E+00
  in kB     -23.99166    -7.50121    -2.99860     0.12041    -0.16907     0.03264
  largest force 74.1 meV/Å
point 3
DAV:  16    -0.581609136782E+03    0.65693E-06   -0.30136E-06 17715   0.270E-02
   1 F= -.58160914E+03 E0= -.58160914E+03  d E =0.000000E+00
  in kB     -23.19660    -4.17441    -0.71939     0.35414    -0.02861    -0.25133
  largest force 184.8 meV/Å
point 4
DAV:  16    -0.581627854268E+03    0.61742E-06   -0.21339E-06 14940   0.241E-02
   1 F= -.58162785E+03 E0= -.58162785E+03  d E =0.000000E+00
  in kB     -23.46751    -4.83386    -2.90199     0.13187     0.05445    -0.11301
  largest force 17.9 meV/Å
point 5
DAV:  12    -0.581628294381E+03   -0.30822E-06   -0.28844E-06 18345   0.182E-02
   1 F= -.58162829E+03 E0= -.58162829E+03  d E =0.000000E+00
  in kB     -23.59277    -5.09467    -3.00889     0.08089     0.03176     0.04844
  largest force 10.4 meV/Å
point 6
DAV:  11    -0.581628352224E+03   -0.22450E-06   -0.26904E-06 17265   0.151E-02
   1 F= -.58162835E+03 E0= -.58162835E+03  d E =0.000000E+00
  in kB     -23.60101    -5.11604    -3.07011     0.06477     0.00977     0.00287
  largest force 7.0 meV/Å
```

The last point's cell, positions and forces are:

```
  volume of cell :      591.35
      direct lattice vectors                 reciprocal lattice vectors
     5.398350877  0.008811525 -0.009153450     0.185285364  0.000347091  0.026051889
    -0.003715894  9.785726143 -0.103947658    -0.000149565  0.102298692  0.010269984
    -1.573881192 -1.127569140 11.208727251     0.000149924  0.000948983  0.089332712

 POSITION                                       TOTAL-FORCE (eV/Angst)
 -----------------------------------------------------------------------------------
      1.86819      4.61601      3.57889         0.001300      0.001220     -0.000412
      3.10451      3.78340     10.27350        -0.000494      0.001829     -0.000821
      0.48839      4.10351      5.79988         0.004574      0.001622      0.002312
     -0.88534      4.20041      8.07437         0.001304      0.002855      0.000067
      3.29437      4.75609      1.34338        -0.000840     -0.002469     -0.002824
      0.59572      4.31826      1.30372         0.000955     -0.002951      0.000645
      1.81423      3.49586      7.99980         0.001508     -0.000385      0.000862
      3.19205      4.02256      5.78653         0.004570     -0.005308      0.000814
      4.56668      3.95444      3.50429         0.002265      0.005046     -0.000817
      0.40788      3.47217     10.24881        -0.001971     -0.003044     -0.001258
      4.44029      6.99904      4.26781        -0.002375     -0.000173      0.000745
      3.85886      1.84438      0.05304        -0.002384      0.000609      0.000538
      1.72203      1.47194      3.83556        -0.002228      0.001138     -0.000601
      1.88740      6.62751      7.96051        -0.002190     -0.000864      0.001121
     -0.82184      1.12203      7.54092        -0.002532      0.001982     -0.000790
      1.17584      7.43081      0.50681        -0.001463     -0.001109      0.000420
 -----------------------------------------------------------------------------------
    total drift:                                0.015980     -0.001905      0.004323
```

The stress that the unstrained cell keeps does work on any strain, which would favour one sign. So the strain energy is the energy less V₀ σ₀:ε, where ε is the whole strain of the relaxed cell. Together, the points are:

| misfit (%) | energy (meV/atom) | strain energy (meV/atom) | from the elastic tensor (meV/atom) | mean tension in the plane (GPa) | strain along the normal (%) | space group |
| --- | --- | --- | --- | --- | --- | --- |
| -3.0 | 9.34 | 9.09 | 8.60 | -1.432 | 1.26 | P1 |
| -1.5 | 2.37 | 2.24 | 2.15 | -0.716 | 0.63 | P1 |
| 0.0 | 0.00 | 0.00 | 0.00 | 0.000 | 0.00 | P1 |
| 1.5 | 2.09 | 2.22 | 2.15 | 0.608 | -0.65 | P1 |
| 3.0 | 7.91 | 8.15 | 8.60 | 1.128 | -1.34 | P1 |

The elastic tensor gives this plane a biaxial modulus M of 43.4 GPa, an energy of M e² per volume, and a strain along the normal of -0.47 e. The strain energies depart from that as the response stops being linear.

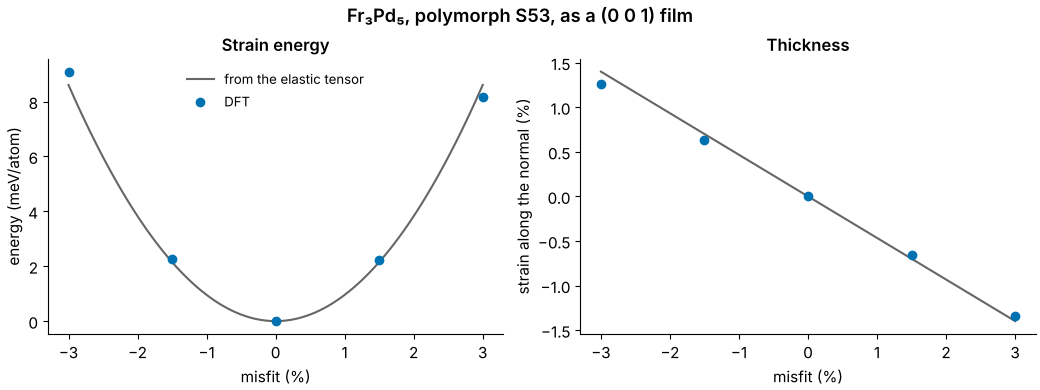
The strain energy of polymorph S53 when its (0 0 1) plane is stretched or squeezed equally in all directions (left), and its strain along the normal (right). The grey lines are what the elastic tensor predicts.

Between 1.49 and 3.00 GPa an atom of Fr moves by 0.69 Å, so the structure has rearranged, and any fits, slopes and changes of lengths use only the points before that.

### How far to trust it

The error bars are those of the fits, and leave out the functional's error and the effect of temperature. These runs follow this polymorph alone, in its own cell and symmetry, so they would miss most transitions.

Once turned or reflected, the rearranged cell is fairly close to the one before it, so it may be only a twin and no new structure.

## Ideal strength of Fr3Pd5, polymorph S53

The ideal strength is the highest stress that a perfect crystal bears before it gives way. A real one fails at its flaws far sooner, but the ideal strength sets the limit, and shows which bonds go first and whether shear or tension is the easier way to fail.

The values are for this polymorph's structure S27.

The settings and the unstrained structure are those of the elastic constants: VASP with plane waves up to 600 eV and r²SCAN+rVV10, in a cell of 16 atoms with a 8×5×4 k-mesh. In this calculation the cell at rest has no gap, so every cell's levels are filled by linear tetrahedra, whether or not its distortion opens one. There is no spin polarisation or spin–orbit coupling. A load is applied in steps, each to the last one's relaxed cell. One strain is imposed, and the other five and the atoms relax until those stresses match the unstrained cell's, to forces under 10 meV/Å, or 20 after eight points. A relaxation starts from a guess in the open learned potential PET-MAD, where that stays near the start. That guess could break a bond too soon, so where the stress falls by over 3% straight after its highest, the step is done again without it. A load ends once its stress has fallen by about 2% from its highest, or after twelve steps, or at a step that doesn't settle. So only the first peak is found, which may be a slip or a change of structure rather than a fracture. The first pull is across the most widely spaced planes. The shear slides the most widely spaced planes along their shortest repeat, in one sense only. The cell keeps whatever symmetry the load leaves it, so a weaker way of failing that breaks that symmetry, or needs a larger cell, would be missed. The numbers of k-points and of points in the Fourier grids stay as they were, so along a stretch the k-mesh gets finer and the grids coarser.

For each point the listings have VASP's last cycle, its energy in eV and its stress, and then the largest force. The stress is in kbar, in the order xx, yy, zz, xy, yz, zx, and is positive in compression. In the tables it is multiplied by −0.1 and resolved on the load. It is the true stress, and the strain is the engineering one. Normal stresses first have the finite basis's offset taken off, which is 0.348 GPa, with tension positive, times the unstrained volume over the cell's own. The unstrained cell keeps a stress of -0.024 -0.027 -0.029 -0.001 0.005 -0.004 GPa, with tension positive and in the order xx, yy, zz, yz, xz, xy. Indices are the conventional cell's, and Cartesian directions refer to the frame that has x along a and y along b. The unstrained cell's last point was:

```
DAV:  14    -0.581754835762E+03   -0.32160E-08   -0.14651E-08 12720   0.941E-04
   1 F= -.58175484E+03 E0= -.58175484E+03  d E =0.000000E+00
  in kB      -3.24077    -3.21835    -3.19034     0.03607     0.00540    -0.04831
```

### The pull across (0 0 1)

In Cartesian axes the pull is along (0.00, 0.00, 1.00). Each step adds a strain of 3% to the last cell.

Step 1:

```
point 1
DAV:  15    -0.581608260982E+03    0.31301E-06   -0.20716E-06 14835   0.201E-02
   1 F= -.58160826E+03 E0= -.58160826E+03  d E =0.000000E+00
  in kB     -14.05662    -7.56757   -29.95484    -0.06974     1.77819     0.53671
  largest force 139.2 meV/Å
point 2
DAV:  15    -0.581654667745E+03   -0.73404E-06   -0.20199E-06 17670   0.152E-02
   1 F= -.58165467E+03 E0= -.58165467E+03  d E =0.000000E+00
  in kB      -2.92067    -3.10044   -23.35625    -0.46589     0.96461    -0.61685
  largest force 36.5 meV/Å
point 3
DAV:  16    -0.581669223316E+03   -0.33260E-06   -0.28767E-06 17610   0.165E-02
   1 F= -.58166922E+03 E0= -.58166922E+03  d E =0.000000E+00
  in kB      -2.08519    -2.63451   -21.11892     0.03897     0.61278     0.51488
  largest force 35.3 meV/Å
point 4
DAV:  16    -0.581680517155E+03   -0.22165E-06   -0.17144E-06 14850   0.124E-02
   1 F= -.58168052E+03 E0= -.58168052E+03  d E =0.000000E+00
  in kB      -2.91318    -2.30429   -19.25778    -0.02492     0.18134     0.08055
  largest force 43.7 meV/Å
point 5
DAV:  16    -0.581688259455E+03   -0.51370E-06   -0.18399E-06 16725   0.161E-02
   1 F= -.58168826E+03 E0= -.58168826E+03  d E =0.000000E+00
  in kB      -3.18914    -2.60045   -17.71740     0.02726    -0.25394    -0.02742
  largest force 29.2 meV/Å
point 6
DAV:  16    -0.581693967658E+03   -0.52579E-06   -0.20905E-06 16875   0.171E-02
   1 F= -.58169397E+03 E0= -.58169397E+03  d E =0.000000E+00
  in kB      -3.32882    -2.90240   -16.23434    -0.11147    -0.45190    -0.09767
  largest force 43.5 meV/Å
point 7
DAV:  17    -0.581700817628E+03   -0.33982E-06   -0.14471E-06 17610   0.810E-03
   1 F= -.58170082E+03 E0= -.58170082E+03  d E =0.000000E+00
  in kB      -3.19737    -3.09528   -14.94032     0.05358    -0.59608    -0.28588
  largest force 32.7 meV/Å
point 8
DAV:  16    -0.581708329214E+03   -0.20185E-06   -0.12091E-06 16470   0.105E-02
   1 F= -.58170833E+03 E0= -.58170833E+03  d E =0.000000E+00
  in kB      -3.13939    -3.23754   -13.96041     0.15718    -0.74716    -0.38816
  largest force 47.4 meV/Å
point 9
DAV:  15    -0.581713942811E+03   -0.24698E-06   -0.15762E-06 15555   0.161E-02
   1 F= -.58171394E+03 E0= -.58171394E+03  d E =0.000000E+00
  in kB      -3.18312    -3.78227   -13.39664     0.15487    -0.88613    -0.26367
  largest force 59.7 meV/Å
point 10
DAV:  15    -0.581715588414E+03   -0.29438E-06   -0.34040E-06 14760   0.198E-02
   1 F= -.58171559E+03 E0= -.58171559E+03  d E =0.000000E+00
  in kB      -3.14707    -4.17177   -13.63420     0.09315    -0.89798    -0.18934
  largest force 43.2 meV/Å
point 11
DAV:  15    -0.581718057793E+03   -0.58545E-06   -0.29814E-06 18555   0.160E-02
   1 F= -.58171806E+03 E0= -.58171806E+03  d E =0.000000E+00
  in kB      -3.17484    -4.67344   -14.52590    -0.07216    -0.66942    -0.13401
  largest force 40.9 meV/Å
point 12
DAV:  13    -0.581719428939E+03   -0.83848E-07   -0.32128E-06 17865   0.240E-02
   1 F= -.58171943E+03 E0= -.58171943E+03  d E =0.000000E+00
  in kB      -3.14634    -2.93097   -14.43849    -0.13279    -0.79298     0.10475
  largest force 47.4 meV/Å
point 13
DAV:  12    -0.581719913475E+03    0.46626E-06   -0.69999E-06 24705   0.336E-02
   1 F= -.58171991E+03 E0= -.58171991E+03  d E =0.000000E+00
  in kB      -3.17069    -3.28161   -14.50167    -0.05592    -0.73711    -0.11259
  largest force 21.5 meV/Å
point 14
DAV:  12    -0.581720238743E+03    0.12938E-06   -0.16816E-06 14760   0.195E-02
   1 F= -.58172024E+03 E0= -.58172024E+03  d E =0.000000E+00
  in kB      -3.21030    -3.44968   -14.57402     0.02637    -0.68505    -0.14623
  largest force 15.1 meV/Å
```

The last point's cell, positions and forces are:

```
  volume of cell :      571.26
      direct lattice vectors                 reciprocal lattice vectors
     5.212050806 -0.035128533 -0.005241873     0.191879515 -0.001286621  0.024987203
    -0.079720851  9.517620549  1.102258974     0.000707399  0.105479210 -0.003497092
    -1.503067838  0.393426642 11.562483447     0.000019552 -0.010055984  0.086831318

 POSITION                                       TOTAL-FORCE (eV/Angst)
 -----------------------------------------------------------------------------------
      1.79255      4.99548      4.18210         0.001197     -0.001285      0.010222
      2.99373      5.00368     11.12840        -0.000432      0.001474     -0.007323
      0.46910      4.81927      6.52253        -0.003426     -0.003275      0.000116
     -0.86601      5.14066      8.82659         0.001111     -0.003745     -0.001178
      3.16950      4.74842      1.90066        -0.001355      0.006167     -0.008428
      0.56192      4.26796      1.92045        -0.000758      0.002071     -0.004280
      1.73952      4.44263      8.84504        -0.002256      0.003443      0.007025
      3.06804      4.66496      6.52438         0.003886     -0.003356      0.000848
      4.39974      4.36383      4.20619         0.000159     -0.004252      0.014447
      0.38142      4.69894     11.13778         0.004779      0.002697     -0.012364
      4.19316      7.46405      4.88285        -0.000409      0.000769      0.002069
      3.67237      1.68642      0.84592         0.000089      0.001427      0.000584
      1.66368      1.92190      4.76326        -0.001373     -0.001320     -0.000133
      1.75080      7.54743      8.69200         0.002546      0.001355      0.001257
     -0.79566      2.03146      8.55232        -0.003036      0.000789      0.000192
      0.99811      7.29029      0.97788        -0.000723     -0.002958     -0.003054
 -----------------------------------------------------------------------------------
    total drift:                                0.006437     -0.000375      0.001419
```

Step 2:

```
point 1
DAV:  16    -0.581461884205E+03    0.62866E-06   -0.22313E-06 16755   0.150E-02
   1 F= -.58146188E+03 E0= -.58146188E+03  d E =0.000000E+00
  in kB     -13.07265    -7.21514   -39.12958     0.12746    -1.22020     0.50620
  largest force 110.0 meV/Å
point 2
DAV:  15    -0.581494086704E+03    0.11276E-06   -0.75551E-06 26130   0.313E-02
   1 F= -.58149409E+03 E0= -.58149409E+03  d E =0.000000E+00
  in kB      -2.93176    -3.50087   -35.41987     0.30035    -0.39973    -0.01487
  largest force 42.1 meV/Å
point 3
DAV:  15    -0.581498072113E+03   -0.29290E-06   -0.66937E-06 22245   0.294E-02
   1 F= -.58149807E+03 E0= -.58149807E+03  d E =0.000000E+00
  in kB      -1.00902    -2.24023   -34.52791    -0.24359    -0.18613     0.34738
  largest force 65.8 meV/Å
point 4
DAV:  15    -0.581503186699E+03   -0.23545E-07   -0.28878E-06 14985   0.241E-02
   1 F= -.58150319E+03 E0= -.58150319E+03  d E =0.000000E+00
  in kB      -2.30777    -2.35524   -34.56513     0.09450     0.37916    -0.18109
  largest force 30.6 meV/Å
point 5
DAV:  14    -0.581504317310E+03    0.27808E-06   -0.18561E-06 15075   0.202E-02
   1 F= -.58150432E+03 E0= -.58150432E+03  d E =0.000000E+00
  in kB      -3.55527    -3.08472   -34.93946     0.15458     0.56249    -0.06192
  largest force 34.1 meV/Å
point 6
DAV:  14    -0.581504925361E+03   -0.23450E-06   -0.86003E-07 14760   0.136E-02
   1 F= -.58150493E+03 E0= -.58150493E+03  d E =0.000000E+00
  in kB      -3.46899    -3.37473   -34.99132     0.05648     0.66895    -0.10360
  largest force 15.4 meV/Å
point 7
DAV:  12    -0.581505126260E+03   -0.55823E-06   -0.19337E-06 16185   0.148E-02
   1 F= -.58150513E+03 E0= -.58150513E+03  d E =0.000000E+00
  in kB      -3.25390    -3.27398   -34.89774     0.05297     0.62859    -0.11400
  largest force 8.8 meV/Å
```

The last point's cell, positions and forces are:

```
  volume of cell :      575.41
      direct lattice vectors                 reciprocal lattice vectors
     5.168848846  0.015111407  0.002914917     0.193459313 -0.002094086  0.023910136
     0.012963540  9.350784986  0.714066776    -0.000313110  0.106841296  0.001336111
    -1.471542309 -0.153041145 11.892993050    -0.000028617 -0.006414341  0.083997042

 POSITION                                       TOTAL-FORCE (eV/Angst)
 -----------------------------------------------------------------------------------
      1.83263      4.68733      4.12011        -0.002506     -0.001332     -0.001236
      3.02285      4.48385     11.24584        -0.004061      0.002187      0.006113
      0.51549      4.45184      6.51425         0.003283      0.000540     -0.002916
     -0.80265      4.66362      8.89048        -0.001189     -0.001041     -0.001783
      3.19388      4.72297      1.76713         0.001005     -0.001711      0.002236
      0.61051      4.20461      1.76187         0.002416      0.000693      0.003900
      1.78137      4.02725      8.88121        -0.003092      0.001659     -0.003454
      3.10433      4.30133      6.51304        -0.000507     -0.001838     -0.002812
      4.41617      4.09738      4.11285        -0.001286      0.001510      0.003750
      0.44142      4.13084     11.24370         0.006214      0.003733      0.002213
      4.26753      7.15889      4.70292         0.000663     -0.000632     -0.001114
      3.63508      1.69770      0.83306        -0.002144      0.000672     -0.000449
      1.63137      1.62688      4.85482         0.000908      0.003157      0.002393
      1.84071      7.10824      8.60279        -0.000497     -0.001692     -0.002527
     -0.78867      1.58153      8.75224        -0.000383      0.001924     -0.000400
      1.08960      7.22385      0.66667         0.001175     -0.007829     -0.003913
 -----------------------------------------------------------------------------------
    total drift:                                0.002517      0.005373      0.000138
```

Step 3:

```
point 1
DAV:  16    -0.581050982781E+03    0.60172E-07   -0.11611E-06 14760   0.103E-02
   1 F= -.58105098E+03 E0= -.58105098E+03  d E =0.000000E+00
  in kB     -11.51343    -6.55648   -54.83298     0.00815     0.81659     0.60699
  largest force 76.2 meV/Å
point 2
DAV:  16    -0.581076779561E+03    0.69752E-06   -0.41066E-06 17580   0.272E-02
   1 F= -.58107678E+03 E0= -.58107678E+03  d E =0.000000E+00
  in kB      -3.13781    -3.24268   -52.12308    -0.23511    -0.20894    -0.27216
  largest force 49.2 meV/Å
point 3
DAV:  16    -0.581075813512E+03    0.15978E-07   -0.13186E-06 14835   0.145E-02
   1 F= -.58107581E+03 E0= -.58107581E+03  d E =0.000000E+00
  in kB      -0.82438    -2.04235   -51.58034     0.49138    -0.64112     0.05529
  largest force 105.3 meV/Å
point 4
DAV:  16    -0.581080066409E+03   -0.48238E-06   -0.10545E-06 14820   0.114E-02
   1 F= -.58108007E+03 E0= -.58108007E+03  d E =0.000000E+00
  in kB      -2.98421    -3.20667   -52.11195    -0.11212    -0.33987    -0.26872
  largest force 9.9 meV/Å
point 5
DAV:  15    -0.581081481573E+03   -0.18157E-06   -0.13425E-06 14790   0.138E-02
   1 F= -.58108148E+03 E0= -.58108148E+03  d E =0.000000E+00
  in kB      -3.15828    -2.93759   -52.03225     0.05355    -0.69673    -0.14452
  largest force 12.3 meV/Å
point 6
DAV:  14    -0.581081680408E+03   -0.61511E-06   -0.25708E-06 15705   0.214E-02
   1 F= -.58108168E+03 E0= -.58108168E+03  d E =0.000000E+00
  in kB      -3.05679    -3.03280   -51.94363    -0.02189    -0.99841    -0.31369
  largest force 9.6 meV/Å
point 7
DAV:  13    -0.581081934151E+03   -0.46923E-07   -0.99308E-07 14760   0.114E-02
   1 F= -.58108193E+03 E0= -.58108193E+03  d E =0.000000E+00
  in kB      -3.16487    -3.25827   -52.02336     0.03942    -0.89148    -0.25654
  largest force 4.8 meV/Å
point 8
DAV:  12    -0.581082027226E+03    0.72898E-07   -0.35507E-06 15870   0.248E-02
   1 F= -.58108203E+03 E0= -.58108203E+03  d E =0.000000E+00
  in kB      -3.05829    -3.12392   -51.97128     0.04800    -0.84109    -0.22658
  largest force 4.5 meV/Å
```

The last point's cell, positions and forces are:

```
  volume of cell :      580.77
      direct lattice vectors                 reciprocal lattice vectors
     5.126683720 -0.013115597  0.020846837     0.194961562 -0.001704963  0.022611291
    -0.035606964  9.269320881  1.005950431     0.000283953  0.108082559 -0.001830919
    -1.417510602  0.211037964 12.238129100    -0.000355444 -0.008881272  0.081823817

 POSITION                                       TOTAL-FORCE (eV/Angst)
 -----------------------------------------------------------------------------------
      1.81340      4.77624      4.36964        -0.003703     -0.002112      0.001371
      2.99971      4.77342     11.70757         0.000445      0.003676      0.001652
      0.51289      4.61582      6.84249         0.001810     -0.002130      0.000845
     -0.79772      4.87723      9.27264         0.000751     -0.001188     -0.002444
      3.15703      4.69258      1.96711         0.000194     -0.000525      0.000434
      0.59222      4.17409      1.96735         0.000349     -0.000398     -0.000032
      1.76364      4.23296      9.29237         0.001825     -0.001216     -0.000276
      3.07684      4.42211      6.85392        -0.002202      0.002992      0.001916
      4.37464      4.16800      4.39202        -0.001473      0.001663      0.001385
      0.43590      4.39831     11.70448        -0.000143     -0.002786     -0.000184
      4.21670      7.23011      4.99671        -0.000259     -0.000640      0.001357
      3.60346      1.66462      0.97341         0.002729      0.001491     -0.001230
      1.62950      1.74764      5.12418         0.001269      0.001113     -0.001076
      1.81632      7.29525      8.99132        -0.000180      0.000736     -0.001847
     -0.76557      1.80381      9.10443        -0.001953      0.000844      0.000145
      1.06171      7.14824      0.81994         0.000541     -0.001522     -0.002016
 -----------------------------------------------------------------------------------
    total drift:                                0.000535     -0.002401     -0.001544
```

Step 4:

```
point 1
DAV:  19    -0.580464991227E+03   -0.69458E-06   -0.24423E-06 16470   0.121E-02
   1 F= -.58046499E+03 E0= -.58046499E+03  d E =0.000000E+00
  in kB     -10.04315    -6.49696   -66.92296     0.09143    -0.86495     0.69408
  largest force 73.0 meV/Å
point 2
DAV:  16    -0.580481168465E+03    0.68951E-06   -0.36251E-06 21510   0.220E-02
   1 F= -.58048117E+03 E0= -.58048117E+03  d E =0.000000E+00
  in kB      -3.18456    -3.30025   -62.58116     0.10773    -0.11972    -0.47390
  largest force 100.8 meV/Å
point 3
DAV:  17    -0.580482624047E+03    0.30181E-07   -0.18714E-06 14790   0.204E-02
   1 F= -.58048262E+03 E0= -.58048262E+03  d E =0.000000E+00
  in kB       1.21169    -1.51049   -62.75728     0.25689     0.53944    -0.66586
  largest force 69.5 meV/Å
point 4
DAV:  17    -0.580491757681E+03   -0.22759E-06   -0.95150E-07 14760   0.124E-02
   1 F= -.58049176E+03 E0= -.58049176E+03  d E =0.000000E+00
  in kB      -2.87655    -2.98601   -63.98221     0.11983     0.08147    -0.13260
  largest force 52.8 meV/Å
point 5
DAV:  14    -0.580494140205E+03    0.57482E-06   -0.70596E-06 28020   0.267E-02
   1 F= -.58049414E+03 E0= -.58049414E+03  d E =0.000000E+00
  in kB      -4.55209    -3.77669   -63.51474     0.00106     0.04447    -0.58158
  largest force 26.2 meV/Å
point 6
DAV:  13    -0.580495767025E+03   -0.91197E-07   -0.47946E-06 16665   0.278E-02
   1 F= -.58049577E+03 E0= -.58049577E+03  d E =0.000000E+00
  in kB      -3.33051    -3.06109   -63.03256     0.15517     0.28652    -0.51125
  largest force 18.3 meV/Å
point 7
DAV:  14    -0.580497190612E+03   -0.80523E-07   -0.21501E-06 14760   0.193E-02
   1 F= -.58049719E+03 E0= -.58049719E+03  d E =0.000000E+00
  in kB      -2.23631    -2.68886   -62.72179     0.05091     0.46704    -0.49333
  largest force 16.0 meV/Å
point 8
DAV:  14    -0.580498497130E+03    0.47209E-06   -0.27666E-06 15345   0.222E-02
   1 F= -.58049850E+03 E0= -.58049850E+03  d E =0.000000E+00
  in kB      -2.71641    -2.97176   -62.60819     0.07245     0.54679    -0.53334
  largest force 14.6 meV/Å
point 9
DAV:  15    -0.580498357214E+03   -0.44572E-06   -0.76289E-06 26910   0.305E-02
   1 F= -.58049836E+03 E0= -.58049836E+03  d E =0.000000E+00
  in kB      -3.74286    -3.24984   -62.20160    -0.03122     0.67318    -0.49623
  largest force 25.4 meV/Å
point 10
DAV:  14    -0.580499534520E+03    0.38165E-06   -0.51781E-06 21285   0.245E-02
   1 F= -.58049953E+03 E0= -.58049953E+03  d E =0.000000E+00
  in kB      -3.48625    -3.27846   -62.56414     0.03445     0.63586    -0.61571
  largest force 9.6 meV/Å
point 11
DAV:  15    -0.580498968789E+03    0.47510E-06   -0.22552E-06 14775   0.187E-02
   1 F= -.58049897E+03 E0= -.58049897E+03  d E =0.000000E+00
  in kB      -2.94079    -3.02169   -62.90973     0.07566     0.55388    -0.58549
  largest force 10.2 meV/Å
```

The last point's cell, positions and forces are:

```
  volume of cell :      583.54
      direct lattice vectors                 reciprocal lattice vectors
     5.082275198  0.030083417  0.079766287     0.196471189 -0.002952464  0.019659577
     0.055108621  9.103140452  0.816367536    -0.000662844  0.109781851  0.000829183
    -1.260867913 -0.102669486 12.585270359    -0.001202251 -0.007102496  0.079279577

 POSITION                                       TOTAL-FORCE (eV/Angst)
 -----------------------------------------------------------------------------------
      1.88622      4.58884      4.46213         0.003662     -0.000873      0.000200
      3.08822      4.45084     12.00079        -0.001051      0.000680      0.002786
      0.61103      4.42955      6.98841        -0.001361      0.001204      0.001495
     -0.67345      4.60233      9.47235        -0.000057     -0.001899      0.003444
      3.20363      4.66478      2.02480         0.004504     -0.000137     -0.005655
      0.66499      4.10880      1.98065        -0.000219      0.005791      0.004982
      1.86464      3.97264      9.50912         0.001213     -0.006715     -0.002342
      3.16175      4.17448      7.01202        -0.002578      0.002114     -0.001492
      4.42494      3.98001      4.50356         0.000127     -0.007272     -0.003321
      0.55247      3.95286     11.95726        -0.001077     -0.000287     -0.003340
      4.36103      7.04590      4.84528        -0.000694      0.001576      0.000685
      3.61735      1.65744      1.08373         0.000452     -0.002585      0.001018
      1.64249      1.57037      5.33147        -0.002799     -0.003261      0.003303
      2.02926      7.01738      8.90238         0.001866      0.010063      0.000227
     -0.68579      1.52672      9.38443        -0.000804     -0.001123      0.001101
     -0.01798      6.92761     13.09463        -0.001184      0.002722     -0.003092
 -----------------------------------------------------------------------------------
    total drift:                                0.010850      0.000190     -0.028863
```

Step 5:

```
point 1
DAV:  20    -0.579779800685E+03   -0.14022E-06   -0.23651E-06 15930   0.132E-02
   1 F= -.57977980E+03 E0= -.57977980E+03  d E =0.000000E+00
  in kB      -8.71553    -6.29910   -74.15464     0.05223     0.69873     1.05558
  largest force 88.4 meV/Å
point 2
DAV:  18    -0.579836075854E+03   -0.25616E-06   -0.50858E-06 26460   0.170E-02
   1 F= -.57983608E+03 E0= -.57983608E+03  d E =0.000000E+00
  in kB      -2.57045    -3.99708   -65.68414    -0.08221    -0.00572     1.17123
  largest force 74.1 meV/Å
point 3
DAV:  19    -0.579875893951E+03    0.68957E-06   -0.32502E-06 17970   0.138E-02
   1 F= -.57987589E+03 E0= -.57987589E+03  d E =0.000000E+00
  in kB       1.24029    -1.93135   -58.29792    -0.12561    -0.46535    -0.07163
  largest force 120.5 meV/Å
point 4
DAV:  17    -0.579912572837E+03   -0.12802E-06   -0.44140E-06 20445   0.247E-02
   1 F= -.57991257E+03 E0= -.57991257E+03  d E =0.000000E+00
  in kB       0.94713    -1.24852   -52.22287     0.14239    -0.75287    -1.82529
  largest force 147.7 meV/Å
point 5
DAV:  17    -0.579939523361E+03   -0.55173E-06   -0.59028E-06 22905   0.297E-02
   1 F= -.57993952E+03 E0= -.57993952E+03  d E =0.000000E+00
  in kB      -4.86167    -2.58045   -53.59338    -0.29443    -1.14838    -1.86291
  largest force 180.7 meV/Å
point 6
DAV:  18    -0.579938613590E+03   -0.23766E-06   -0.14656E-06 14910   0.154E-02
   1 F= -.57993861E+03 E0= -.57993861E+03  d E =0.000000E+00
  in kB     -11.08106    -4.34888   -58.20062    -0.12094    -0.72678     0.60991
  largest force 282.6 meV/Å
point 7
DAV:  18    -0.579947733166E+03   -0.25895E-07   -0.20319E-06 16500   0.150E-02
   1 F= -.57994773E+03 E0= -.57994773E+03  d E =0.000000E+00
  in kB      -5.43266    -3.92121   -53.82919     1.58934     0.45959     0.94275
  largest force 437.9 meV/Å
point 8
DAV:  16    -0.580008492126E+03   -0.83557E-07   -0.34610E-06 19695   0.233E-02
   1 F= -.58000849E+03 E0= -.58000849E+03  d E =0.000000E+00
  in kB       0.86644    -2.84503   -52.32520    -1.00898    -0.85529    -2.13092
  largest force 307.0 meV/Å
point 9
DAV:  18    -0.580034940129E+03   -0.51097E-06   -0.60862E-06 27720   0.236E-02
   1 F= -.58003494E+03 E0= -.58003494E+03  d E =0.000000E+00
  in kB      -5.05814    -3.53359   -59.25280    -0.11536    -1.17250    -0.75475
  largest force 244.3 meV/Å
point 10
DAV:  19    -0.580105587784E+03   -0.89713E-07   -0.10078E-06 14760   0.134E-02
   1 F= -.58010559E+03 E0= -.58010559E+03  d E =0.000000E+00
  in kB      -5.59482    -2.74073   -57.91112    -0.00057    -1.14600    -2.12873
  largest force 252.9 meV/Å
point 11
DAV:  17    -0.580136206724E+03    0.13260E-06   -0.23254E-06 17025   0.199E-02
   1 F= -.58013621E+03 E0= -.58013621E+03  d E =0.000000E+00
  in kB      -5.12193    -4.21255   -57.26544     0.02643    -1.30876    -2.71036
  largest force 335.7 meV/Å
point 12
DAV:  18    -0.580171502050E+03    0.24156E-08   -0.17899E-06 15105   0.201E-02
   1 F= -.58017150E+03 E0= -.58017150E+03  d E =0.000000E+00
  in kB      -4.90714    -3.25421   -53.13293    -0.10643    -1.26246    -5.87854
  largest force 192.8 meV/Å
point 13
DAV:  17    -0.580164713619E+03   -0.51363E-06   -0.70522E-06 26970   0.268E-02
   1 F= -.58016471E+03 E0= -.58016471E+03  d E =0.000000E+00
  in kB      -0.45981    -2.69321   -55.36970    -0.09827    -1.12495    -0.99107
  largest force 364.2 meV/Å
point 14
DAV:  17    -0.580198427809E+03   -0.11162E-06   -0.19054E-06 15225   0.175E-02
   1 F= -.58019843E+03 E0= -.58019843E+03  d E =0.000000E+00
  in kB      -4.12442    -3.21068   -54.98894    -0.03562    -1.25748    -4.54354
  largest force 87.3 meV/Å
point 15
DAV:  16    -0.580208325045E+03    0.16160E-06   -0.21803E-06 14910   0.209E-02
   1 F= -.58020833E+03 E0= -.58020833E+03  d E =0.000000E+00
  in kB      -3.15613    -3.66939   -54.91100    -0.05543    -1.16380    -3.00074
  largest force 137.0 meV/Å
point 16
DAV:  15    -0.580216240631E+03   -0.37903E-06   -0.17033E-06 14790   0.184E-02
   1 F= -.58021624E+03 E0= -.58021624E+03  d E =0.000000E+00
  in kB      -2.80623    -3.22134   -53.80875     0.10711    -1.31770    -2.61076
  largest force 179.1 meV/Å
point 17
DAV:  16    -0.580234427795E+03   -0.16898E-06   -0.27769E-06 16530   0.249E-02
   1 F= -.58023443E+03 E0= -.58023443E+03  d E =0.000000E+00
  in kB      -4.14623    -3.21378   -52.34322     0.34027    -1.10966    -2.91142
  largest force 175.8 meV/Å
point 18
DAV:  16    -0.580263889637E+03   -0.15932E-06   -0.18151E-06 14760   0.196E-02
   1 F= -.58026389E+03 E0= -.58026389E+03  d E =0.000000E+00
  in kB      -5.99886    -3.49533   -49.90786     0.38378    -0.32375    -3.04985
  largest force 139.6 meV/Å
```

The last point's cell, positions and forces are:

```
  volume of cell :      561.91
      direct lattice vectors                 reciprocal lattice vectors
     5.021902297 -0.102192942  0.758134344     0.200313212  0.002214402 -0.007554178
    -0.067725133  8.792314587  0.781485309     0.002108198  0.113631740  0.001352261
     0.484026100 -0.161157626 12.787619560    -0.012004725 -0.007075621  0.078565859

 POSITION                                       TOTAL-FORCE (eV/Angst)
 -----------------------------------------------------------------------------------
      2.67519      4.31592      4.79365         0.029209     -0.062863     -0.084164
      3.68760      4.05434     12.65331         0.091502      0.044395      0.062143
      1.43626      4.34915      7.22189         0.072014     -0.032695      0.044073
      5.21641      4.35550     10.41591        -0.049975      0.023881      0.020043
      4.18553      4.50448      2.51675         0.005904     -0.051602      0.014657
      1.65066      4.02901      2.22606        -0.092458     -0.004709     -0.104528
      2.66690      3.75128     10.04889        -0.019189      0.035418      0.112512
      3.95567      3.76939      7.66061        -0.037434      0.016787     -0.007298
      5.14314      3.60619      5.21527         0.087550      0.010207     -0.043836
      1.16162      3.65451     12.32850        -0.035979     -0.009435     -0.001200
      0.27912      6.78752      4.55590         0.011181      0.018835     -0.012713
      3.68548      1.40653      1.95193         0.027920      0.014368      0.024473
      2.23999      1.37662      5.97172        -0.050411      0.011668     -0.003138
      3.17439      6.70491      9.04022         0.012920      0.022004     -0.016556
      5.08383      1.29011     10.41047        -0.036518     -0.041875      0.027082
      1.75838      6.71696     13.06021        -0.016237      0.005617     -0.031551
 -----------------------------------------------------------------------------------
    total drift:                               -0.000155      0.000916      0.000431
```

The table follows the longest of each kind of bond that the unstrained crystal has, which are the contacts within 1.2 times an atom's nearest distance and under 1 Å longer than the sum of the covalent radii. Together, the steps are:

| strain (%) | stress (GPa) | energy (meV/atom) | volume (Å³/atom) | space group | longest Fr–Pd (Å) | longest Pd–Pd (Å) |
| --- | --- | --- | --- | --- | --- | --- |
| 0.00 | -0.029 | 0.00 | 35.310 | P1 | 3.732 | 2.718 |
| 3.00 | 1.113 | 2.16 | 35.704 | P1 | 3.840 | 2.701 |
| 5.55 | 3.147 | 15.61 | 35.963 | P1 | 3.866 | 2.770 |
| 8.93 | 4.859 | 42.05 | 36.298 | P1 | 3.829 | 2.865 |
| 11.95 | 5.954 | 78.49 | 36.471 | P1 | 3.981 | 3.056 |
| 15.53 | 4.642 | 93.18 | 35.120 | P1 | 4.546 | 4.674 |

At step 5 the atoms were still moving when the relaxation stopped, with a force of 140 meV/Å, so that row is no relaxed state. In the relaxed steps the other five stresses stay within 0.073 GPa of the unstrained cell's. The first step's rise in stress over its strain is 38.1 GPa, where the elastic tensor, calculated separately, gives 40.6 for a very small one. The work of a step is the mean of stress times volume at its two ends, times its logarithmic strain, summed over the components. Up to step 4 that comes to 80.9 meV per atom, against a rise in energy of 78.5.

The stress was at its highest in the last relaxed step, and the next step did not settle, so that stress, 5.95 GPa at a strain of 12.0%, is only a lower bound on this path's strength.

### The pull along [0 −1 0]

In Cartesian axes the pull is along (0.00, 1.00, 0.00). Each step adds a strain of 3% to the last cell. Step 4, where the stress falls, started without a guess.

Step 1:

```
point 1
DAV:  15    -0.581689372266E+03   -0.25066E-06   -0.72079E-07 14760   0.105E-02
   1 F= -.58168937E+03 E0= -.58168937E+03  d E =0.000000E+00
  in kB      -8.02013   -14.90949    -7.55691     0.20152    -0.49364    -0.77450
  largest force 256.2 meV/Å
point 2
DAV:  13    -0.581742969633E+03   -0.64867E-06   -0.71264E-06 26430   0.332E-02
   1 F= -.58174297E+03 E0= -.58174297E+03  d E =0.000000E+00
  in kB      -3.42029    -6.91209    -3.52158    -0.00916    -0.28223    -0.20428
  largest force 74.3 meV/Å
point 3
DAV:  14    -0.581744292123E+03    0.14037E-06   -0.26592E-06 19020   0.230E-02
   1 F= -.58174429E+03 E0= -.58174429E+03  d E =0.000000E+00
  in kB      -3.18338    -4.10648    -2.62434     0.00496    -0.01663     0.08879
  largest force 62.1 meV/Å
point 4
DAV:  16    -0.581741349620E+03   -0.11013E-06   -0.18139E-06 19890   0.120E-02
   1 F= -.58174135E+03 E0= -.58174135E+03  d E =0.000000E+00
  in kB      -2.96912    -2.26557    -2.55243    -0.04138     0.27334    -0.10401
  largest force 67.8 meV/Å
point 5
DAV:  14    -0.581746365536E+03    0.44498E-06   -0.41309E-06 23700   0.278E-02
   1 F= -.58174637E+03 E0= -.58174637E+03  d E =0.000000E+00
  in kB      -3.10839    -4.62477    -3.10746    -0.00691    -0.02514    -0.00203
  largest force 16.1 meV/Å
point 6
DAV:  12    -0.581746860741E+03   -0.36212E-06   -0.20483E-06 17205   0.193E-02
   1 F= -.58174686E+03 E0= -.58174686E+03  d E =0.000000E+00
  in kB      -3.14103    -4.43996    -3.04453     0.00248    -0.02373    -0.04065
  largest force 4.2 meV/Å
point 7
DAV:  11    -0.581747034687E+03   -0.57888E-07   -0.38021E-06 17325   0.249E-02
   1 F= -.58174703E+03 E0= -.58174703E+03  d E =0.000000E+00
  in kB      -3.19062    -4.43814    -3.10770     0.01472    -0.02528    -0.05808
  largest force 4.2 meV/Å
point 8
DAV:  13    -0.581746842680E+03   -0.71758E-06   -0.39757E-06 22860   0.198E-02
   1 F= -.58174684E+03 E0= -.58174684E+03  d E =0.000000E+00
  in kB      -3.21423    -4.35457    -3.14384     0.09486     0.10494    -0.04504
  largest force 7.7 meV/Å
point 9
DAV:  12    -0.581747049423E+03   -0.33808E-06   -0.43563E-06 21225   0.236E-02
   1 F= -.58174705E+03 E0= -.58174705E+03  d E =0.000000E+00
  in kB      -3.18495    -4.51454    -3.12512     0.04470     0.00467    -0.04954
  largest force 3.2 meV/Å
```

The last point's cell, positions and forces are:

```
  volume of cell :      579.74
      direct lattice vectors                 reciprocal lattice vectors
     5.235987254  0.017085669 -0.012969170     0.191049712  0.000115796  0.025894798
     0.011794350  9.785652286 -0.130777276    -0.000308062  0.102330297  0.010438115
    -1.535501145 -1.160736875 11.333992905     0.000215058  0.001180871  0.088380230

 POSITION                                       TOTAL-FORCE (eV/Angst)
 -----------------------------------------------------------------------------------
      1.81812      4.60885      3.59987        -0.000395      0.000166      0.000448
      3.00904      3.78485     10.37261         0.000678     -0.000076      0.000174
      0.48070      4.10634      5.84947         0.000315      0.003022      0.000963
     -0.85568      4.17523      8.14984         0.000140     -0.001614     -0.001241
      3.20607      4.77672      1.34120        -0.000625     -0.000072      0.000606
      0.58913      4.29444      1.29906         0.000452     -0.000183      0.000476
      1.76344      3.47882      8.07221        -0.000756      0.000346     -0.001448
      3.10141      3.99406      5.83122        -0.000149     -0.002033      0.000263
      4.43651      3.95432      3.52254         0.000285      0.000878     -0.000018
      0.39309      3.42047     10.34485        -0.000437      0.000534     -0.000400
      4.30332      7.01019      4.31673         0.000227     -0.000574      0.001472
      3.74720      1.84212      0.03878         0.000049      0.000507     -0.000755
      1.67090      1.44686      3.86178         0.000260     -0.000215     -0.001044
      1.82594      6.62663      8.05018         0.000116      0.000132      0.000818
     -0.79687      1.08145      7.60560        -0.000842     -0.000424     -0.001421
      1.14424      7.43603      0.51460         0.000683     -0.000393      0.001108
 -----------------------------------------------------------------------------------
    total drift:                                0.001919      0.007236      0.001107
```

Step 2:

```
point 1
DAV:  17    -0.581669395761E+03   -0.23130E-06   -0.86503E-07 14850   0.761E-03
   1 F= -.58166940E+03 E0= -.58166940E+03  d E =0.000000E+00
  in kB      -7.69273   -15.51528    -7.42203     0.22562    -0.51568    -0.75844
  largest force 249.8 meV/Å
point 2
DAV:  14    -0.581725790763E+03   -0.57765E-06   -0.16680E-06 17115   0.121E-02
   1 F= -.58172579E+03 E0= -.58172579E+03  d E =0.000000E+00
  in kB      -3.44214    -5.94407    -2.65846    -0.03363    -0.19549    -0.28335
  largest force 26.9 meV/Å
point 3
DAV:  14    -0.581723561754E+03    0.47572E-06   -0.42447E-06 23130   0.245E-02
   1 F= -.58172356E+03 E0= -.58172356E+03  d E =0.000000E+00
  in kB      -3.03069    -4.81543    -2.76384     0.12245     0.01590     0.11334
  largest force 92.8 meV/Å
point 4
DAV:  16    -0.581727088993E+03    0.14809E-06   -0.17285E-06 17340   0.119E-02
   1 F= -.58172709E+03 E0= -.58172709E+03  d E =0.000000E+00
  in kB      -2.83375    -5.19419    -2.98788    -0.00914    -0.02128    -0.07941
  largest force 14.8 meV/Å
point 5
DAV:  12    -0.581727546813E+03   -0.32155E-06   -0.29480E-06 19440   0.199E-02
   1 F= -.58172755E+03 E0= -.58172755E+03  d E =0.000000E+00
  in kB      -3.02477    -5.09750    -3.05562     0.04519     0.00334     0.00530
  largest force 5.6 meV/Å
point 6
DAV:  11    -0.581727717575E+03   -0.70031E-07   -0.31880E-06 16200   0.238E-02
   1 F= -.58172772E+03 E0= -.58172772E+03  d E =0.000000E+00
  in kB      -3.15054    -5.15164    -2.99436     0.06001    -0.02323    -0.02529
  largest force 3.3 meV/Å
point 7
DAV:  13    -0.581727821105E+03    0.42637E-08   -0.15464E-06 14820   0.173E-02
   1 F= -.58172782E+03 E0= -.58172782E+03  d E =0.000000E+00
  in kB      -3.33128    -5.17580    -2.87078     0.06739    -0.00113    -0.09605
  largest force 9.7 meV/Å
point 8
DAV:   9    -0.581727913858E+03   -0.15301E-06   -0.60623E-06 16200   0.329E-02
   1 F= -.58172791E+03 E0= -.58172791E+03  d E =0.000000E+00
  in kB      -3.16005    -5.14941    -2.96321     0.07036     0.03215    -0.06235
  largest force 6.9 meV/Å
point 9
DAV:  12    -0.581727729198E+03    0.48582E-07   -0.94112E-07 14760   0.121E-02
   1 F= -.58172773E+03 E0= -.58172773E+03  d E =0.000000E+00
  in kB      -2.67887    -5.07264    -3.19400     0.00370     0.01335     0.04497
  largest force 13.3 meV/Å
```

The last point's cell, positions and forces are:

```
  volume of cell :      594.22
      direct lattice vectors                 reciprocal lattice vectors
     5.229686741  0.033105805 -0.012004855     0.191276118 -0.000084261  0.025938713
     0.041258817 10.080288338 -0.271503316    -0.000602780  0.099525757  0.011872622
    -1.534617675 -1.358736540 11.312096571     0.000188523  0.002388643  0.088713426

 POSITION                                       TOTAL-FORCE (eV/Angst)
 -----------------------------------------------------------------------------------
      1.82606      4.68908      3.53745         0.003853     -0.002099     -0.002876
      3.01420      3.75402     10.29480        -0.000929     -0.003263      0.003863
      0.49024      4.15083      5.77720        -0.000728      0.000585      0.002281
     -0.84401      4.17000      8.08017         0.000539      0.006269     -0.011755
      3.21098      4.89691      1.28067         0.000605      0.004560     -0.005914
      0.59917      4.41778      1.23249        -0.002189     -0.001583     -0.010862
      1.77300      3.49225      7.98831        -0.005226      0.000929      0.009375
      3.10949      4.04664      5.75709         0.000449     -0.006161      0.001499
      4.44257      4.04607      3.44818         0.000706     -0.003701      0.012342
      0.40317      3.37505     10.26019         0.002584     -0.005380     -0.002058
      4.31833      7.10277      4.25562        -0.003069      0.002285     -0.000581
      3.76981      1.97569     -0.05570        -0.000508     -0.000616     -0.000560
      1.68182      1.51233      3.75675         0.000262      0.001350      0.000723
      1.84216      6.65211      7.98020        -0.000297      0.001414      0.002469
     -0.78893      1.07838      7.49103         0.004205     -0.002083     -0.000152
      1.16987      7.58100      0.46039        -0.000257      0.007492      0.002205
 -----------------------------------------------------------------------------------
    total drift:                                0.004427     -0.001053     -0.008401
```

Step 3:

```
point 1
DAV:  14    -0.581643995672E+03    0.66819E-06   -0.10064E-06 14910   0.126E-02
   1 F= -.58164400E+03 E0= -.58164400E+03  d E =0.000000E+00
  in kB      -7.01052   -15.51230    -7.47133     0.21406    -0.61254    -0.68658
  largest force 240.4 meV/Å
point 2
DAV:  15    -0.581694424907E+03   -0.17161E-06   -0.10303E-06 16845   0.892E-03
   1 F= -.58169442E+03 E0= -.58169442E+03  d E =0.000000E+00
  in kB      -2.63140    -3.19387    -1.59771     0.03505     0.00622    -0.37287
  largest force 126.0 meV/Å
point 3
DAV:  13    -0.581700228939E+03    0.16089E-06   -0.30001E-06 19230   0.204E-02
   1 F= -.58170023E+03 E0= -.58170023E+03  d E =0.000000E+00
  in kB      -3.05920    -5.56961    -3.11211     0.09690    -0.00349     0.09995
  largest force 37.9 meV/Å
point 4
DAV:  15    -0.581700305705E+03   -0.23196E-06   -0.86252E-07 15180   0.970E-03
   1 F= -.58170031E+03 E0= -.58170031E+03  d E =0.000000E+00
  in kB      -2.81740    -6.14892    -3.35688    -0.04833    -0.08684    -0.07390
  largest force 26.8 meV/Å
point 5
DAV:  14    -0.581701293763E+03   -0.68462E-06   -0.13747E-06 16095   0.196E-02
   1 F= -.58170129E+03 E0= -.58170129E+03  d E =0.000000E+00
  in kB      -2.96573    -5.66825    -2.93554     0.05238    -0.07448    -0.02191
  largest force 26.4 meV/Å
point 6
DAV:  13    -0.581700791760E+03   -0.68423E-07   -0.10194E-06 14850   0.137E-02
   1 F= -.58170079E+03 E0= -.58170079E+03  d E =0.000000E+00
  in kB      -3.16386    -5.05657    -2.62148     0.15897     0.03249     0.01959
  largest force 30.7 meV/Å
point 7
DAV:  12    -0.581701909209E+03   -0.46925E-06   -0.50863E-06 23685   0.249E-02
   1 F= -.58170191E+03 E0= -.58170191E+03  d E =0.000000E+00
  in kB      -2.96214    -5.52987    -2.96085     0.05402    -0.03307    -0.04758
  largest force 10.9 meV/Å
point 8
DAV:  13    -0.581701800767E+03   -0.61367E-06   -0.79616E-07 14760   0.123E-02
   1 F= -.58170180E+03 E0= -.58170180E+03  d E =0.000000E+00
  in kB      -2.92805    -5.47977    -2.89070     0.05583    -0.02023    -0.00066
  largest force 22.0 meV/Å
point 9
DAV:  12    -0.581702168044E+03   -0.38053E-06   -0.43528E-06 27375   0.161E-02
   1 F= -.58170217E+03 E0= -.58170217E+03  d E =0.000000E+00
  in kB      -3.00674    -5.40302    -2.93553     0.05900    -0.02156    -0.01001
  largest force 5.1 meV/Å
```

The last point's cell, positions and forces are:

```
  volume of cell :      609.03
      direct lattice vectors                 reciprocal lattice vectors
     5.230889182  0.048956205 -0.009571157     0.191221837 -0.000241225  0.025956072
     0.070276634 10.385905728 -0.421215126    -0.000881832  0.096831598  0.013346811
    -1.532667689 -1.568297648 11.276791751     0.000129361  0.003616687  0.089198269

 POSITION                                       TOTAL-FORCE (eV/Angst)
 -----------------------------------------------------------------------------------
      1.83883      4.76135      3.46180         0.000223      0.001999      0.000280
      3.02702      3.71738     10.19783         0.001745      0.004682      0.000826
      0.50219      4.19079      5.69104         0.001079      0.004187     -0.001157
     -0.83211      4.16539      7.99069        -0.000334     -0.000097      0.001920
      3.22198      5.03048      1.21211        -0.000636      0.000976     -0.000329
      0.61035      4.54969      1.15467        -0.000124     -0.001257      0.002200
      1.78680      3.50257      7.88993         0.001238      0.000005     -0.000039
      3.12386      4.08881      5.66940        -0.000549     -0.004691     -0.001220
      4.45707      4.13504      3.36348         0.000010     -0.001466     -0.001241
      0.41664      3.33154     10.15589         0.002721     -0.003114     -0.000668
      4.33075      7.18887      4.18538        -0.000519      0.004260      0.002149
      2.25428      0.55305     11.13105        -0.000285     -0.003303     -0.002834
      1.69459      1.57551      3.65156         0.001091     -0.003572     -0.001412
      1.86364      6.67166      7.90379        -0.001630      0.001003      0.001248
     -0.75930      1.07267      7.37641        -0.002544     -0.001586     -0.002503
      1.19343      7.73806      0.40477        -0.001485      0.001976      0.002783
 -----------------------------------------------------------------------------------
    total drift:                               -0.004599      0.000469     -0.002734
```

Step 4:

```
point 1
DAV:  15    -0.581613669940E+03   -0.21051E-06   -0.15618E-06 16095   0.155E-02
   1 F= -.58161367E+03 E0= -.58161367E+03  d E =0.000000E+00
  in kB      -7.31620   -15.55560    -7.35312     0.28833    -0.71370    -0.68593
  largest force 235.7 meV/Å
point 2
DAV:  15    -0.581660545526E+03   -0.38260E-06   -0.12820E-06 15570   0.124E-02
   1 F= -.58166055E+03 E0= -.58166055E+03  d E =0.000000E+00
  in kB      -1.59578    -4.57470    -1.82126     0.25841    -0.12501    -0.54230
  largest force 133.0 meV/Å
point 3
DAV:  15    -0.581666570130E+03   -0.44455E-06   -0.10272E-06 14985   0.912E-03
   1 F= -.58166657E+03 E0= -.58166657E+03  d E =0.000000E+00
  in kB      -2.64975    -6.16485    -2.75774    -0.02053    -0.19187    -0.19992
  largest force 43.9 meV/Å
point 4
DAV:  13    -0.581667244933E+03   -0.48774E-06   -0.24265E-06 15420   0.233E-02
   1 F= -.58166724E+03 E0= -.58166724E+03  d E =0.000000E+00
  in kB      -3.02814    -6.48533    -2.81980     0.06218    -0.16663     0.10236
  largest force 38.7 meV/Å
point 5
DAV:  13    -0.581667336576E+03   -0.52370E-06   -0.53712E-06 24900   0.303E-02
   1 F= -.58166734E+03 E0= -.58166734E+03  d E =0.000000E+00
  in kB      -3.26169    -6.47430    -3.01177     0.12619    -0.20505     0.18603
  largest force 46.7 meV/Å
point 6
DAV:  14    -0.581668653865E+03    0.68905E-06   -0.51737E-06 27735   0.251E-02
   1 F= -.58166865E+03 E0= -.58166865E+03  d E =0.000000E+00
  in kB      -2.93817    -6.02747    -2.89877     0.08422    -0.11841    -0.04187
  largest force 9.6 meV/Å
point 7
DAV:  12    -0.581669440866E+03   -0.58467E-06   -0.34973E-06 17595   0.226E-02
   1 F= -.58166944E+03 E0= -.58166944E+03  d E =0.000000E+00
  in kB      -2.89745    -5.97197    -2.88437     0.07151    -0.12358    -0.04120
  largest force 8.6 meV/Å
point 8
DAV:  13    -0.581670399881E+03   -0.73472E-06   -0.94069E-07 14925   0.109E-02
   1 F= -.58167040E+03 E0= -.58167040E+03  d E =0.000000E+00
  in kB      -2.90144    -5.78805    -2.85964     0.06635    -0.11512    -0.03396
  largest force 13.1 meV/Å
point 9
DAV:  14    -0.581671900163E+03   -0.51670E-06   -0.10769E-06 15375   0.111E-02
   1 F= -.58167190E+03 E0= -.58167190E+03  d E =0.000000E+00
  in kB      -2.99554    -5.75551    -2.95641     0.05840    -0.10982    -0.04682
  largest force 18.8 meV/Å
point 10
DAV:  15    -0.581674010347E+03   -0.45064E-06   -0.95805E-07 15615   0.850E-03
   1 F= -.58167401E+03 E0= -.58167401E+03  d E =0.000000E+00
  in kB      -2.92202    -5.50510    -2.98885     0.06162    -0.04731    -0.03129
  largest force 14.3 meV/Å
point 11
DAV:  15    -0.581676384902E+03   -0.51039E-06   -0.10510E-06 16860   0.975E-03
   1 F= -.58167638E+03 E0= -.58167638E+03  d E =0.000000E+00
  in kB      -2.95206    -4.95211    -3.03568     0.06208     0.10323     0.00333
  largest force 10.6 meV/Å
point 12
DAV:  15    -0.581677049562E+03   -0.22989E-06   -0.10339E-06 17085   0.102E-02
   1 F= -.58167705E+03 E0= -.58167705E+03  d E =0.000000E+00
  in kB      -2.98350    -4.42031    -3.01078     0.11512     0.25506     0.04873
  largest force 13.2 meV/Å
```

The last point's cell, positions and forces are:

```
  volume of cell :      614.64
      direct lattice vectors                 reciprocal lattice vectors
     5.230009521  0.089350577 -0.004372414     0.191230818 -0.000278328  0.026101792
     0.148260387 10.716773584 -0.971932514    -0.001607819  0.095022563  0.018619524
    -1.527661462 -2.214312325 11.168568453    -0.000065053  0.008269126  0.091167552

 POSITION                                       TOTAL-FORCE (eV/Angst)
 -----------------------------------------------------------------------------------
      1.88519      4.72103      3.16960         0.003219     -0.002756      0.010006
      3.07705      3.30916      9.83725         0.005352     -0.003154     -0.005251
      0.54934      4.02594      5.36576        -0.000446      0.003714     -0.001358
     -0.78627      3.85754      7.65822        -0.001478     -0.001913     -0.003306
      3.26763      5.15804      0.94503         0.000778      0.000655      0.002620
      0.66033      4.64062      0.85674        -0.001715      0.005969     -0.006303
      1.83653      3.21522      7.52071         0.001524     -0.000519     -0.011144
      3.17365      3.92864      5.33639        -0.000767      0.000473     -0.001525
      4.50646      4.12910      3.03672        -0.001341     -0.006469      0.011398
      0.47139      2.91885      9.77517        -0.004470     -0.000375      0.000969
      4.35201      7.12959      4.02783        -0.001707      0.004835      0.001245
      2.26950      0.08924     10.67169         0.005219     -0.003067     -0.005577
      1.72280      1.51817      3.25390         0.004824     -0.010705      0.000881
      1.88915      6.37991      7.70301        -0.001714      0.006165      0.003673
     -0.71711      0.78613      6.94815         0.000403      0.002091     -0.000794
      1.20119      7.87523      0.27315        -0.007683      0.005055      0.004466
 -----------------------------------------------------------------------------------
    total drift:                                0.003230      0.002074     -0.001731
```

The table follows the longest of each kind of bond that the unstrained crystal has, which are the contacts within 1.2 times an atom's nearest distance and under 1 Å longer than the sum of the covalent radii. Together, the steps are:

| strain (%) | stress (GPa) | energy (meV/atom) | volume (Å³/atom) | space group | longest Fr–Pd (Å) | longest Pd–Pd (Å) |
| --- | --- | --- | --- | --- | --- | --- |
| 0.00 | -0.027 | 0.00 | 35.310 | P1 | 3.732 | 2.718 |
| 3.00 | 0.112 | 0.49 | 36.234 | P1 | 3.748 | 2.713 |
| 6.11 | 0.176 | 1.69 | 37.139 | P1 | 3.760 | 2.709 |
| 9.33 | 0.217 | 3.29 | 38.064 | P1 | 3.777 | 2.709 |
| 12.83 | 0.122 | 4.86 | 38.415 | P1 | 3.823 | 2.711 |

In the relaxed steps the other five stresses stay within 0.039 GPa of the unstrained cell's. The first step's rise in stress over its strain is 4.6 GPa, where the elastic tensor, calculated separately, gives 5.8 for a very small one. The work of a step is the mean of stress times volume at its two ends, times its logarithmic strain, summed over the components. Up to step 3 that comes to 2.7 meV per atom, against a rise in energy of 3.3.

The highest stress is 0.22 GPa, at step 3, so the peak lies at a strain between 6.1 and 12.8%. If the curve bends downwards, no step rises by more than the one before it, so the peak is at most 2 × 0.217 − 0.176 = 0.26 GPa. The strength is then 0.22 to 0.26 GPa. At step 4 the bond that has stretched most in proportion, which need not be the longest, is Fr–Pd, from 3.70 Å at rest to 3.82.

### The pull along [−1 0 0]

In Cartesian axes the pull is along (1.00, 0.00, 0.00). Each step adds a strain of 3% to the last cell. At step 4 the stress fell when the relaxation started from the guess, so that run is set aside, and from that step on the listings are of runs without one.

Step 1:

```
point 1
DAV:  15    -0.581615590753E+03   -0.12226E-06   -0.97619E-07 14760   0.816E-03
   1 F= -.58161559E+03 E0= -.58161559E+03  d E =0.000000E+00
  in kB     -28.57734    -7.91995   -14.71066     0.00519     0.67226     0.03411
  largest force 87.6 meV/Å
point 2
DAV:  15    -0.581646424340E+03   -0.16054E-06   -0.20906E-06 17340   0.160E-02
   1 F= -.58164642E+03 E0= -.58164642E+03  d E =0.000000E+00
  in kB     -23.25705    -3.66793    -3.11040    -0.00182     0.06274     0.08836
  largest force 28.4 meV/Å
point 3
DAV:  14    -0.581646576343E+03   -0.27995E-06   -0.39137E-06 22140   0.174E-02
   1 F= -.58164658E+03 E0= -.58164658E+03  d E =0.000000E+00
  in kB     -22.97423    -3.14800    -2.34568     0.00711    -0.02885    -0.07618
  largest force 35.9 meV/Å
point 4
DAV:  12    -0.581648280479E+03   -0.56420E-06   -0.52365E-06 28335   0.205E-02
   1 F= -.58164828E+03 E0= -.58164828E+03  d E =0.000000E+00
  in kB     -23.12243    -3.26731    -3.01671     0.01193     0.00798    -0.05293
  largest force 11.8 meV/Å
point 5
DAV:  12    -0.581648765536E+03    0.28325E-07   -0.18967E-06 14940   0.190E-02
   1 F= -.58164877E+03 E0= -.58164877E+03  d E =0.000000E+00
  in kB     -23.18923    -3.32262    -3.17043     0.01281     0.05160     0.01291
  largest force 9.6 meV/Å
point 6
DAV:  13    -0.581649287337E+03    0.15901E-06   -0.19215E-06 14865   0.198E-02
   1 F= -.58164929E+03 E0= -.58164929E+03  d E =0.000000E+00
  in kB     -23.22819    -3.32699    -3.32362    -0.02540     0.01754     0.10939
  largest force 9.3 meV/Å
point 7
DAV:  12    -0.581649373917E+03    0.45817E-07   -0.18890E-06 15540   0.183E-02
   1 F= -.58164937E+03 E0= -.58164937E+03  d E =0.000000E+00
  in kB     -23.11890    -3.21400    -3.17085    -0.01207     0.01750    -0.01427
  largest force 4.2 meV/Å
```

The last point's cell, positions and forces are:

```
  volume of cell :      565.72
      direct lattice vectors                 reciprocal lattice vectors
     5.398352443  0.010458891 -0.007504962     0.185277974 -0.000147731  0.025883995
     0.000331431  9.320963015  0.050826383    -0.000195914  0.107238571  0.008525364
    -1.571018169 -0.896459396 11.240252002     0.000124593 -0.000485012  0.088944709

 POSITION                                       TOTAL-FORCE (eV/Angst)
 -----------------------------------------------------------------------------------
      1.87811      4.47934      3.63909        -0.000443      0.001669      0.001418
      3.11970      3.76941     10.35765         0.001195     -0.001087     -0.002181
      0.50204      4.00554      5.87557         0.000282      0.002896      0.000645
     -0.87392      4.15804      8.14815        -0.000209     -0.000766      0.001503
      3.30876      4.56978      1.40258         0.000234     -0.000206     -0.000552
      0.60995      4.10019      1.36806         0.000042      0.000304      0.002597
      1.82698      3.42971      8.08787        -0.000515      0.001822      0.000112
      3.20211      3.93063      5.86550         0.000030     -0.002406     -0.000609
      4.57845      3.81704      3.58137         0.001425     -0.001877      0.000094
      0.42149      3.47673     10.33922         0.000934      0.001239     -0.003860
      4.42888      6.84821      4.37548        -0.000047      0.000257      0.000062
      3.83436      1.64841      0.15840        -0.001090      0.002247      0.000867
      1.73605      1.35894      3.96040        -0.000672     -0.001606     -0.000029
      1.87296      6.54202      8.07769        -0.000484      0.000857     -0.000649
     -0.81663      1.08345      7.67305        -0.000799     -0.001326     -0.000510
      1.13197      7.18608      0.59217         0.000117     -0.002016      0.001091
 -----------------------------------------------------------------------------------
    total drift:                               -0.006426      0.000535      0.002417
```

Step 2:

```
point 1
DAV:  14    -0.581331015191E+03    0.28157E-06   -0.13736E-06 14760   0.167E-02
   1 F= -.58133102E+03 E0= -.58133102E+03  d E =0.000000E+00
  in kB     -42.63886    -7.83529   -15.03486    -0.05087     0.68038     0.14738
  largest force 79.5 meV/Å
point 2
DAV:  17    -0.581366245974E+03   -0.68054E-06   -0.88801E-07 14745   0.954E-03
   1 F= -.58136625E+03 E0= -.58136625E+03  d E =0.000000E+00
  in kB     -36.60342    -3.33979    -2.39211    -0.04130     0.02402     0.34809
  largest force 24.7 meV/Å
point 3
DAV:  13    -0.581367361509E+03   -0.28293E-06   -0.19188E-06 16440   0.171E-02
   1 F= -.58136736E+03 E0= -.58136736E+03  d E =0.000000E+00
  in kB     -36.76092    -2.99014    -2.88085    -0.02007     0.01760    -0.04836
  largest force 23.9 meV/Å
point 4
DAV:  13    -0.581368006020E+03    0.70489E-07   -0.14621E-06 15090   0.165E-02
   1 F= -.58136801E+03 E0= -.58136801E+03  d E =0.000000E+00
  in kB     -36.94345    -3.05268    -3.39231     0.00807     0.05711    -0.25734
  largest force 16.7 meV/Å
point 5
DAV:  13    -0.581368327965E+03    0.60463E-07   -0.94038E-07 14760   0.108E-02
   1 F= -.58136833E+03 E0= -.58136833E+03  d E =0.000000E+00
  in kB     -36.86559    -3.18469    -3.34148    -0.02346     0.03710     0.06634
  largest force 7.0 meV/Å
point 6
DAV:  11    -0.581368380725E+03   -0.34406E-06   -0.52182E-06 16830   0.258E-02
   1 F= -.58136838E+03 E0= -.58136838E+03  d E =0.000000E+00
  in kB     -36.83407    -3.27318    -3.19853    -0.00661     0.03579     0.04027
  largest force 6.0 meV/Å
```

The last point's cell, positions and forces are:

```
  volume of cell :      562.62
      direct lattice vectors                 reciprocal lattice vectors
     5.560314923  0.006298830 -0.006212948     0.179875501 -0.000316705  0.026145386
    -0.006043954  9.103459717  0.151853743    -0.000116016  0.109724625  0.007412386
    -1.615368594 -0.751855193 11.104334771     0.000102228 -0.001500681  0.089968185

 POSITION                                       TOTAL-FORCE (eV/Angst)
 -----------------------------------------------------------------------------------
      1.93407      4.43968      3.63560        -0.001412      0.004621      0.003585
      3.22353      3.77813     10.26993         0.000725     -0.000861      0.000358
      0.51857      3.97268      5.84688         0.001982     -0.003280      0.000816
     -0.89551      4.18833      8.08690         0.000946     -0.000103      0.002407
      3.41188      4.48521      1.42652         0.000703     -0.000970     -0.004425
      0.63180      4.00395      1.39555         0.000483     -0.000852      0.000940
      1.88608      3.39903      8.03247         0.001674      0.000944      0.003461
      3.29873      3.90456      5.83894         0.002713      0.001060     -0.000010
      4.71522      3.74148      3.58443         0.000575     -0.001143      0.001024
      0.44314      3.52447     10.25603         0.002295      0.001263     -0.001493
      4.55672      6.77140      4.35918        -0.001556     -0.001134     -0.001730
      3.92407      1.56306      0.23585        -0.002609     -0.000018     -0.000312
      1.78179      1.33180      3.99647        -0.001653      0.000195     -0.000763
      1.92738      6.50507      8.01917        -0.000946     -0.002005     -0.001744
     -0.84562      1.11001      7.67212        -0.000985      0.003322     -0.000893
      1.14430      7.06632      0.61965        -0.002936     -0.001040     -0.001219
 -----------------------------------------------------------------------------------
    total drift:                                0.005142     -0.002829      0.024116
```

Step 3:

```
point 1
DAV:  15    -0.580932451458E+03    0.57827E-06   -0.18231E-06 14760   0.160E-02
   1 F= -.58093245E+03 E0= -.58093245E+03  d E =0.000000E+00
  in kB     -50.98640    -7.87982   -16.31494    -0.01839     0.65467     0.04684
  largest force 80.9 meV/Å
point 2
DAV:  15    -0.580978766244E+03    0.34088E-06   -0.54493E-06 23100   0.259E-02
   1 F= -.58097877E+03 E0= -.58097877E+03  d E =0.000000E+00
  in kB     -42.37687    -4.12134    -3.08949    -0.04423     0.16457     0.67247
  largest force 46.8 meV/Å
point 3
DAV:  15    -0.580980817830E+03   -0.44149E-06   -0.42681E-06 20040   0.205E-02
   1 F= -.58098082E+03 E0= -.58098082E+03  d E =0.000000E+00
  in kB     -42.06046    -2.95588    -2.51679    -0.12901     0.02121    -0.14291
  largest force 36.8 meV/Å
point 4
DAV:  13    -0.580983355238E+03   -0.43678E-07   -0.70668E-06 31170   0.275E-02
   1 F= -.58098336E+03 E0= -.58098336E+03  d E =0.000000E+00
  in kB     -42.49523    -2.98086    -3.06873     0.13650     0.14910    -0.21372
  largest force 37.2 meV/Å
point 5
DAV:  13    -0.580984244770E+03    0.12309E-06   -0.18523E-06 15675   0.204E-02
   1 F= -.58098424E+03 E0= -.58098424E+03  d E =0.000000E+00
  in kB     -42.63440    -3.52395    -3.34234     0.03185     0.21119    -0.18834
  largest force 23.1 meV/Å
point 6
DAV:  13    -0.580985151665E+03   -0.10928E-07   -0.24067E-06 17550   0.235E-02
   1 F= -.58098515E+03 E0= -.58098515E+03  d E =0.000000E+00
  in kB     -42.42271    -3.51717    -3.57569    -0.21135     0.17270     0.37564
  largest force 20.9 meV/Å
point 7
DAV:  12    -0.580985620003E+03    0.10841E-06   -0.40018E-06 16530   0.242E-02
   1 F= -.58098562E+03 E0= -.58098562E+03  d E =0.000000E+00
  in kB     -42.20643    -3.32215    -3.28708     0.10446     0.19666     0.15636
  largest force 12.0 meV/Å
point 8
DAV:  12    -0.580986100352E+03   -0.75366E-06   -0.46381E-06 21300   0.201E-02
   1 F= -.58098610E+03 E0= -.58098610E+03  d E =0.000000E+00
  in kB     -42.10830    -3.21300    -3.07140    -0.00069     0.09618    -0.15157
  largest force 13.8 meV/Å
point 9
DAV:  12    -0.580986738495E+03   -0.15715E-06   -0.45348E-06 19320   0.266E-02
   1 F= -.58098674E+03 E0= -.58098674E+03  d E =0.000000E+00
  in kB     -42.09449    -3.26298    -3.15960    -0.06970     0.12368    -0.12678
  largest force 8.7 meV/Å
```

The last point's cell, positions and forces are:

```
  volume of cell :      552.74
      direct lattice vectors                 reciprocal lattice vectors
     5.727121244  0.010322417 -0.005317027     0.174633480 -0.000558866  0.026582971
     0.000548709  8.836088582  0.182160533    -0.000197098  0.113025343  0.007126483
    -1.662941601 -0.690795765 10.909962652     0.000088399 -0.001887424  0.091553309

 POSITION                                       TOTAL-FORCE (eV/Angst)
 -----------------------------------------------------------------------------------
      1.99564      4.35457      3.56213         0.003101     -0.000564     -0.001909
      3.34643      3.69227     10.07889         0.000928      0.001400      0.000718
      0.55178      3.87057      5.74394        -0.000001      0.001887      0.003347
     -0.90559      4.17447      7.93851         0.002064      0.001193     -0.000044
      3.54906      4.40330      1.40434        -0.002131     -0.001375     -0.002408
      0.67852      3.83589      1.35674        -0.000992     -0.000839      0.003767
      1.96617      3.27121      7.88294        -0.000443     -0.001546     -0.001289
      3.41320      3.81693      5.73018        -0.001879      0.000587      0.000972
      4.87820      3.60051      3.51656        -0.001817     -0.004823      0.005431
      0.48804      3.49805     10.07050        -0.000289     -0.000630     -0.004060
      4.67627      6.63515      4.32856         0.002913     -0.001747     -0.004940
      3.97083      1.46514      0.27688        -0.002703      0.001433      0.002056
      1.84102      1.24300      3.99370        -0.001143      0.004161      0.002295
      1.97430      6.38656      7.91851         0.002695     -0.004937     -0.001825
     -0.86281      1.07387      7.61489        -0.004146      0.003972      0.005419
      1.10289      6.91175      0.65787         0.003846      0.001829     -0.007531
 -----------------------------------------------------------------------------------
    total drift:                               -0.014429     -0.001349      0.034445
```

Step 4:

```
point 1
DAV:  16    -0.580525587659E+03    0.39092E-06   -0.93109E-07 14850   0.987E-03
   1 F= -.58052559E+03 E0= -.58052559E+03  d E =0.000000E+00
  in kB     -52.85920    -8.15113   -17.56268    -0.09933     0.78266    -0.01284
  largest force 82.3 meV/Å
point 2
DAV:  15    -0.580587799876E+03    0.48941E-06   -0.59142E-06 27195   0.217E-02
   1 F= -.58058780E+03 E0= -.58058780E+03  d E =0.000000E+00
  in kB     -43.35197    -4.49397    -5.79495    -0.17060     0.31480     0.22391
  largest force 23.4 meV/Å
point 3
DAV:  16    -0.580598594476E+03    0.62992E-06   -0.10515E-06 14760   0.156E-02
   1 F= -.58059859E+03 E0= -.58059859E+03  d E =0.000000E+00
  in kB     -39.73370    -3.10781    -2.99827    -0.03920     0.15818     0.26024
  largest force 31.3 meV/Å
point 4
DAV:  17    -0.580602248671E+03    0.41418E-06   -0.93507E-07 14760   0.109E-02
   1 F= -.58060225E+03 E0= -.58060225E+03  d E =0.000000E+00
  in kB     -36.54165    -2.16884    -1.64752    -0.39190     0.06422    -0.24020
  largest force 58.0 meV/Å
point 5
DAV:  16    -0.580611598840E+03   -0.26547E-06   -0.18871E-06 14790   0.207E-02
   1 F= -.58061160E+03 E0= -.58061160E+03  d E =0.000000E+00
  in kB     -33.03291    -2.09348    -3.21800     0.24966     0.29902    -1.23841
  largest force 117.4 meV/Å
point 6
DAV:  16    -0.580615326788E+03   -0.62595E-06   -0.14296E-06 15000   0.174E-02
   1 F= -.58061533E+03 E0= -.58061533E+03  d E =0.000000E+00
  in kB     -31.09187    -4.11826    -7.70824     0.49312     0.56540    -1.57691
  largest force 154.6 meV/Å
point 7
DAV:  16    -0.580619764525E+03   -0.67943E-06   -0.25393E-06 17160   0.197E-02
   1 F= -.58061976E+03 E0= -.58061976E+03  d E =0.000000E+00
  in kB     -35.14612    -4.86734    -5.63139     0.28377     0.29159     0.73366
  largest force 112.0 meV/Å
point 8
DAV:  15    -0.580630204232E+03    0.42238E-06   -0.26146E-06 16110   0.250E-02
   1 F= -.58063020E+03 E0= -.58063020E+03  d E =0.000000E+00
  in kB     -30.70515    -3.44330    -3.60947     0.44567     0.01179     0.10866
  largest force 25.8 meV/Å
point 9
DAV:  13    -0.580630066555E+03   -0.71544E-06   -0.26897E-06 18300   0.184E-02
   1 F= -.58063007E+03 E0= -.58063007E+03  d E =0.000000E+00
  in kB     -30.23072    -3.09348    -2.70062    -0.22727    -0.05752    -0.06627
  largest force 21.3 meV/Å
point 10
DAV:  12    -0.580631330228E+03    0.30214E-06   -0.78407E-06 28965   0.334E-02
   1 F= -.58063133E+03 E0= -.58063133E+03  d E =0.000000E+00
  in kB     -30.62303    -3.43937    -3.45604     0.30280    -0.01401     0.10149
  largest force 10.4 meV/Å
point 11
DAV:  12    -0.580631842919E+03   -0.28883E-06   -0.60617E-06 26490   0.340E-02
   1 F= -.58063184E+03 E0= -.58063184E+03  d E =0.000000E+00
  in kB     -30.19382    -3.35723    -3.35897     0.13559     0.04207     0.03452
  largest force 19.5 meV/Å
```

The last point's cell, positions and forces are:

```
  volume of cell :      539.18
      direct lattice vectors                 reciprocal lattice vectors
     5.898955578 -0.065124603 -0.027215530     0.169663804  0.001185019  0.028001160
    -0.112591436  8.619998462  0.317409247     0.001303843  0.115825818  0.005445415
    -1.745215954 -0.478456759 10.594809422     0.000396764 -0.003466975  0.094294631

 POSITION                                       TOTAL-FORCE (eV/Angst)
 -----------------------------------------------------------------------------------
      1.86246      4.39006      3.54648         0.017135      0.001314      0.009233
      3.32068      3.64462      9.90228         0.001917      0.006496     -0.007627
      0.43330      3.86080      5.71342         0.009685      0.000991     -0.006695
     -1.13730      4.29692      7.80075        -0.006510     -0.004053      0.006042
      3.49798      4.26461      1.45904        -0.007954      0.000564     -0.003601
      0.81756      3.59054      1.27264         0.010040      0.000870      0.002755
      2.10809      3.19600      7.61768         0.007006      0.004528      0.000958
      3.52970      3.81471      5.48535        -0.011998     -0.002293     -0.003948
      5.10880      3.55393      3.35320        -0.008610     -0.006046      0.003731
      0.52955      3.60734      9.70543        -0.005318     -0.001345      0.003628
      4.65580      6.60054      4.24391         0.002211      0.001375      0.002414
      4.01791      1.27504      0.43006        -0.001726     -0.000745     -0.001526
      1.88826      1.24381      4.05191        -0.005739      0.001311     -0.000459
      1.86950      6.35420      7.71045         0.001058      0.000952     -0.001327
     -0.88952      1.14259      7.61737         0.000747      0.000238     -0.001340
      0.93024      6.73145      0.69079        -0.001942     -0.004155     -0.002240
 -----------------------------------------------------------------------------------
    total drift:                                0.001305     -0.001669      0.022095
```

The table follows the longest of each kind of bond that the unstrained crystal has, which are the contacts within 1.2 times an atom's nearest distance and under 1 Å longer than the sum of the covalent radii. Together, the steps are:

| strain (%) | stress (GPa) | energy (meV/atom) | volume (Å³/atom) | space group | longest Fr–Pd (Å) | longest Pd–Pd (Å) |
| --- | --- | --- | --- | --- | --- | --- |
| 0.00 | -0.024 | 0.00 | 35.310 | P1 | 3.732 | 2.718 |
| 3.00 | 1.964 | 6.59 | 35.358 | P1 | 3.777 | 2.798 |
| 6.09 | 3.334 | 24.15 | 35.164 | P1 | 3.819 | 2.892 |
| 9.27 | 3.853 | 48.01 | 34.546 | P1 | 3.877 | 3.011 |
| 12.55 | 2.654 | 70.19 | 33.699 | P1 | 4.025 | 3.432 |

In the relaxed steps the other five stresses stay within 0.018 GPa of the unstrained cell's. The first step's rise in stress over its strain is 66.3 GPa, where the elastic tensor, calculated separately, gives 72.2 for a very small one. The work of a step is the mean of stress times volume at its two ends, times its logarithmic strain, summed over the components. Up to step 3 that comes to 47.3 meV per atom, against a rise in energy of 48.0.

The highest stress is 3.85 GPa, at step 3, so the peak lies at a strain between 6.1 and 12.6%. If the curve bends downwards, no step rises by more than the one before it, so the peak is at most 2 × 3.334 − 1.964 = 4.70 GPa. The strength is then 3.85 to 4.70 GPa. At step 4 the bond that has stretched most in proportion, which need not be the longest, is Pd–Pd, from 2.72 Å at rest to 3.43.

### The shear on (0 0 −1) along [−1 0 0]

In Cartesian axes the plane's normal is (0.00, 0.00, -1.00), and the side that it faces slides along (1.00, 0.00, 0.00). Each step adds a strain of 4% to the last cell.

Step 1:

```
point 1
DAV:  16    -0.581663863980E+03   -0.45024E-06   -0.13150E-06 15180   0.916E-03
   1 F= -.58166386E+03 E0= -.58166386E+03  d E =0.000000E+00
  in kB      -3.15746    -1.96984    -1.68552    -0.97443     0.08924    12.96940
  largest force 80.0 meV/Å
point 2
DAV:  16    -0.581657758885E+03    0.33823E-06   -0.53166E-06 25605   0.279E-02
   1 F= -.58165776E+03 E0= -.58165776E+03  d E =0.000000E+00
  in kB      -4.19237    -3.15737    -2.17916    -0.33609     0.07340    10.78417
  largest force 180.1 meV/Å
point 3
DAV:  16    -0.581673745597E+03    0.19158E-06   -0.26981E-06 16755   0.253E-02
   1 F= -.58167375E+03 E0= -.58167375E+03  d E =0.000000E+00
  in kB      -2.87199    -3.40255    -3.25495    -0.54429     0.08372    11.61885
  largest force 29.8 meV/Å
point 4
DAV:  13    -0.581676775788E+03   -0.57593E-06   -0.78081E-06 31995   0.274E-02
   1 F= -.58167678E+03 E0= -.58167678E+03  d E =0.000000E+00
  in kB      -3.18302    -3.33395    -3.81001    -0.19273     0.11116    11.04958
  largest force 24.5 meV/Å
point 5
DAV:  13    -0.581678729241E+03   -0.42125E-06   -0.41712E-06 20115   0.236E-02
   1 F= -.58167873E+03 E0= -.58167873E+03  d E =0.000000E+00
  in kB      -3.62191    -3.08019    -3.35756     0.03949    -0.01921    10.77767
  largest force 20.3 meV/Å
point 6
DAV:  12    -0.581679477324E+03   -0.15061E-08   -0.36735E-06 21600   0.184E-02
   1 F= -.58167948E+03 E0= -.58167948E+03  d E =0.000000E+00
  in kB      -3.42214    -3.07328    -3.35665     0.16165    -0.10933    10.64888
  largest force 7.3 meV/Å
point 7
DAV:  13    -0.581679724855E+03    0.25178E-06   -0.53251E-07 14760   0.108E-02
   1 F= -.58167972E+03 E0= -.58167972E+03  d E =0.000000E+00
  in kB      -3.08767    -3.01699    -3.18826     0.10679    -0.18273    10.57845
  largest force 8.3 meV/Å
point 8
DAV:  12    -0.581679967391E+03   -0.17555E-06   -0.27219E-06 18240   0.190E-02
   1 F= -.58167997E+03 E0= -.58167997E+03  d E =0.000000E+00
  in kB      -2.93839    -3.11220    -3.10238     0.05339    -0.18917    10.50927
  largest force 7.5 meV/Å
point 9
DAV:  12    -0.581680330524E+03    0.23333E-06   -0.37447E-06 18345   0.254E-02
   1 F= -.58168033E+03 E0= -.58168033E+03  d E =0.000000E+00
  in kB      -3.12364    -3.20979    -3.23360     0.02219    -0.12738    10.40830
  largest force 7.6 meV/Å
```

The last point's cell, positions and forces are:

```
  volume of cell :      566.83
      direct lattice vectors                 reciprocal lattice vectors
     5.226236456 -0.111907513 -0.013121973     0.191524240  0.004572959  0.033471844
    -0.221885665  9.564683768 -0.037118329     0.002264320  0.104640435  0.009436025
    -1.960852520 -0.981422526 11.353984309     0.000228750  0.000347374  0.088144341

 POSITION                                       TOTAL-FORCE (eV/Angst)
 -----------------------------------------------------------------------------------
      1.57654      4.54472      3.64561        -0.000337      0.001931      0.000934
      2.50144      3.75076     10.43323         0.003406      0.001796      0.002571
      0.15228      4.11044      5.90536         0.000596      0.001644      0.002167
     -1.26992      4.20411      8.20557         0.003334     -0.000473      0.005074
      3.04530      4.61145      1.38251         0.000447      0.000364      0.000264
      0.42239      4.15219      1.34381         0.002051     -0.002334     -0.003340
      1.33173      3.40647      8.13084        -0.002321     -0.001478     -0.001306
      2.75919      3.85909      5.88261        -0.000481     -0.000708     -0.000501
      4.17836      3.79045      3.57541        -0.000896     -0.002460     -0.000220
     -0.12042      3.40951     10.40582        -0.004694      0.002547     -0.003436
      4.01796      6.85639      4.43311        -0.002430     -0.005635     -0.002718
      3.61983      1.64950      0.02686         0.002499      0.006721     -0.000013
      1.38505      1.38598      3.84384         0.002070      0.004433      0.001208
      1.42534      6.55469      8.18632         0.000156     -0.001886     -0.002207
     -1.20633      1.10383      7.60216        -0.002326      0.003043      0.000966
      1.01496      7.27981      0.62718        -0.001075     -0.007507      0.000560
 -----------------------------------------------------------------------------------
    total drift:                               -0.000840     -0.000550      0.005706
```

Step 2:

```
point 1
DAV:  15    -0.581445809179E+03    0.66661E-06   -0.27643E-06 15255   0.228E-02
   1 F= -.58144581E+03 E0= -.58144581E+03  d E =0.000000E+00
  in kB      -3.85064    -1.66304     1.91080    -0.83830    -0.54716    22.44331
  largest force 89.8 meV/Å
point 2
DAV:  16    -0.581459931493E+03   -0.37184E-06   -0.26168E-06 17265   0.183E-02
   1 F= -.58145993E+03 E0= -.58145993E+03  d E =0.000000E+00
  in kB      -3.60049    -2.70135    -1.43721    -0.22169    -0.31830    19.38071
  largest force 134.3 meV/Å
point 3
DAV:  16    -0.581460546991E+03   -0.68067E-07   -0.15266E-06 14850   0.174E-02
   1 F= -.58146055E+03 E0= -.58146055E+03  d E =0.000000E+00
  in kB      -1.39053    -3.63563    -6.90553     0.40707    -0.05494    17.19319
  largest force 121.1 meV/Å
point 4
DAV:  14    -0.581483131817E+03    0.77706E-06   -0.59667E-06 24825   0.336E-02
   1 F= -.58148313E+03 E0= -.58148313E+03  d E =0.000000E+00
  in kB      -2.55333    -2.59795    -5.38527    -0.39294    -0.34726    17.92381
  largest force 29.1 meV/Å
point 5
DAV:  15    -0.581498484448E+03   -0.70887E-06   -0.34852E-06 18375   0.234E-02
   1 F= -.58149848E+03 E0= -.58149848E+03  d E =0.000000E+00
  in kB      -3.89727    -1.77465    -3.38743    -0.60595    -0.61362    17.64758
  largest force 78.6 meV/Å
point 6
DAV:  15    -0.581517117218E+03    0.10927E-06   -0.14529E-06 14865   0.162E-02
   1 F= -.58151712E+03 E0= -.58151712E+03  d E =0.000000E+00
  in kB      -4.16351    -1.35049    -2.31004    -0.96178    -0.96712    17.03672
  largest force 70.5 meV/Å
point 7
DAV:  16    -0.581540051398E+03   -0.20897E-06   -0.93716E-07 15825   0.107E-02
   1 F= -.58154005E+03 E0= -.58154005E+03  d E =0.000000E+00
  in kB      -3.59741    -1.86662    -2.47803    -1.08516    -1.08433    16.04715
  largest force 38.7 meV/Å
point 8
DAV:  15    -0.581567722870E+03   -0.61483E-06   -0.18421E-06 17370   0.173E-02
   1 F= -.58156772E+03 E0= -.58156772E+03  d E =0.000000E+00
  in kB      -3.05379    -2.47934    -3.22189    -1.19182    -1.14571    14.78666
  largest force 42.3 meV/Å
point 9
DAV:  14    -0.581594103862E+03   -0.79010E-06   -0.21957E-06 18465   0.179E-02
   1 F= -.58159410E+03 E0= -.58159410E+03  d E =0.000000E+00
  in kB      -2.65399    -2.99128    -3.76276    -1.21246    -1.14663    13.59274
  largest force 44.1 meV/Å
point 10
DAV:  15    -0.581622663737E+03   -0.10796E-06   -0.10627E-06 14760   0.129E-02
   1 F= -.58162266E+03 E0= -.58162266E+03  d E =0.000000E+00
  in kB      -2.44555    -3.45467    -4.03908    -1.23384    -1.17692    12.38286
  largest force 49.3 meV/Å
point 11
DAV:  15    -0.581652573769E+03   -0.29619E-06   -0.12081E-06 17760   0.128E-02
   1 F= -.58165257E+03 E0= -.58165257E+03  d E =0.000000E+00
  in kB      -2.51014    -3.59642    -4.11027    -1.12270    -1.12919    11.15582
  largest force 37.8 meV/Å
point 12
DAV:  15    -0.581684363400E+03    0.56076E-07   -0.16994E-06 18195   0.143E-02
   1 F= -.58168436E+03 E0= -.58168436E+03  d E =0.000000E+00
  in kB      -2.88298    -3.36765    -3.82105    -0.82608    -1.00034     9.77076
  largest force 36.0 meV/Å
point 13
DAV:  15    -0.581703384197E+03    0.10208E-07   -0.12372E-06 17850   0.122E-02
   1 F= -.58170338E+03 E0= -.58170338E+03  d E =0.000000E+00
  in kB      -3.12401    -2.62980    -3.47639    -0.39385    -0.71327     8.59014
  largest force 34.2 meV/Å
point 14
DAV:  15    -0.581700650362E+03   -0.17604E-06   -0.57055E-06 21555   0.313E-02
   1 F= -.58170065E+03 E0= -.58170065E+03  d E =0.000000E+00
  in kB      -2.73741    -2.15044    -3.48621     0.16336    -0.26909     7.10711
  largest force 200.3 meV/Å
point 15
DAV:  16    -0.581707132636E+03   -0.44808E-06   -0.17511E-06 15705   0.181E-02
   1 F= -.58170713E+03 E0= -.58170713E+03  d E =0.000000E+00
  in kB      -3.22166    -3.02234    -3.57648    -0.46483    -0.75625     8.13661
  largest force 25.0 meV/Å
point 16
DAV:  13    -0.581709626317E+03   -0.74843E-06   -0.22003E-06 16095   0.173E-02
   1 F= -.58170963E+03 E0= -.58170963E+03  d E =0.000000E+00
  in kB      -3.10177    -2.60932    -3.63875    -0.33686    -0.59633     7.60067
  largest force 34.8 meV/Å
point 17
DAV:  15    -0.581711755079E+03   -0.28051E-06   -0.14455E-06 17070   0.133E-02
   1 F= -.58171176E+03 E0= -.58171176E+03  d E =0.000000E+00
  in kB      -2.93053    -2.65902    -3.62507    -0.26156    -0.47588     6.89906
  largest force 37.2 meV/Å
point 18
DAV:  16    -0.581714994286E+03   -0.57480E-07   -0.77119E-07 14760   0.115E-02
   1 F= -.58171499E+03 E0= -.58171499E+03  d E =0.000000E+00
  in kB      -3.02182    -2.62926    -3.71528    -0.28712    -0.46094     5.99543
  largest force 50.4 meV/Å
```

The last point's cell, positions and forces are:

```
  volume of cell :      569.98
      direct lattice vectors                 reciprocal lattice vectors
     5.158934838 -0.868854066  0.006112958     0.199874580  0.036176684  0.047820226
    -1.585814644 10.575412207 -1.372208166     0.016855901  0.100255973  0.024426253
    -2.228971560 -2.323321603 11.074076204     0.001978312  0.012402923  0.093301289

 POSITION                                       TOTAL-FORCE (eV/Angst)
 -----------------------------------------------------------------------------------
      0.85777      4.22111      2.98337        -0.025745     -0.011002     -0.018123
      1.57049      2.35093      9.58872         0.031996      0.001000      0.001263
     -0.64203      3.69385      5.14789        -0.022723     -0.005057     -0.041337
     -2.06201      3.67730      7.42950         0.018432     -0.015551      0.014766
      2.34905      4.43080      0.76480        -0.002772     -0.005280      0.028813
     -0.31011      4.39545      0.64692         0.024024     -0.013549      0.037860
      0.40184      2.53717      7.26060        -0.018940      0.002018     -0.007505
      1.90839      3.06934      5.10815        -0.001818      0.028977     -0.027682
      3.32268      3.12479      2.81537         0.023865     -0.008424      0.043557
     -1.06789      2.40617      9.49734        -0.029873      0.027749     -0.029474
     -1.52791      6.91294      3.98935        -0.009260     -0.001575      0.007111
      0.25073     -0.68808     10.15714         0.011414     -0.009396     -0.002169
      0.15994      1.12338      2.80900         0.012554      0.011719      0.000019
      0.99127      5.60843      7.64984        -0.009676      0.002366      0.002063
      2.69493     -0.16500      6.48410         0.010556     -0.005335     -0.007759
      0.81241      7.46897      0.28880        -0.012035      0.001339     -0.001403
 -----------------------------------------------------------------------------------
    total drift:                               -0.005652     -0.000331      0.003764
```

The table follows the longest of each kind of bond that the unstrained crystal has, which are the contacts within 1.2 times an atom's nearest distance and under 1 Å longer than the sum of the covalent radii. Together, the steps are:

| strain (%) | stress (GPa) | energy (meV/atom) | volume (Å³/atom) | space group | longest Fr–Pd (Å) | longest Pd–Pd (Å) |
| --- | --- | --- | --- | --- | --- | --- |
| 0.00 | -0.005 | 0.00 | 35.310 | P1 | 3.732 | 2.718 |
| 3.99 | 1.041 | 4.66 | 35.427 | P1 | 3.788 | 2.722 |
| 7.86 | 0.600 | 2.49 | 35.624 | P1 | 3.746 | 2.720 |

At step 2 the atoms were still moving when the relaxation stopped, with a force of 50 meV/Å, so that row is no relaxed state. In the relaxed steps the other five stresses stay within 0.015 GPa of the unstrained cell's. The first step's rise in stress over its strain is 26.2 GPa, where the elastic tensor, calculated separately, gives 26.4 for a very small one. The work of a step is the mean of stress times volume at its two ends, times its logarithmic strain, summed over the components. Up to step 1 that comes to 4.6 meV per atom, against a rise in energy of 4.7.

The stress was at its highest in the last relaxed step, and the next step did not settle, so that stress, 1.04 GPa at a strain of 4.0%, is only a lower bound on this path's strength.

### All the loads

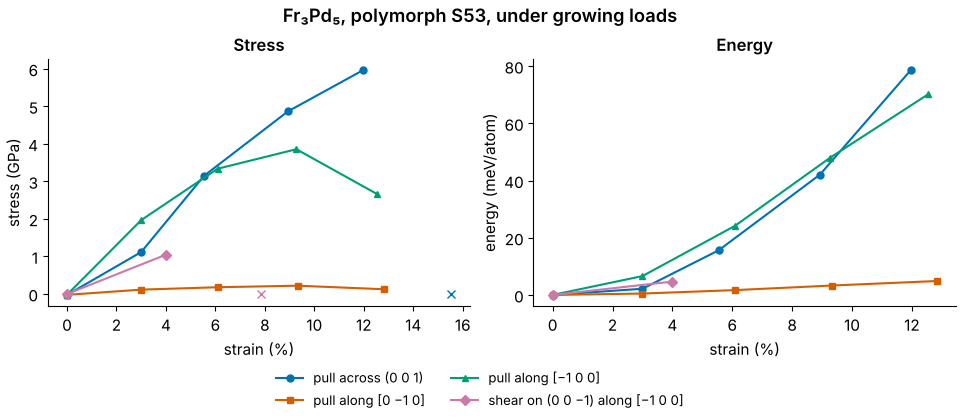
The stress (left) and the energy (right) of polymorph S53 along each load, with the other strains and the atoms relaxed at every step. A curve's peak, which lies near its highest point, is its ideal strength. A curve that ends without a peak gives only a lower bound on its strength. A cross at zero stress marks the strain of a further step, which isn't drawn since its atoms didn't settle.

In the pull across (0 0 1), the atoms were still moving when the last step stopped, with a force of 140 meV/Å. By then the volume had changed by -3.7% in that step and one Fr–Pd contact had come from 4.50 Å at rest to a bond's 3.31, so the structure may have been changing into another. In the shear on (0 0 −1) along [−1 0 0], the atoms were still moving when the last step stopped, with a force of 50 meV/Å. These strengths are for a perfect crystal at 0 K, with its symmetry kept, and along these loads alone. The weakest direction may be another, and vibrations and flaws would lower them all. Their ranges come from the steps' size alone, and leave out the k-mesh and the functional's error.

## Vibrations at the zone centre, in DFT: polymorph S53 of Fr3Pd5

The state of this polymorph that was run is S27.

### The relaxed cell

Frequencies are curvatures of the energy at its minimum, and a low one moves a lot with a small error in the structure. So the cell and the atoms were relaxed again with the settings that give the forces: r²SCAN+rVV10 in our DFT code, with projector-augmented waves up to 500 eV and a mesh of 7×4×3 k-points through Γ. All the runs here are without spin polarisation or spin–orbit coupling, so what follows holds for the unpolarised crystal only. Our DFT code's steps follow, between which the energy can also shift slightly as the basis follows the cell. The aim was forces under 0.004 eV/Å and stresses under 0.01 GPa.

| Step | Energy above the lowest (meV/atom) | Largest force component (eV/Å) | Pressure (GPa) |
| --- | --- | --- | --- |
| 1 | 0.384 | 0.0476 | -0.132 |
| 2 | 0.209 | 0.0170 | -0.012 |
| 3 | 0.041 | 0.0052 | -0.009 |
| 4 | 0.030 | 0.0013 | 0.000 |
| 5 | 0.025 | 0.0046 | 0.005 |
| 6 | 0.027 | 0.0048 | 0.005 |
| 7 | 0.027 | 0.0034 | 0.002 |
| 8 | 0.015 | 0.0049 | -0.001 |
| 9 | 0.007 | 0.0074 | 0.007 |
| 10 | 0.003 | 0.0034 | -0.007 |
| 11 | 0.000 | 0.0011 | -0.001 |
| 12 | 0.124 | 0.0011 | -0.003 |
| 13 | 0.113 | 0.0014 | -0.002 |
| 14 | 0.106 | 0.0008 | -0.001 |
| 15 | 0.102 | 0.0007 | 0.000 |
| 16 | 0.122 | 0.0007 | 0.000 |

The volume went from 35.468 to 35.146 Å³ per atom. The total energy at rest is -9885.3236 eV per atom, which compares only with runs of the same build and settings. The space group is P1 and the point group 1. The primitive cell that it returned, averaged over that symmetry, has these vectors, as rows in Å. They fix the Cartesian axes x, y and z of every tensor below:

```
 5.2213   0.0061  -0.0027
-0.0079   9.4534  -0.0230
-1.5070  -0.9973  11.3961
```

| Atom | Fractional coordinates in the primitive cell |
| --- | --- |
| Pd1 | 0.43825 0.51071 0.32681 |
| Pd2 | 0.83965 0.49865 0.92521 |
| Pd3 | 0.24107 0.48094 0.52511 |
| Pd4 | 0.04485 0.51148 0.72772 |
| Pd5 | 0.64341 0.49801 0.12762 |
| Pd6 | 0.14235 0.45267 0.12416 |
| Pd7 | 0.54353 0.44063 0.72257 |
| Pd8 | 0.74071 0.47041 0.52432 |
| Pd9 | 0.93691 0.44013 0.32164 |
| Pd10 | 0.33861 0.45414 0.92183 |
| Fr1 | 0.93640 0.76894 0.38412 |
| Fr2 | 0.73302 0.17986 0.00173 |
| Fr3 | 0.42512 0.18175 0.33849 |
| Fr4 | 0.55617 0.76966 0.71241 |
| Fr5 | 0.04504 0.18256 0.66690 |
| Fr6 | 0.24615 0.77188 0.04903 |

On the 7×4×3 k-mesh, r²SCAN+rVV10 gives this structure no gap. The levels are filled as a metal's, with a Gaussian smearing of 0.1 eV, and the frequencies can depend on both that width and the mesh. The response to an electric field wasn't calculated, as that is done here only for gaps above 0.3 eV.

### Displaced cells and force constants

Each atom that symmetry doesn't relate to an earlier one was moved by 0.015 Å, in as many directions as its site's symmetry needs, and in both senses unless symmetry turns one into the other. That takes 96 cells, where there would be 96 without symmetry. Our DFT code returned these energies in eV (at zero smearing) and forces along x, y and z in eV/Å, with the shifts in Å:

```
at rest; energy -158165.176934
Pd1 0.00013 0.00001 0.00009
Pd2 -0.00012 -0.00020 0.00023
Pd3 0.00034 0.00064 0.00001
Pd4 -0.00001 0.00031 0.00017
Pd5 0.00006 -0.00002 -0.00007
Pd6 -0.00020 -0.00034 -0.00020
Pd7 0.00007 0.00027 0.00016
Pd8 -0.00010 -0.00056 -0.00022
Pd9 0.00023 -0.00031 0.00002
Pd10 -0.00001 0.00006 0.00032
Fr1 -0.00045 0.00016 0.00009
Fr2 0.00001 -0.00003 -0.00020
Fr3 -0.00042 -0.00016 -0.00016
Fr4 0.00013 0.00016 0.00006
Fr5 0.00006 -0.00018 -0.00015
Fr6 0.00028 0.00012 -0.00015

Pd1 moved by 0.01500 0.00002 -0.00001; energy -158165.175873
Pd1 -0.14748 -0.00312 -0.00080
Pd2 0.00026 -0.00054 -0.00044
Pd3 0.01453 0.00423 -0.01936
Pd4 0.00037 0.00083 -0.00015
Pd5 0.01608 0.00062 -0.02214
Pd6 0.01361 0.00220 0.02256
Pd7 -0.00079 0.00016 0.00046
Pd8 0.01443 -0.00540 0.02153
Pd9 0.08578 -0.00110 -0.00199
Pd10 -0.00057 0.00006 0.00045
Fr1 0.00664 0.00202 0.00048
Fr2 0.00028 -0.00019 -0.00024
Fr3 -0.00353 0.00044 -0.00025
Fr4 0.00008 0.00010 0.00007
Fr5 0.00022 -0.00022 -0.00016
Fr6 0.00009 -0.00008 -0.00002

Pd1 moved by -0.01500 -0.00002 0.00001; energy -158165.175791
Pd1 0.14754 0.00519 0.00121
Pd2 -0.00052 0.00011 0.00089
Pd3 -0.01400 -0.00308 0.02011
Pd4 -0.00041 -0.00028 0.00051
Pd5 -0.01566 -0.00060 0.02117
Pd6 -0.01400 -0.00305 -0.02375
Pd7 0.00097 0.00050 -0.00016
Pd8 -0.01457 0.00404 -0.02120
Pd9 -0.08534 -0.00139 0.00179
Pd10 0.00052 0.00012 0.00022
Fr1 -0.00754 -0.00133 -0.00021
Fr2 -0.00025 0.00012 -0.00018
Fr3 0.00269 -0.00076 -0.00006
Fr4 0.00018 0.00023 0.00007
Fr5 -0.00009 -0.00014 -0.00013
Fr6 0.00047 0.00033 -0.00029

Pd1 moved by -0.00001 0.01500 -0.00004; energy -158165.176576
Pd1 -0.00384 -0.04447 0.01147
Pd2 0.00031 -0.00135 -0.00023
Pd3 0.00493 0.00295 -0.00737
Pd4 -0.00049 -0.00076 -0.00012
Pd5 0.00042 0.00127 0.00016
Pd6 0.00332 0.00261 0.00540
Pd7 -0.00010 -0.00079 0.00020
Pd8 -0.00619 0.00401 -0.00961
Pd9 0.00070 0.00641 0.00066
Pd10 0.00001 -0.00067 -0.00100
Fr1 0.00042 0.00746 0.00162
Fr2 0.00004 -0.00008 -0.00046
Fr3 0.00000 0.02329 -0.00063
Fr4 0.00009 0.00019 -0.00082
Fr5 0.00006 -0.00061 0.00045
Fr6 0.00031 0.00060 0.00028

Pd1 moved by 0.00001 -0.01500 0.00004; energy -158165.176618
Pd1 0.00410 0.04533 -0.01162
Pd2 -0.00058 0.00098 0.00064
Pd3 -0.00423 -0.00153 0.00729
Pd4 0.00046 0.00139 0.00049
Pd5 -0.00037 -0.00129 -0.00005
Pd6 -0.00367 -0.00329 -0.00563
Pd7 0.00024 0.00137 0.00016
Pd8 0.00600 -0.00503 0.00921
Pd9 -0.00022 -0.00727 -0.00068
Pd10 -0.00002 0.00079 0.00159
Fr1 -0.00132 -0.00705 -0.00143
Fr2 -0.00002 0.00003 0.00008
Fr3 -0.00087 -0.02453 0.00034
Fr4 0.00017 0.00015 0.00094
Fr5 0.00007 0.00023 -0.00077
Fr6 0.00025 -0.00031 -0.00058

Pd1 moved by -0.00196 -0.00130 0.01481; energy -158165.175697
Pd1 0.01860 0.01616 -0.15918
Pd2 -0.00055 0.00052 0.00200
Pd3 -0.02130 -0.00764 0.03954
Pd4 -0.00045 0.00020 0.00207
Pd5 -0.02194 -0.00222 0.03957
Pd6 0.01928 0.00323 0.03949
Pd7 0.00050 0.00038 0.00304
Pd8 0.01909 -0.00896 0.03849
Pd9 -0.01279 0.00032 -0.00401
Pd10 0.00046 -0.00031 0.00253
Fr1 -0.00105 0.00238 -0.00084
Fr2 -0.00007 0.00109 0.00026
Fr3 -0.00007 -0.00376 -0.00294
Fr4 0.00009 0.00039 -0.00004
Fr5 0.00004 -0.00077 -0.00012
Fr6 0.00016 -0.00105 0.00012

Pd1 moved by 0.00196 0.00130 -0.01481; energy -158165.175763
Pd1 -0.01846 -0.01470 0.15973
Pd2 0.00028 -0.00089 -0.00162
Pd3 0.02026 0.00834 -0.03692
Pd4 0.00042 0.00043 -0.00167
Pd5 0.02396 0.00227 -0.04246
Pd6 -0.02107 -0.00430 -0.04205
Pd7 -0.00036 0.00008 -0.00253
Pd8 -0.01795 0.00734 -0.03688
Pd9 0.01323 -0.00088 0.00404
Pd10 -0.00043 0.00042 -0.00209
Fr1 0.00013 -0.00201 0.00099
Fr2 0.00010 -0.00119 -0.00070
Fr3 -0.00076 0.00343 0.00260
Fr4 0.00018 -0.00006 0.00019
Fr5 0.00009 0.00039 -0.00016
Fr6 0.00039 0.00134 -0.00046

Pd2 moved by 0.01500 0.00002 -0.00001; energy -158165.175724
Pd1 0.00052 0.00045 -0.00023
Pd2 -0.16780 -0.00879 -0.00121
Pd3 0.00144 0.00015 -0.00120
Pd4 0.01581 0.00378 -0.02089
Pd5 0.01406 0.00117 -0.01854
Pd6 0.01294 -0.00544 0.01812
Pd7 0.01389 0.00374 0.02224
Pd8 -0.00088 -0.00056 0.00067
Pd9 -0.00027 -0.00039 0.00033
Pd10 0.10879 -0.00111 -0.00100
Fr1 -0.00048 0.00015 -0.00002
Fr2 -0.00122 0.00333 -0.00104
Fr3 -0.00031 -0.00033 -0.00004
Fr4 0.00014 -0.00115 0.00079
Fr5 0.00014 -0.00078 -0.00036
Fr6 0.00323 0.00574 0.00237

Pd2 moved by -0.01500 -0.00002 0.00001; energy -158165.175636
Pd1 -0.00025 -0.00044 0.00043
Pd2 0.16733 0.01007 0.00194
Pd3 -0.00077 0.00113 0.00123
Pd4 -0.01557 -0.00297 0.02046
Pd5 -0.01406 -0.00125 0.01913
Pd6 -0.01333 0.00445 -0.01786
Pd7 -0.01376 -0.00338 -0.02269
Pd8 0.00064 -0.00055 -0.00103
Pd9 0.00076 -0.00018 -0.00038
Pd10 -0.10881 -0.00024 0.00137
Fr1 -0.00043 0.00017 0.00021
Fr2 0.00131 -0.00346 0.00067
Fr3 -0.00053 0.00003 -0.00027
Fr4 0.00012 0.00149 -0.00069
Fr5 -0.00002 0.00039 0.00003
Fr6 -0.00265 -0.00529 -0.00254

Pd2 moved by -0.00001 0.01500 -0.00004; energy -158165.176641
Pd1 -0.00018 -0.00114 0.00067
Pd2 -0.00939 -0.03769 0.01341
Pd3 0.00117 -0.00142 -0.00106
Pd4 0.00312 0.00232 -0.00419
Pd5 0.00233 0.00057 -0.00261
Pd6 -0.00515 0.00378 -0.00833
Pd7 0.00262 0.00321 0.00449
Pd8 -0.00014 -0.00085 -0.00105
Pd9 0.00022 -0.00130 -0.00013
Pd10 0.00064 0.00889 0.00076
Fr1 -0.00053 0.00026 -0.00023
Fr2 0.00261 0.01435 -0.00301
Fr3 -0.00046 -0.00029 0.00026
Fr4 -0.00064 0.00282 -0.00083
Fr5 0.00005 0.00008 -0.00054
Fr6 0.00374 0.00640 0.00239

Pd2 moved by 0.00001 -0.01500 0.00004; energy -158165.176661
Pd1 0.00046 0.00119 -0.00046
Pd2 0.00908 0.03736 -0.01333
Pd3 -0.00053 0.00273 0.00102
Pd4 -0.00319 -0.00180 0.00475
Pd5 -0.00213 -0.00057 0.00231
Pd6 0.00482 -0.00446 0.00802
Pd7 -0.00242 -0.00266 -0.00400
Pd8 -0.00005 -0.00028 0.00058
Pd9 0.00023 0.00069 0.00017
Pd10 -0.00064 -0.00845 -0.00016
Fr1 -0.00037 0.00008 0.00040
Fr2 -0.00271 -0.01488 0.00274
Fr3 -0.00039 -0.00004 -0.00059
Fr4 0.00089 -0.00243 0.00093
Fr5 0.00009 -0.00046 0.00024
Fr6 -0.00314 -0.00607 -0.00262

Pd2 moved by -0.00196 -0.00130 0.01481; energy -158165.175729
Pd1 -0.00055 -0.00037 0.00180
Pd2 0.02093 0.01740 -0.15743
Pd3 -0.00081 0.00097 0.00228
Pd4 -0.02243 -0.00661 0.03919
Pd5 -0.02131 -0.00429 0.03874
Pd6 0.01696 -0.00833 0.03455
Pd7 0.02019 0.00492 0.03994
Pd8 0.00091 -0.00048 0.00102
Pd9 0.00043 0.00046 0.00244
Pd10 -0.01534 0.00138 -0.00394
Fr1 -0.00033 0.00023 0.00002
Fr2 -0.00105 -0.00760 -0.00067
Fr3 -0.00048 -0.00051 -0.00002
Fr4 0.00078 -0.00290 0.00120
Fr5 0.00000 0.00157 0.00025
Fr6 0.00210 0.00413 0.00061

Pd2 moved by 0.00196 0.00130 -0.01481; energy -158165.175754
Pd1 0.00081 0.00040 -0.00156
Pd2 -0.02114 -0.01718 0.15836
Pd3 0.00144 0.00033 -0.00235
Pd4 0.02429 0.00770 -0.04158
Pd5 0.01978 0.00399 -0.03622
Pd6 -0.01612 0.00712 -0.03307
Pd7 -0.02144 -0.00479 -0.04178
Pd8 -0.00106 -0.00061 -0.00161
Pd9 0.00000 -0.00117 -0.00223
Pd10 0.01525 -0.00102 0.00457
Fr1 -0.00057 0.00009 0.00018
Fr2 0.00104 0.00740 0.00022
Fr3 -0.00036 0.00019 -0.00029
Fr4 -0.00054 0.00332 -0.00113
Fr5 0.00014 -0.00200 -0.00059
Fr6 -0.00150 -0.00380 -0.00091

Pd3 moved by 0.01500 0.00002 -0.00001; energy -158165.175529
Pd1 0.01446 0.00470 -0.01903
Pd2 0.00099 0.00066 -0.00069
Pd3 -0.18752 0.00112 -0.00288
Pd4 0.01422 -0.00085 -0.01878
Pd5 0.00116 -0.00066 -0.00109
Pd6 -0.00095 -0.00040 0.00072
Pd7 0.01463 -0.00591 0.02067
Pd8 0.12845 -0.00059 -0.00075
Pd9 0.01472 0.00207 0.02048
Pd10 -0.00075 -0.00004 0.00117
Fr1 -0.00002 -0.00364 0.00154
Fr2 0.00001 -0.00008 0.00004
Fr3 -0.00037 -0.00286 -0.00185
Fr4 0.00051 0.00347 0.00212
Fr5 0.00013 0.00286 -0.00131
Fr6 0.00033 0.00014 -0.00037

Pd3 moved by -0.01500 -0.00002 0.00001; energy -158165.175528
Pd1 -0.01406 -0.00441 0.01851
Pd2 -0.00122 -0.00102 0.00116
Pd3 0.18816 0.00064 0.00293
Pd4 -0.01442 0.00161 0.01986
Pd5 -0.00106 0.00065 0.00092
Pd6 0.00056 -0.00031 -0.00102
Pd7 -0.01443 0.00617 -0.01963
Pd8 -0.12862 -0.00092 0.00029
Pd9 -0.01429 -0.00287 -0.02119
Pd10 0.00073 0.00018 -0.00063
Fr1 -0.00087 0.00405 -0.00143
Fr2 0.00001 0.00004 -0.00044
Fr3 -0.00050 0.00250 0.00146
Fr4 -0.00026 -0.00309 -0.00192
Fr5 0.00003 -0.00329 0.00107
Fr6 0.00024 0.00008 0.00007

Pd3 moved by -0.00001 0.01500 -0.00004; energy -158165.176804
Pd1 0.00382 0.00220 -0.00739
Pd2 -0.00061 -0.00227 0.00032
Pd3 0.00071 -0.02261 0.01246
Pd4 -0.00016 0.00104 0.00136
Pd5 0.00077 -0.00210 -0.00090
Pd6 -0.00019 -0.00063 -0.00016
Pd7 -0.00469 0.00484 -0.00839
Pd8 -0.00004 -0.00385 0.00017
Pd9 0.00117 0.00225 0.00187
Pd10 -0.00016 -0.00031 -0.00003
Fr1 -0.00306 0.00658 -0.00199
Fr2 0.00004 -0.00005 -0.00022
Fr3 -0.00227 0.00425 0.00203
Fr4 0.00228 0.00497 0.00272
Fr5 0.00217 0.00556 -0.00176
Fr6 0.00022 0.00011 -0.00012

Pd3 moved by 0.00001 -0.01500 0.00004; energy -158165.176718
Pd1 -0.00356 -0.00227 0.00756
Pd2 0.00036 0.00189 0.00018
Pd3 -0.00016 0.02357 -0.01251
Pd4 0.00019 -0.00043 -0.00112
Pd5 -0.00064 0.00205 0.00071
Pd6 -0.00018 -0.00006 -0.00024
Pd7 0.00490 -0.00422 0.00883
Pd8 -0.00016 0.00316 -0.00058
Pd9 -0.00067 -0.00285 -0.00179
Pd10 0.00012 0.00046 0.00065
Fr1 0.00207 -0.00609 0.00206
Fr2 -0.00001 -0.00002 -0.00019
Fr3 0.00149 -0.00469 -0.00245
Fr4 -0.00196 -0.00454 -0.00249
Fr5 -0.00212 -0.00611 0.00156
Fr6 0.00034 0.00014 -0.00017

Pd3 moved by -0.00196 -0.00130 0.01481; energy -158165.175758
Pd1 -0.02067 -0.00762 0.03688
Pd2 -0.00142 -0.00114 0.00246
Pd3 0.02188 0.01455 -0.15921
Pd4 -0.02265 0.00172 0.04044
Pd5 -0.00130 0.00054 0.00220
Pd6 0.00077 -0.00115 0.00099
Pd7 0.02048 -0.00882 0.03906
Pd8 -0.01741 0.00013 -0.00741
Pd9 0.01913 0.00183 0.03758
Pd10 0.00090 0.00061 0.00174
Fr1 0.00118 -0.00453 0.00099
Fr2 -0.00007 -0.00009 -0.00003
Fr3 -0.00183 0.00493 0.00179
Fr4 0.00171 0.00469 0.00176
Fr5 -0.00140 -0.00578 0.00102
Fr6 0.00071 0.00013 -0.00027

Pd3 moved by 0.00196 0.00130 -0.01481; energy -158165.175726
Pd1 0.02264 0.00831 -0.03936
Pd2 0.00118 0.00076 -0.00189
Pd3 -0.02120 -0.01326 0.15920
Pd4 0.02089 -0.00088 -0.03737
Pd5 0.00142 -0.00056 -0.00247
Pd6 -0.00107 0.00043 -0.00151
Pd7 -0.01893 0.00878 -0.03664
Pd8 0.01720 -0.00112 0.00700
Pd9 -0.02006 -0.00269 -0.03970
Pd10 -0.00101 -0.00052 -0.00098
Fr1 -0.00213 0.00498 -0.00085
Fr2 0.00009 0.00005 -0.00037
Fr3 0.00103 -0.00540 -0.00217
Fr4 -0.00141 -0.00425 -0.00157
Fr5 0.00149 0.00526 -0.00127
Fr6 -0.00015 0.00010 -0.00003

Pd4 moved by 0.01500 0.00002 -0.00001; energy -158165.175800
Pd1 0.00051 -0.00050 -0.00036
Pd2 0.01542 0.00288 -0.02068
Pd3 0.01472 0.00043 -0.02054
Pd4 -0.14732 0.00506 -0.00026
Pd5 0.00050 0.00042 -0.00068
Pd6 -0.00071 -0.00033 -0.00007
Pd7 0.08542 -0.00013 -0.00170
Pd8 0.01441 0.00039 0.02126
Pd9 -0.00067 -0.00016 0.00037
Pd10 0.01386 -0.00662 0.02321
Fr1 -0.00049 0.00024 0.00009
Fr2 0.00031 0.00015 -0.00019
Fr3 -0.00031 -0.00014 -0.00017
Fr4 0.00729 -0.00117 0.00007
Fr5 -0.00304 -0.00080 -0.00035
Fr6 0.00009 0.00027 0.00000

Pd4 moved by -0.01500 -0.00002 0.00001; energy -158165.175866
Pd1 -0.00027 0.00045 0.00051
Pd2 -0.01596 -0.00336 0.02195
Pd3 -0.01391 0.00085 0.01979
Pd4 0.14749 -0.00238 0.00073
Pd5 -0.00037 -0.00051 0.00052
Pd6 0.00035 -0.00031 -0.00036
Pd7 -0.08527 -0.00119 0.00194
Pd8 -0.01467 -0.00162 -0.02249
Pd9 0.00111 -0.00037 -0.00029
Pd10 -0.01388 0.00645 -0.02182
Fr1 -0.00042 0.00010 0.00007
Fr2 -0.00029 -0.00023 -0.00020
Fr3 -0.00053 -0.00018 -0.00016
Fr4 -0.00703 0.00187 0.00003
Fr5 0.00316 0.00043 0.00004
Fr6 0.00049 -0.00002 -0.00028

Pd4 moved by -0.00001 0.01500 -0.00004; energy -158165.176586
Pd1 0.00068 -0.00107 -0.00006
Pd2 0.00331 0.00192 -0.00656
Pd3 -0.00090 0.00141 0.00125
Pd4 0.00381 -0.04383 0.00942
Pd5 -0.00031 -0.00099 -0.00013
Pd6 -0.00030 -0.00136 0.00053
Pd7 0.00015 0.00690 0.00136
Pd8 0.00236 0.00203 0.00262
Pd9 0.00034 -0.00120 -0.00070
Pd10 -0.00746 0.00597 -0.01213
Fr1 -0.00039 -0.00027 0.00093
Fr2 0.00000 -0.00022 -0.00015
Fr3 -0.00044 -0.00035 -0.00089
Fr4 -0.00068 0.00811 0.00037
Fr5 -0.00041 0.02217 0.00490
Fr6 0.00025 0.00071 -0.00076

Pd4 moved by 0.00001 -0.01500 0.00004; energy -158165.176615
Pd1 -0.00043 0.00108 0.00023
Pd2 -0.00350 -0.00218 0.00683
Pd3 0.00149 -0.00007 -0.00103
Pd4 -0.00399 0.04520 -0.00917
Pd5 0.00045 0.00095 0.00002
Pd6 -0.00009 0.00066 -0.00090
Pd7 -0.00002 -0.00660 -0.00106
Pd8 -0.00250 -0.00311 -0.00291
Pd9 0.00013 0.00057 0.00074
Pd10 0.00753 -0.00580 0.01285
Fr1 -0.00051 0.00062 -0.00074
Fr2 0.00002 0.00015 -0.00028
Fr3 -0.00041 0.00002 0.00059
Fr4 0.00094 -0.00771 -0.00024
Fr5 0.00056 -0.02340 -0.00541
Fr6 0.00033 -0.00044 0.00047

Pd4 moved by -0.00196 -0.00130 0.01481; energy -158165.175748
Pd1 -0.00031 -0.00012 0.00193
Pd2 -0.02381 -0.00532 0.04224
Pd3 -0.01964 0.00185 0.03769
Pd4 0.01837 0.01321 -0.15934
Pd5 -0.00035 -0.00100 0.00166
Pd6 0.00021 -0.00042 0.00220
Pd7 -0.01293 0.00030 -0.00393
Pd8 0.01777 0.00098 0.03725
Pd9 0.00068 -0.00097 0.00264
Pd10 0.02101 -0.01100 0.04095
Fr1 -0.00052 -0.00010 -0.00010
Fr2 -0.00007 -0.00128 0.00006
Fr3 -0.00044 0.00040 -0.00007
Fr4 -0.00053 -0.00159 -0.00123
Fr5 0.00040 0.00392 -0.00227
Fr6 0.00015 0.00112 0.00029

Pd4 moved by 0.00196 0.00130 -0.01481; energy -158165.175718
Pd1 0.00054 0.00016 -0.00181
Pd2 0.02169 0.00454 -0.03908
Pd3 0.02203 -0.00069 -0.04035
Pd4 -0.01831 -0.01109 0.15956
Pd5 0.00049 0.00096 -0.00174
Pd6 -0.00065 -0.00033 -0.00242
Pd7 0.01310 0.00031 0.00428
Pd8 -0.01933 -0.00226 -0.03978
Pd9 -0.00020 0.00028 -0.00280
Pd10 -0.01961 0.01040 -0.03825
Fr1 -0.00039 0.00043 0.00025
Fr2 0.00010 0.00117 -0.00043
Fr3 -0.00040 -0.00073 -0.00027
Fr4 0.00080 0.00195 0.00139
Fr5 -0.00028 -0.00431 0.00199
Fr6 0.00043 -0.00084 -0.00054

Pd5 moved by 0.01500 0.00002 -0.00001; energy -158165.175632
Pd1 0.01586 0.00039 -0.02062
Pd2 0.01400 0.00204 -0.01890
Pd3 0.00145 0.00134 -0.00118
Pd4 0.00041 -0.00007 -0.00024
Pd5 -0.16707 0.01017 -0.00001
Pd6 0.10791 -0.00034 -0.00128
Pd7 -0.00049 0.00032 0.00059
Pd8 -0.00081 -0.00068 0.00058
Pd9 0.01406 -0.00793 0.02210
Pd10 0.01314 0.00164 0.01875
Fr1 -0.00045 0.00124 0.00099
Fr2 -0.00129 -0.00308 -0.00165
Fr3 -0.00033 0.00051 -0.00021
Fr4 0.00013 0.00020 -0.00005
Fr5 0.00015 -0.00010 -0.00002
Fr6 0.00335 -0.00568 0.00114

Pd5 moved by -0.01500 -0.00002 0.00001; energy -158165.175734
Pd1 -0.01588 -0.00032 0.02160
Pd2 -0.01412 -0.00234 0.01862
Pd3 -0.00076 -0.00005 0.00117
Pd4 -0.00046 0.00070 0.00056
Pd5 0.16740 -0.00852 -0.00012
Pd6 -0.10827 -0.00186 0.00086
Pd7 0.00061 0.00029 -0.00016
Pd8 0.00063 -0.00042 -0.00109
Pd9 -0.01358 0.00699 -0.02133
Pd10 -0.01316 -0.00167 -0.01882
Fr1 -0.00045 -0.00090 -0.00079
Fr2 0.00125 0.00297 0.00121
Fr3 -0.00051 -0.00085 -0.00007
Fr4 0.00013 0.00011 0.00017
Fr5 -0.00002 -0.00025 -0.00029
Fr6 -0.00280 0.00616 -0.00151

Pd5 moved by -0.00001 0.01500 -0.00004; energy -158165.176654
Pd1 0.00082 0.00129 -0.00221
Pd2 0.00108 0.00033 -0.00374
Pd3 -0.00030 -0.00142 0.00032
Pd4 0.00044 -0.00066 -0.00086
Pd5 0.00952 -0.03702 0.00924
Pd6 -0.00076 0.00865 0.00175
Pd7 0.00005 -0.00048 -0.00028
Pd8 -0.00021 -0.00096 0.00033
Pd9 -0.00641 0.00564 -0.01135
Pd10 0.00164 0.00225 0.00221
Fr1 0.00014 0.00217 0.00088
Fr2 -0.00233 0.01239 0.00518
Fr3 -0.00040 0.00012 0.00016
Fr4 0.00018 -0.00005 0.00036
Fr5 0.00010 -0.00021 -0.00063
Fr6 -0.00356 0.00785 -0.00138

Pd5 moved by 0.00001 -0.01500 0.00004; energy -158165.176658
Pd1 -0.00048 -0.00126 0.00210
Pd2 -0.00139 -0.00079 0.00436
Pd3 0.00100 0.00272 -0.00024
Pd4 -0.00050 0.00128 0.00118
Pd5 -0.00956 0.03692 -0.00932
Pd6 0.00035 -0.00905 -0.00215
Pd7 0.00011 0.00101 0.00060
Pd8 0.00000 -0.00018 -0.00074
Pd9 0.00696 -0.00624 0.01147
Pd10 -0.00162 -0.00214 -0.00149
Fr1 -0.00104 -0.00182 -0.00069
Fr2 0.00245 -0.01281 -0.00577
Fr3 -0.00046 -0.00047 -0.00047
Fr4 0.00009 0.00038 -0.00022
Fr5 0.00003 -0.00017 0.00034
Fr6 0.00407 -0.00748 0.00103

Pd5 moved by -0.00196 -0.00130 0.01481; energy -158165.175765
Pd1 -0.02434 0.00002 0.04262
Pd2 -0.01983 -0.00277 0.03650
Pd3 -0.00072 -0.00006 0.00231
Pd4 -0.00071 0.00038 0.00190
Pd5 0.02104 0.01107 -0.15929
Pd6 -0.01542 -0.00064 -0.00452
Pd7 0.00027 -0.00095 0.00229
Pd8 0.00084 -0.00085 0.00117
Pd9 0.02197 -0.01254 0.04065
Pd10 0.01607 0.00148 0.03411
Fr1 0.00013 0.00290 0.00173
Fr2 -0.00103 0.00751 0.00072
Fr3 -0.00048 -0.00204 -0.00005
Fr4 0.00022 0.00007 0.00000
Fr5 -0.00001 0.00008 -0.00002
Fr6 0.00199 -0.00369 -0.00012

Pd5 moved by 0.00196 0.00130 -0.01481; energy -158165.175710
Pd1 0.02268 -0.00003 -0.03966
Pd2 0.02124 0.00262 -0.03872
Pd3 0.00144 0.00134 -0.00223
Pd4 0.00068 0.00027 -0.00161
Pd5 -0.02094 -0.01045 0.15876
Pd6 0.01510 0.00017 0.00415
Pd7 -0.00010 0.00146 -0.00214
Pd8 -0.00110 -0.00027 -0.00144
Pd9 -0.02010 0.01112 -0.03853
Pd10 -0.01732 -0.00151 -0.03541
Fr1 -0.00102 -0.00250 -0.00149
Fr2 0.00109 -0.00772 -0.00111
Fr3 -0.00037 0.00164 -0.00024
Fr4 0.00004 0.00024 0.00011
Fr5 0.00013 -0.00044 -0.00028
Fr6 -0.00145 0.00401 -0.00016

Pd6 moved by 0.01500 0.00002 -0.00001; energy -158165.175636
Pd1 0.01393 0.00369 0.02302
Pd2 0.01301 -0.00496 0.01793
Pd3 -0.00040 0.00066 0.00080
Pd4 -0.00055 0.00020 0.00056
Pd5 0.10816 0.00029 -0.00117
Pd6 -0.16697 -0.01063 -0.00195
Pd7 0.00044 0.00074 -0.00017
Pd8 0.00099 -0.00102 -0.00143
Pd9 0.01581 0.00296 -0.02027
Pd10 0.01412 0.00137 -0.01889
Fr1 -0.00037 -0.00038 -0.00007
Fr2 0.00304 0.00536 0.00215
Fr3 -0.00042 -0.00144 0.00057
Fr4 0.00025 -0.00002 0.00017
Fr5 0.00004 -0.00018 -0.00026
Fr6 -0.00107 0.00351 -0.00099

Pd6 moved by -0.01500 -0.00002 0.00001; energy -158165.175734
Pd1 -0.01367 -0.00345 -0.02206
Pd2 -0.01326 0.00487 -0.01812
Pd3 0.00110 0.00065 -0.00086
Pd4 0.00050 0.00040 -0.00014
Pd5 -0.10802 0.00118 0.00126
Pd6 0.16680 0.00827 0.00126
Pd7 -0.00033 -0.00016 0.00048
Pd8 -0.00119 -0.00006 0.00098
Pd9 -0.01562 -0.00374 0.02108
Pd10 -0.01401 -0.00119 0.01879
Fr1 -0.00053 0.00074 0.00028
Fr2 -0.00303 -0.00563 -0.00268
Fr3 -0.00042 0.00111 -0.00086
Fr4 0.00002 0.00034 -0.00005
Fr5 0.00009 -0.00017 -0.00005
Fr6 0.00157 -0.00321 0.00067

Pd6 moved by -0.00001 0.01500 -0.00004; energy -158165.176652
Pd1 0.00265 0.00297 0.00430
Pd2 -0.00516 0.00392 -0.00802
Pd3 0.00028 0.00036 -0.00082
Pd4 -0.00002 -0.00070 0.00002
Pd5 0.00072 0.00869 0.00041
Pd6 -0.00943 -0.03824 0.01338
Pd7 -0.00025 -0.00089 0.00070
Pd8 0.00076 -0.00264 -0.00123
Pd9 0.00338 0.00178 -0.00445
Pd10 0.00224 0.00063 -0.00219
Fr1 -0.00046 0.00041 -0.00032
Fr2 0.00340 0.00615 0.00224
Fr3 -0.00115 0.00235 -0.00098
Fr4 0.00009 0.00004 0.00051
Fr5 -0.00002 -0.00011 -0.00047
Fr6 0.00297 0.01523 -0.00309

Pd6 moved by 0.00001 -0.01500 0.00004; energy -158165.176646
Pd1 -0.00246 -0.00292 -0.00427
Pd2 0.00486 -0.00432 0.00840
Pd3 0.00037 0.00094 0.00086
Pd4 0.00000 0.00131 0.00031
Pd5 -0.00061 -0.00901 -0.00054
Pd6 0.00910 0.03746 -0.01342
Pd7 0.00037 0.00142 -0.00041
Pd8 -0.00092 0.00150 0.00084
Pd9 -0.00287 -0.00229 0.00427
Pd10 -0.00234 -0.00055 0.00299
Fr1 -0.00046 -0.00007 0.00050
Fr2 -0.00341 -0.00631 -0.00270
Fr3 0.00032 -0.00273 0.00068
Fr4 0.00017 0.00029 -0.00037
Fr5 0.00014 -0.00028 0.00018
Fr6 -0.00228 -0.01451 0.00267

Pd6 moved by -0.00196 -0.00130 0.01481; energy -158165.175756
Pd1 0.02169 0.00510 0.04214
Pd2 0.01579 -0.00762 0.03311
Pd3 0.00127 0.00071 0.00141
Pd4 0.00021 0.00117 0.00244
Pd5 -0.01513 0.00108 -0.00427
Pd6 0.02072 0.01671 -0.15837
Pd7 -0.00060 -0.00009 0.00182
Pd8 -0.00119 -0.00023 0.00214
Pd9 -0.02406 -0.00767 0.04173
Pd10 -0.01973 -0.00408 0.03648
Fr1 -0.00052 0.00195 0.00051
Fr2 0.00176 0.00385 0.00053
Fr3 0.00023 -0.00326 0.00102
Fr4 0.00007 -0.00020 0.00020
Fr5 0.00018 -0.00010 -0.00024
Fr6 -0.00070 -0.00730 -0.00064

Pd6 moved by 0.00196 0.00130 -0.01481; energy -158165.175726
Pd1 -0.02005 -0.00462 -0.03978
Pd2 -0.01726 0.00775 -0.03452
Pd3 -0.00065 0.00057 -0.00125
Pd4 -0.00021 -0.00044 -0.00227
Pd5 0.01533 -0.00134 0.00411
Pd6 -0.02115 -0.01802 0.15747
Pd7 0.00074 0.00065 -0.00154
Pd8 0.00102 -0.00087 -0.00249
Pd9 0.02263 0.00661 -0.03896
Pd10 0.02137 0.00448 -0.03852
Fr1 -0.00040 -0.00155 -0.00029
Fr2 -0.00176 -0.00399 -0.00093
Fr3 -0.00104 0.00285 -0.00128
Fr4 0.00019 0.00051 -0.00007
Fr5 -0.00005 -0.00025 -0.00008
Fr6 0.00130 0.00768 0.00039

Pd7 moved by 0.01500 0.00002 -0.00001; energy -158165.175795
Pd1 -0.00077 -0.00020 0.00041
Pd2 0.01370 0.00248 0.02373
Pd3 0.01484 -0.00395 0.02104
Pd4 0.08534 0.00142 -0.00160
Pd5 -0.00047 -0.00007 0.00002
Pd6 0.00020 -0.00063 -0.00085
Pd7 -0.14722 -0.00476 -0.00084
Pd8 0.01425 0.00319 -0.02039
Pd9 0.00062 0.00029 -0.00033
Pd10 0.01569 0.00058 -0.02095
Fr1 -0.00030 0.00013 0.00007
Fr2 -0.00018 -0.00023 -0.00007
Fr3 -0.00047 -0.00023 -0.00016
Fr4 -0.00300 0.00074 -0.00004
Fr5 0.00721 0.00125 0.00012
Fr6 0.00055 -0.00002 -0.00017

Pd7 moved by -0.01500 -0.00002 0.00001; energy -158165.175871
Pd1 0.00099 0.00014 -0.00020
Pd2 -0.01395 -0.00270 -0.02248
Pd3 -0.01422 0.00550 -0.02180
Pd4 -0.08535 0.00110 0.00217
Pd5 0.00063 -0.00001 -0.00020
Pd6 -0.00058 0.00000 0.00046
Pd7 0.14755 0.00329 0.00095
Pd8 -0.01431 -0.00416 0.01921
Pd9 -0.00015 -0.00081 0.00034
Pd10 -0.01600 -0.00050 0.02240
Fr1 -0.00061 0.00020 0.00010
Fr2 0.00021 0.00016 -0.00032
Fr3 -0.00037 -0.00010 -0.00017
Fr4 0.00325 -0.00040 0.00016
Fr5 -0.00709 -0.00198 -0.00052
Fr6 0.00002 0.00027 -0.00011

Pd7 moved by -0.00001 0.01500 -0.00004; energy -158165.176622
Pd1 -0.00004 -0.00107 0.00011
Pd2 0.00335 0.00274 0.00566
Pd3 -0.00578 0.00513 -0.00944
Pd4 0.00043 0.00719 0.00086
Pd5 0.00008 -0.00076 -0.00134
Pd6 0.00026 -0.00150 -0.00060
Pd7 -0.00377 -0.04510 0.01172
Pd8 0.00448 0.00164 -0.00754
Pd9 -0.00024 -0.00137 -0.00031
Pd10 0.00035 0.00134 0.00038
Fr1 -0.00046 -0.00026 0.00070
Fr2 0.00005 0.00037 0.00025
Fr3 -0.00046 -0.00015 -0.00104
Fr4 0.00055 0.02464 -0.00031
Fr5 0.00090 0.00707 0.00134
Fr6 0.00031 0.00006 -0.00042

Pd7 moved by 0.00001 -0.01500 0.00004; energy -158165.176571
Pd1 0.00030 0.00109 0.00006
Pd2 -0.00363 -0.00314 -0.00536
Pd3 0.00643 -0.00393 0.00941
Pd4 -0.00047 -0.00631 -0.00048
Pd5 0.00004 0.00073 0.00122
Pd6 -0.00063 0.00081 0.00022
Pd7 0.00390 0.04482 -0.01107
Pd8 -0.00471 -0.00288 0.00720
Pd9 0.00071 0.00077 0.00032
Pd10 -0.00030 -0.00123 0.00000
Fr1 -0.00045 0.00059 -0.00050
Fr2 -0.00002 -0.00048 -0.00064
Fr3 -0.00038 -0.00019 0.00073
Fr4 -0.00026 -0.02339 0.00042
Fr5 -0.00078 -0.00752 -0.00166
Fr6 0.00026 0.00018 0.00011

Pd7 moved by -0.00196 -0.00130 0.01481; energy -158165.175765
Pd1 0.00057 0.00022 0.00279
Pd2 0.02068 0.00373 0.04198
Pd3 0.01822 -0.00725 0.03674
Pd4 -0.01299 0.00088 -0.00388
Pd5 0.00049 -0.00036 0.00234
Pd6 -0.00060 0.00035 0.00163
Pd7 0.01874 0.01484 -0.15951
Pd8 -0.02008 -0.00826 0.03681
Pd9 -0.00020 -0.00043 0.00187
Pd10 -0.02390 -0.00202 0.04276
Fr1 -0.00048 -0.00042 0.00010
Fr2 -0.00010 -0.00121 0.00009
Fr3 -0.00047 0.00007 -0.00028
Fr4 0.00048 -0.00328 -0.00270
Fr5 -0.00055 0.00193 -0.00109
Fr6 0.00019 0.00127 0.00036

Pd7 moved by 0.00196 0.00130 -0.01481; energy -158165.175695
Pd1 -0.00030 -0.00007 -0.00278
Pd2 -0.01953 -0.00373 -0.03936
Pd3 -0.01890 0.00908 -0.03877
Pd4 0.01298 -0.00028 0.00422
Pd5 -0.00040 0.00035 -0.00231
Pd6 0.00022 -0.00105 -0.00197
Pd7 -0.01848 -0.01571 0.15949
Pd8 0.02159 0.00775 -0.03985
Pd9 0.00066 -0.00018 -0.00189
Pd10 0.02199 0.00207 -0.03938
Fr1 -0.00043 0.00076 0.00006
Fr2 0.00014 0.00110 -0.00045
Fr3 -0.00037 -0.00039 -0.00006
Fr4 -0.00022 0.00361 0.00285
Fr5 0.00069 -0.00233 0.00081
Fr6 0.00038 -0.00099 -0.00061

Pd8 moved by 0.01500 0.00002 -0.00001; energy -158165.175531
Pd1 0.01460 -0.00585 0.01984
Pd2 -0.00089 -0.00022 0.00107
Pd3 0.12886 0.00101 -0.00050
Pd4 0.01455 0.00290 0.02144
Pd5 -0.00066 -0.00012 0.00085
Pd6 0.00088 0.00048 -0.00111
Pd7 0.01427 0.00473 -0.01830
Pd8 -0.18793 -0.00085 -0.00320
Pd9 0.01460 -0.00158 -0.01960
Pd10 0.00113 -0.00061 -0.00070
Fr1 -0.00042 0.00333 -0.00114
Fr2 0.00006 0.00001 -0.00042
Fr3 -0.00001 0.00316 0.00185
Fr4 0.00021 -0.00244 -0.00153
Fr5 0.00046 -0.00400 0.00136
Fr6 0.00029 0.00005 0.00009

Pd8 moved by -0.01500 -0.00002 0.00001; energy -158165.175526
Pd1 -0.01440 0.00619 -0.02036
Pd2 0.00064 -0.00015 -0.00071
Pd3 -0.12821 0.00068 0.00055
Pd4 -0.01453 -0.00209 -0.02035
Pd5 0.00079 0.00008 -0.00091
Pd6 -0.00129 -0.00119 0.00070
Pd7 -0.01429 -0.00441 0.01934
Pd8 0.18775 -0.00072 0.00272
Pd9 -0.01397 0.00084 0.01889
Pd10 -0.00112 0.00071 0.00135
Fr1 -0.00051 -0.00294 0.00126
Fr2 -0.00003 -0.00006 0.00002
Fr3 -0.00081 -0.00354 -0.00224
Fr4 0.00007 0.00281 0.00172
Fr5 -0.00035 0.00356 -0.00159
Fr6 0.00028 0.00018 -0.00039

Pd8 moved by -0.00001 0.01500 -0.00004; energy -158165.176720
Pd1 -0.00471 0.00450 -0.00855
Pd2 -0.00014 -0.00048 0.00026
Pd3 0.00040 -0.00307 0.00036
Pd4 0.00090 0.00287 0.00202
Pd5 -0.00005 -0.00042 -0.00042
Pd6 -0.00067 -0.00241 -0.00014
Pd7 0.00377 0.00259 -0.00732
Pd8 0.00009 -0.02349 0.01237
Pd9 0.00006 0.00043 0.00127
Pd10 0.00070 -0.00202 -0.00046
Fr1 0.00179 0.00624 -0.00166
Fr2 -0.00005 -0.00005 -0.00018
Fr3 0.00173 0.00462 0.00244
Fr4 -0.00172 0.00457 0.00229
Fr5 -0.00241 0.00597 -0.00211
Fr6 0.00031 0.00011 -0.00015

Pd8 moved by 0.00001 -0.01500 0.00004; energy -158165.176803
Pd1 0.00488 -0.00453 0.00863
Pd2 -0.00014 0.00009 0.00019
Pd3 0.00027 0.00395 -0.00038
Pd4 -0.00097 -0.00225 -0.00173
Pd5 0.00021 0.00037 0.00027
Pd6 0.00029 0.00172 -0.00031
Pd7 -0.00363 -0.00193 0.00766
Pd8 -0.00017 0.02271 -0.01273
Pd9 0.00036 -0.00102 -0.00113
Pd10 -0.00072 0.00216 0.00113
Fr1 -0.00261 -0.00573 0.00173
Fr2 0.00007 -0.00003 -0.00022
Fr3 -0.00262 -0.00505 -0.00286
Fr4 0.00192 -0.00413 -0.00205
Fr5 0.00261 -0.00650 0.00192
Fr6 0.00026 0.00014 -0.00014

Pd8 moved by -0.00196 -0.00130 0.01481; energy -158165.175723
Pd1 0.01908 -0.00846 0.03684
Pd2 0.00077 -0.00094 0.00154
Pd3 -0.01696 0.00124 -0.00721
Pd4 0.02033 0.00275 0.03997
Pd5 0.00105 0.00060 0.00122
Pd6 -0.00149 -0.00128 0.00190
Pd7 -0.02252 -0.00805 0.03970
Pd8 0.02141 0.01347 -0.15940
Pd9 -0.02060 0.00084 0.03745
Pd10 -0.00138 0.00062 0.00273
Fr1 -0.00191 -0.00535 0.00122
Fr2 0.00044 -0.00001 -0.00032
Fr3 0.00115 0.00429 0.00148
Fr4 -0.00129 0.00532 0.00205
Fr5 0.00171 -0.00497 0.00080
Fr6 0.00020 0.00004 0.00003

Pd8 moved by 0.00196 0.00130 -0.01481; energy -158165.175762
Pd1 -0.02023 0.00910 -0.03873
Pd2 -0.00111 0.00059 -0.00095
Pd3 0.01764 -0.00005 0.00720
Pd4 -0.01896 -0.00187 -0.03748
Pd5 -0.00082 -0.00058 -0.00151
Pd6 0.00108 0.00061 -0.00243
Pd7 0.02093 0.00797 -0.03671
Pd8 -0.02161 -0.01456 0.15896
Pd9 0.02279 -0.00163 -0.04013
Pd10 0.00137 -0.00050 -0.00197
Fr1 0.00104 0.00584 -0.00108
Fr2 -0.00042 -0.00004 -0.00008
Fr3 -0.00203 -0.00472 -0.00186
Fr4 0.00151 -0.00484 -0.00185
Fr5 -0.00154 0.00448 -0.00106
Fr6 0.00036 0.00019 -0.00032

Pd9 moved by 0.01500 0.00002 -0.00001; energy -158165.175870
Pd1 0.08568 0.00149 -0.00168
Pd2 -0.00066 -0.00022 0.00039
Pd3 0.01487 0.00170 0.02221
Pd4 -0.00089 0.00038 0.00048
Pd5 0.01388 -0.00647 0.02205
Pd6 0.01567 0.00279 -0.02190
Pd7 0.00046 -0.00015 -0.00025
Pd8 0.01411 -0.00073 -0.01993
Pd9 -0.14735 0.00254 -0.00057
Pd10 0.00043 0.00056 -0.00030
Fr1 -0.00353 -0.00047 -0.00011
Fr2 -0.00019 0.00013 -0.00006
Fr3 0.00667 -0.00194 -0.00011
Fr4 0.00023 0.00018 0.00006
Fr5 0.00003 -0.00012 -0.00014
Fr6 0.00058 0.00033 -0.00015

Pd9 moved by -0.01500 -0.00002 0.00001; energy -158165.175795
Pd1 -0.08544 0.00043 0.00196
Pd2 0.00037 -0.00020 0.00009
Pd3 -0.01414 -0.00027 -0.02141
Pd4 0.00089 0.00018 -0.00019
Pd5 -0.01375 0.00674 -0.02295
Pd6 -0.01577 -0.00338 0.02070
Pd7 -0.00032 0.00081 0.00062
Pd8 -0.01446 -0.00035 0.02025
Pd9 0.14761 -0.00519 0.00048
Pd10 -0.00045 -0.00037 0.00093
Fr1 0.00263 0.00081 0.00030
Fr2 0.00021 -0.00019 -0.00036
Fr3 -0.00751 0.00125 -0.00017
Fr4 0.00003 0.00014 0.00008
Fr5 0.00010 -0.00026 -0.00015
Fr6 -0.00001 -0.00007 -0.00016

Pd9 moved by -0.00001 0.01500 -0.00004; energy -158165.176616
Pd1 0.00020 0.00699 0.00134
Pd2 -0.00022 -0.00118 0.00093
Pd3 0.00271 0.00318 0.00265
Pd4 0.00008 -0.00056 -0.00053
Pd5 -0.00752 0.00590 -0.01268
Pd6 0.00315 0.00162 -0.00678
Pd7 0.00063 -0.00078 0.00002
Pd8 -0.00123 0.00015 0.00075
Pd9 0.00437 -0.04514 0.00938
Pd10 -0.00039 -0.00092 0.00022
Fr1 -0.00098 0.02322 0.00546
Fr2 -0.00002 0.00056 -0.00080
Fr3 -0.00127 0.00769 0.00012
Fr4 0.00012 -0.00002 -0.00069
Fr5 0.00012 -0.00064 0.00067
Fr6 0.00026 -0.00006 -0.00007

Pd9 moved by 0.00001 -0.01500 0.00004; energy -158165.176586
Pd1 0.00006 -0.00670 -0.00113
Pd2 -0.00002 0.00081 -0.00052
Pd3 -0.00210 -0.00193 -0.00278
Pd4 -0.00013 0.00121 0.00088
Pd5 0.00755 -0.00598 0.01245
Pd6 -0.00360 -0.00244 0.00659
Pd7 -0.00047 0.00136 0.00033
Pd8 0.00112 -0.00130 -0.00140
Pd9 -0.00374 0.04378 -0.00927
Pd10 0.00037 0.00104 0.00036
Fr1 0.00004 -0.02204 -0.00508
Fr2 0.00004 -0.00064 0.00039
Fr3 0.00044 -0.00809 -0.00044
Fr4 0.00014 0.00035 0.00081
Fr5 0.00001 0.00025 -0.00098
Fr6 0.00031 0.00030 -0.00020

Pd9 moved by -0.00196 -0.00130 0.01481; energy -158165.175720
Pd1 -0.01293 -0.00002 -0.00400
Pd2 0.00032 -0.00022 0.00243
Pd3 0.01951 0.00231 0.03949
Pd4 0.00041 -0.00028 0.00298
Pd5 0.01969 -0.01044 0.03847
Pd6 -0.02201 -0.00497 0.03907
Pd7 -0.00034 0.00013 0.00207
Pd8 -0.02173 0.00074 0.04002
Pd9 0.01850 0.01111 -0.15920
Pd10 -0.00044 -0.00094 0.00199
Fr1 -0.00012 0.00444 -0.00202
Fr2 -0.00013 0.00096 0.00022
Fr3 -0.00105 -0.00202 -0.00145
Fr4 0.00011 0.00072 0.00017
Fr5 0.00001 -0.00045 -0.00031
Fr6 0.00020 -0.00109 0.00008

Pd9 moved by 0.00196 0.00130 -0.01481; energy -158165.175748
Pd1 0.01315 0.00001 0.00417
Pd2 -0.00053 -0.00011 -0.00215
Pd3 -0.01749 -0.00085 -0.03739
Pd4 -0.00046 0.00099 -0.00246
Pd5 -0.02097 0.01115 -0.04069
Pd6 0.02350 0.00467 -0.04218
Pd7 0.00050 0.00043 -0.00167
Pd8 0.01981 -0.00171 -0.03779
Pd9 -0.01812 -0.01320 0.15937
Pd10 0.00041 0.00107 -0.00142
Fr1 -0.00079 -0.00410 0.00216
Fr2 0.00014 -0.00107 -0.00067
Fr3 0.00021 0.00167 0.00111
Fr4 0.00015 -0.00039 -0.00001
Fr5 0.00012 0.00007 0.00003
Fr6 0.00036 0.00139 -0.00040

Pd10 moved by 0.01500 0.00002 -0.00001; energy -158165.175729
Pd1 -0.00040 0.00001 0.00043
Pd2 0.10867 0.00130 -0.00080
Pd3 -0.00042 0.00051 0.00090
Pd4 0.01385 -0.00694 0.02150
Pd5 0.01322 0.00176 0.01903
Pd6 0.01380 0.00186 -0.01860
Pd7 0.01606 0.00054 -0.02135
Pd8 0.00102 0.00016 -0.00139
Pd9 0.00069 -0.00069 -0.00037
Pd10 -0.16807 0.00856 0.00035
Fr1 -0.00038 0.00023 0.00023
Fr2 0.00300 -0.00610 0.00120
Fr3 -0.00042 -0.00011 -0.00027
Fr4 0.00022 0.00088 -0.00004
Fr5 0.00007 0.00091 0.00075
Fr6 -0.00090 -0.00291 -0.00158

Pd10 moved by -0.01500 -0.00002 0.00001; energy -158165.175626
Pd1 0.00068 -0.00001 -0.00033
Pd2 -0.10894 -0.00019 0.00129
Pd3 0.00106 0.00078 -0.00082
Pd4 -0.01389 0.00790 -0.02191
Pd5 -0.01309 -0.00162 -0.01850
Pd6 -0.01433 -0.00264 0.01891
Pd7 -0.01564 -0.00003 0.02088
Pd8 -0.00123 -0.00126 0.00097
Pd9 -0.00020 0.00007 0.00044
Pd10 0.16786 -0.01011 0.00028
Fr1 -0.00053 0.00008 -0.00005
Fr2 -0.00296 0.00581 -0.00152
Fr3 -0.00042 -0.00020 -0.00004
Fr4 0.00004 -0.00053 0.00014
Fr5 0.00006 -0.00129 -0.00108
Fr6 0.00153 0.00321 0.00133

Pd10 moved by -0.00001 0.01500 -0.00004; energy -158165.176660
Pd1 0.00008 -0.00071 -0.00034
Pd2 -0.00065 0.00833 0.00215
Pd3 0.00022 0.00027 0.00051
Pd4 -0.00667 0.00620 -0.01117
Pd5 0.00165 0.00219 0.00169
Pd6 0.00114 0.00028 -0.00445
Pd7 0.00060 0.00156 -0.00166
Pd8 -0.00077 -0.00266 0.00004
Pd9 0.00073 -0.00129 -0.00101
Pd10 0.00960 -0.03654 0.00956
Fr1 -0.00042 0.00015 -0.00039
Fr2 -0.00382 0.00760 -0.00142
Fr3 -0.00038 -0.00037 0.00011
Fr4 0.00019 0.00054 0.00035
Fr5 0.00067 0.00184 0.00068
Fr6 -0.00218 0.01265 0.00535

Pd10 moved by 0.00001 -0.01500 0.00004; energy -158165.176656
Pd1 0.00014 0.00075 0.00053
Pd2 0.00041 -0.00902 -0.00171
Pd3 0.00045 0.00104 -0.00053
Pd4 0.00656 -0.00558 0.01143
Pd5 -0.00155 -0.00221 -0.00193
Pd6 -0.00147 -0.00090 0.00391
Pd7 -0.00055 -0.00099 0.00228
Pd8 0.00054 0.00153 -0.00054
Pd9 -0.00022 0.00067 0.00106
Pd10 -0.00945 0.03676 -0.00901
Fr1 -0.00049 0.00019 0.00055
Fr2 0.00390 -0.00779 0.00107
Fr3 -0.00046 0.00004 -0.00044
Fr4 0.00009 -0.00018 -0.00023
Fr5 -0.00055 -0.00224 -0.00099
Fr6 0.00265 -0.01205 -0.00545

Pd10 moved by -0.00196 -0.00130 0.01481; energy -158165.175713
Pd1 0.00029 -0.00116 0.00239
Pd2 -0.01549 -0.00071 -0.00419
Pd3 0.00136 0.00037 0.00122
Pd4 0.02032 -0.01104 0.03873
Pd5 0.01740 0.00159 0.03565
Pd6 -0.02158 -0.00330 0.03875
Pd7 -0.02250 0.00041 0.03995
Pd8 -0.00122 -0.00125 0.00202
Pd9 -0.00047 -0.00025 0.00181
Pd10 0.02107 0.01048 -0.15862
Fr1 -0.00052 0.00042 0.00022
Fr2 0.00179 -0.00397 -0.00017
Fr3 -0.00032 -0.00023 -0.00020
Fr4 0.00006 -0.00169 0.00016
Fr5 0.00065 0.00252 0.00144
Fr6 -0.00084 0.00780 0.00083

Pd10 moved by 0.00196 0.00130 -0.01481; energy -158165.175760
Pd1 -0.00008 0.00126 -0.00202
Pd2 0.01517 0.00009 0.00462
Pd3 -0.00063 0.00093 -0.00137
Pd4 -0.02176 0.01247 -0.04048
Pd5 -0.01603 -0.00146 -0.03388
Pd6 0.01952 0.00237 -0.03649
Pd7 0.02454 0.00017 -0.04241
Pd8 0.00098 0.00014 -0.00253
Pd9 0.00094 -0.00039 -0.00170
Pd10 -0.02106 -0.01099 0.15966
Fr1 -0.00038 -0.00010 -0.00005
Fr2 -0.00174 0.00383 -0.00026
Fr3 -0.00052 -0.00008 -0.00010
Fr4 0.00021 0.00209 -0.00007
Fr5 -0.00054 -0.00297 -0.00181
Fr6 0.00137 -0.00741 -0.00114

Fr1 moved by 0.01500 0.00002 -0.00001; energy -158165.176875
Pd1 0.00721 0.00083 0.00048
Pd2 -0.00014 -0.00027 0.00033
Pd3 0.00074 -0.00192 0.00151
Pd4 -0.00005 0.00037 0.00011
Pd5 0.00007 0.00058 0.00056
Pd6 -0.00012 -0.00035 -0.00025
Pd7 0.00023 0.00027 0.00016
Pd8 -0.00004 0.00164 -0.00151
Pd9 -0.00285 -0.00076 -0.00008
Pd10 0.00007 0.00010 0.00026
Fr1 -0.00839 -0.00076 0.00048
Fr2 -0.00002 0.00000 -0.00019
Fr3 0.00035 -0.00007 -0.00017
Fr4 0.00159 0.00015 -0.00027
Fr5 -0.00010 -0.00010 -0.00012
Fr6 0.00146 0.00025 -0.00132

Fr1 moved by -0.01500 -0.00002 0.00001; energy -158165.176873
Pd1 -0.00697 -0.00093 -0.00036
Pd2 -0.00010 -0.00010 0.00011
Pd3 -0.00010 0.00320 -0.00148
Pd4 0.00002 0.00026 0.00024
Pd5 0.00007 -0.00061 -0.00072
Pd6 -0.00028 -0.00034 -0.00016
Pd7 -0.00008 0.00029 0.00017
Pd8 -0.00013 -0.00276 0.00110
Pd9 0.00331 0.00022 0.00013
Pd10 -0.00009 0.00003 0.00038
Fr1 0.00750 0.00118 -0.00029
Fr2 0.00005 -0.00005 -0.00021
Fr3 -0.00119 -0.00023 -0.00015
Fr4 -0.00133 0.00016 0.00045
Fr5 0.00023 -0.00026 -0.00018
Fr6 -0.00090 -0.00001 0.00099

Fr1 moved by -0.00001 0.01500 -0.00004; energy -158165.176528
Pd1 0.00176 0.00720 0.00312
Pd2 -0.00013 -0.00011 0.00030
Pd3 -0.00346 0.00688 -0.00468
Pd4 0.00006 -0.00013 -0.00011
Pd5 0.00111 0.00196 0.00293
Pd6 -0.00074 -0.00013 0.00149
Pd7 0.00003 -0.00015 -0.00046
Pd8 0.00296 0.00531 -0.00486
Pd9 -0.00040 0.02184 0.00609
Pd10 0.00006 0.00005 0.00057
Fr1 -0.00136 -0.04915 -0.00362
Fr2 0.00005 0.00048 -0.00010
Fr3 -0.00059 0.00645 -0.00021
Fr4 0.00019 -0.00138 0.00026
Fr5 0.00014 0.00223 0.00064
Fr6 0.00031 -0.00139 -0.00137

Fr1 moved by 0.00001 -0.01500 0.00004; energy -158165.176590
Pd1 -0.00156 -0.00730 -0.00304
Pd2 -0.00011 -0.00028 0.00015
Pd3 0.00426 -0.00578 0.00487
Pd4 -0.00009 0.00076 0.00048
Pd5 -0.00102 -0.00203 -0.00317
Pd6 0.00038 -0.00060 -0.00195
Pd7 0.00011 0.00070 0.00081
Pd8 -0.00329 -0.00665 0.00460
Pd9 0.00091 -0.02343 -0.00636
Pd10 -0.00008 0.00008 0.00004
Fr1 0.00046 0.05101 0.00396
Fr2 -0.00003 -0.00054 -0.00031
Fr3 -0.00025 -0.00671 -0.00011
Fr4 0.00008 0.00172 -0.00016
Fr5 -0.00001 -0.00258 -0.00091
Fr6 0.00025 0.00163 0.00110

Fr1 moved by -0.00196 -0.00130 0.01481; energy -158165.176868
Pd1 -0.00060 0.00079 -0.00096
Pd2 -0.00023 -0.00050 0.00007
Pd3 0.00210 -0.00157 0.00115
Pd4 -0.00001 0.00117 0.00011
Pd5 0.00084 0.00049 0.00137
Pd6 -0.00033 -0.00078 0.00001
Pd7 0.00004 0.00091 0.00030
Pd8 -0.00158 -0.00307 0.00121
Pd9 0.00049 0.00304 -0.00215
Pd10 0.00011 -0.00040 0.00040
Fr1 0.00103 0.00085 -0.00936
Fr2 -0.00001 0.00001 0.00011
Fr3 -0.00051 -0.00078 -0.00082
Fr4 -0.00041 -0.00086 0.00392
Fr5 0.00011 0.00037 0.00053
Fr6 -0.00104 0.00030 0.00411

Fr1 moved by 0.00196 0.00130 -0.01481; energy -158165.176857
Pd1 0.00087 -0.00073 0.00115
Pd2 -0.00002 0.00012 0.00036
Pd3 -0.00140 0.00285 -0.00115
Pd4 -0.00002 -0.00053 0.00024
Pd5 -0.00074 -0.00057 -0.00153
Pd6 -0.00006 0.00007 -0.00039
Pd7 0.00010 -0.00035 0.00005
Pd8 0.00134 0.00189 -0.00164
Pd9 -0.00002 -0.00357 0.00222
Pd10 -0.00013 0.00054 0.00021
Fr1 -0.00197 -0.00051 0.00951
Fr2 0.00003 -0.00007 -0.00051
Fr3 -0.00033 0.00047 0.00051
Fr4 0.00065 0.00117 -0.00372
Fr5 0.00001 -0.00073 -0.00082
Fr6 0.00165 -0.00006 -0.00450

Fr2 moved by 0.01500 0.00002 -0.00001; energy -158165.176876
Pd1 0.00039 0.00005 0.00004
Pd2 -0.00141 0.00247 -0.00078
Pd3 0.00034 0.00067 -0.00008
Pd4 0.00028 0.00030 0.00013
Pd5 -0.00119 -0.00241 -0.00151
Pd6 0.00283 0.00311 0.00233
Pd7 -0.00012 0.00032 0.00003
Pd8 -0.00006 -0.00062 0.00022
Pd9 0.00003 -0.00034 -0.00015
Pd10 0.00298 -0.00373 0.00212
Fr1 -0.00049 0.00020 0.00006
Fr2 -0.00689 -0.00020 0.00033
Fr3 0.00073 0.00000 -0.00126
Fr4 0.00005 0.00027 0.00007
Fr5 0.00125 -0.00015 -0.00135
Fr6 0.00127 0.00004 -0.00020

Fr2 moved by -0.01500 -0.00002 0.00001; energy -158165.176888
Pd1 -0.00014 -0.00001 0.00014
Pd2 0.00112 -0.00287 0.00121
Pd3 0.00034 0.00063 0.00009
Pd4 -0.00032 0.00034 0.00022
Pd5 0.00135 0.00235 0.00137
Pd6 -0.00324 -0.00372 -0.00264
Pd7 0.00027 0.00025 0.00032
Pd8 -0.00015 -0.00049 -0.00065
Pd9 0.00043 -0.00027 0.00018
Pd10 -0.00298 0.00396 -0.00156
Fr1 -0.00042 0.00012 0.00011
Fr2 0.00691 0.00004 -0.00075
Fr3 -0.00156 -0.00031 0.00098
Fr4 0.00022 0.00005 0.00006
Fr5 -0.00113 -0.00021 0.00102
Fr6 -0.00070 0.00018 -0.00009

Fr2 moved by -0.00001 0.01500 -0.00004; energy -158165.176611
Pd1 -0.00003 -0.00003 0.00123
Pd2 0.00333 0.01472 -0.00577
Pd3 0.00028 0.00064 -0.00008
Pd4 0.00018 0.00015 -0.00108
Pd5 -0.00304 0.01281 0.00852
Pd6 0.00536 0.00596 0.00513
Pd7 -0.00013 0.00072 -0.00102
Pd8 -0.00007 -0.00056 -0.00020
Pd9 0.00040 0.00030 0.00114
Pd10 -0.00608 0.00785 -0.00383
Fr1 -0.00043 0.00067 0.00018
Fr2 -0.00004 -0.04911 -0.00352
Fr3 -0.00036 -0.00165 -0.00123
Fr4 0.00024 0.00236 0.00083
Fr5 0.00019 -0.00169 -0.00007
Fr6 0.00020 0.00684 -0.00022

Fr2 moved by 0.00001 -0.01500 0.00004; energy -158165.176532
Pd1 0.00027 0.00008 -0.00103
Pd2 -0.00342 -0.01450 0.00597
Pd3 0.00040 0.00067 0.00008
Pd4 -0.00020 0.00052 0.00139
Pd5 0.00303 -0.01240 -0.00831
Pd6 -0.00560 -0.00652 -0.00535
Pd7 0.00026 -0.00012 0.00130
Pd8 -0.00013 -0.00055 -0.00023
Pd9 0.00008 -0.00091 -0.00106
Pd10 0.00587 -0.00752 0.00431
Fr1 -0.00048 -0.00035 0.00000
Fr2 0.00008 0.04767 0.00301
Fr3 -0.00048 0.00133 0.00090
Fr4 0.00001 -0.00205 -0.00072
Fr5 -0.00007 0.00131 -0.00020
Fr6 0.00037 -0.00666 -0.00006

Fr2 moved by -0.00196 -0.00130 0.01481; energy -158165.176841
Pd1 0.00007 -0.00024 0.00045
Pd2 -0.00109 -0.00462 0.00008
Pd3 0.00058 0.00064 0.00023
Pd4 -0.00007 0.00040 0.00054
Pd5 -0.00092 0.00463 0.00057
Pd6 0.00131 0.00112 0.00027
Pd7 0.00023 0.00069 0.00061
Pd8 -0.00033 -0.00053 -0.00043
Pd9 0.00040 -0.00093 0.00037
Pd10 0.00147 -0.00133 0.00055
Fr1 -0.00044 0.00022 0.00040
Fr2 0.00145 0.00086 -0.01147
Fr3 -0.00175 0.00016 0.00413
Fr4 0.00018 0.00072 0.00063
Fr5 -0.00120 -0.00126 0.00398
Fr6 0.00011 -0.00053 -0.00090

Fr2 moved by 0.00196 0.00130 -0.01481; energy -158165.176856
Pd1 0.00018 0.00028 -0.00028
Pd2 0.00084 0.00427 0.00041
Pd3 0.00010 0.00066 -0.00022
Pd4 0.00003 0.00024 -0.00019
Pd5 0.00105 -0.00463 -0.00075
Pd6 -0.00171 -0.00181 -0.00068
Pd7 -0.00010 -0.00011 -0.00029
Pd8 0.00012 -0.00059 -0.00001
Pd9 0.00008 0.00033 -0.00032
Pd10 -0.00147 0.00145 0.00009
Fr1 -0.00047 0.00010 -0.00023
Fr2 -0.00143 -0.00101 0.01107
Fr3 0.00086 -0.00048 -0.00435
Fr4 0.00008 -0.00040 -0.00050
Fr5 0.00137 0.00091 -0.00437
Fr6 0.00046 0.00077 0.00061

Fr3 moved by 0.01500 0.00002 -0.00001; energy -158165.176861
Pd1 -0.00299 0.00044 0.00006
Pd2 -0.00001 -0.00023 0.00017
Pd3 0.00041 -0.00122 -0.00159
Pd4 0.00009 0.00031 0.00017
Pd5 0.00015 0.00001 -0.00012
Pd6 -0.00018 -0.00108 0.00039
Pd7 0.00002 0.00024 0.00012
Pd8 0.00029 0.00163 0.00165
Pd9 0.00732 -0.00107 0.00022
Pd10 -0.00001 0.00011 0.00040
Fr1 0.00032 0.00000 0.00009
Fr2 0.00115 0.00003 -0.00139
Fr3 -0.00829 0.00055 0.00033
Fr4 0.00002 0.00016 0.00008
Fr5 0.00152 -0.00013 -0.00048
Fr6 0.00020 0.00024 -0.00010

Fr3 moved by -0.01500 -0.00002 0.00001; energy -158165.176889
Pd1 0.00323 -0.00049 0.00011
Pd2 -0.00023 -0.00016 0.00027
Pd3 0.00029 0.00253 0.00162
Pd4 -0.00012 0.00033 0.00018
Pd5 -0.00004 -0.00004 -0.00003
Pd6 -0.00019 0.00039 -0.00077
Pd7 0.00012 0.00032 0.00024
Pd8 -0.00052 -0.00274 -0.00206
Pd9 -0.00686 0.00060 -0.00023
Pd10 -0.00001 0.00002 0.00020
Fr1 -0.00123 0.00032 0.00010
Fr2 -0.00114 -0.00008 0.00095
Fr3 0.00746 -0.00096 -0.00065
Fr4 0.00024 0.00016 0.00005
Fr5 -0.00139 -0.00023 0.00022
Fr6 0.00037 0.00000 -0.00019

Fr3 moved by -0.00001 0.01500 -0.00004; energy -158165.176590
Pd1 0.00071 0.02446 -0.00141
Pd2 -0.00031 -0.00031 -0.00018
Pd3 -0.00239 0.00520 0.00536
Pd4 0.00000 0.00014 0.00074
Pd5 0.00076 0.00031 -0.00186
Pd6 -0.00150 0.00223 -0.00330
Pd7 0.00001 0.00031 0.00040
Pd8 0.00329 0.00435 0.00530
Pd9 -0.00139 0.00766 -0.00139
Pd10 0.00004 -0.00014 0.00022
Fr1 -0.00038 0.00672 0.00005
Fr2 0.00017 -0.00152 0.00002
Fr3 0.00040 -0.05076 -0.00343
Fr4 0.00013 0.00078 0.00017
Fr5 0.00006 -0.00173 -0.00132
Fr6 0.00039 0.00232 0.00062

Fr3 moved by 0.00001 -0.01500 0.00004; energy -158165.176532
Pd1 -0.00043 -0.02336 0.00151
Pd2 0.00006 -0.00007 0.00061
Pd3 0.00297 -0.00377 -0.00517
Pd4 -0.00004 0.00050 -0.00038
Pd5 -0.00060 -0.00029 0.00165
Pd6 0.00106 -0.00284 0.00279
Pd7 0.00013 0.00025 -0.00005
Pd8 -0.00339 -0.00535 -0.00555
Pd9 0.00182 -0.00812 0.00138
Pd10 -0.00006 0.00027 0.00040
Fr1 -0.00052 -0.00645 0.00014
Fr2 -0.00015 0.00145 -0.00040
Fr3 -0.00122 0.04888 0.00302
Fr4 0.00013 -0.00046 -0.00004
Fr5 0.00007 0.00137 0.00100
Fr6 0.00017 -0.00209 -0.00094

Fr3 moved by -0.00196 -0.00130 0.01481; energy -158165.176861
Pd1 0.00038 -0.00264 -0.00259
Pd2 -0.00001 0.00024 0.00045
Pd3 -0.00109 0.00276 0.00173
Pd4 -0.00004 -0.00040 0.00016
Pd5 -0.00007 0.00027 0.00020
Pd6 0.00061 -0.00126 0.00116
Pd7 0.00009 -0.00059 -0.00003
Pd8 0.00159 0.00138 0.00124
Pd9 -0.00052 -0.00062 -0.00114
Pd10 -0.00012 0.00035 0.00025
Fr1 -0.00057 -0.00043 -0.00058
Fr2 -0.00123 -0.00094 0.00389
Fr3 0.00101 0.00083 -0.00940
Fr4 0.00016 0.00021 0.00043
Fr5 -0.00049 0.00017 0.00382
Fr6 0.00029 0.00068 0.00041

Fr3 moved by 0.00196 0.00130 -0.01481; energy -158165.176866
Pd1 -0.00014 0.00258 0.00279
Pd2 -0.00024 -0.00063 -0.00001
Pd3 0.00174 -0.00140 -0.00170
Pd4 0.00000 0.00104 0.00019
Pd5 0.00020 -0.00029 -0.00034
Pd6 -0.00103 0.00062 -0.00156
Pd7 0.00006 0.00115 0.00037
Pd8 -0.00177 -0.00246 -0.00167
Pd9 0.00100 -0.00002 0.00119
Pd10 0.00011 -0.00023 0.00035
Fr1 -0.00034 0.00076 0.00075
Fr2 0.00130 0.00090 -0.00438
Fr3 -0.00187 -0.00115 0.00908
Fr4 0.00010 0.00011 -0.00030
Fr5 0.00060 -0.00053 -0.00404
Fr6 0.00027 -0.00045 -0.00071

Fr4 moved by 0.01500 0.00002 -0.00001; energy -158165.176885
Pd1 0.00007 -0.00002 0.00003
Pd2 -0.00013 -0.00095 0.00082
Pd3 0.00074 0.00277 0.00181
Pd4 0.00714 -0.00055 0.00040
Pd5 0.00006 0.00003 0.00003
Pd6 -0.00008 -0.00038 -0.00024
Pd7 -0.00305 0.00075 0.00014
Pd8 -0.00005 -0.00238 -0.00179
Pd9 0.00034 -0.00032 0.00001
Pd10 0.00009 0.00011 0.00025
Fr1 0.00100 0.00021 -0.00028
Fr2 -0.00007 0.00009 -0.00016
Fr3 -0.00053 -0.00015 -0.00014
Fr4 -0.00781 0.00095 0.00054
Fr5 0.00083 -0.00033 -0.00016
Fr6 0.00144 0.00017 -0.00128

Fr4 moved by -0.01500 -0.00002 0.00001; energy -158165.176864
Pd1 0.00018 0.00005 0.00014
Pd2 -0.00014 0.00057 -0.00037
Pd3 -0.00004 -0.00149 -0.00182
Pd4 -0.00717 0.00104 -0.00002
Pd5 0.00007 -0.00006 -0.00017
Pd6 -0.00031 -0.00031 -0.00015
Pd7 0.00320 -0.00012 0.00019
Pd8 -0.00018 0.00125 0.00133
Pd9 0.00013 -0.00030 0.00002
Pd10 -0.00010 0.00001 0.00038
Fr1 -0.00191 0.00011 0.00041
Fr2 0.00010 -0.00015 -0.00025
Fr3 -0.00031 -0.00016 -0.00017
Fr4 0.00806 -0.00055 -0.00040
Fr5 -0.00070 -0.00002 -0.00015
Fr6 -0.00086 0.00006 0.00102

Fr4 moved by -0.00001 0.01500 -0.00004; energy -158165.176531
Pd1 0.00006 0.00003 0.00030
Pd2 -0.00143 0.00238 -0.00282
Pd3 0.00356 0.00535 0.00528
Pd4 -0.00153 0.00814 -0.00111
Pd5 0.00011 -0.00024 -0.00016
Pd6 -0.00038 -0.00048 -0.00058
Pd7 0.00060 0.02375 -0.00111
Pd8 -0.00268 0.00373 0.00487
Pd9 0.00026 -0.00049 0.00055
Pd10 0.00068 0.00039 -0.00145
Fr1 -0.00046 -0.00139 -0.00107
Fr2 0.00012 0.00218 0.00058
Fr3 -0.00042 0.00046 -0.00006
Fr4 0.00093 -0.04894 -0.00309
Fr5 0.00013 0.00643 -0.00020
Fr6 0.00044 -0.00136 0.00006

Fr4 moved by 0.00001 -0.01500 0.00004; energy -158165.176589
Pd1 0.00019 0.00000 -0.00014
Pd2 0.00123 -0.00285 0.00338
Pd3 -0.00298 -0.00417 -0.00545
Pd4 0.00154 -0.00766 0.00149
Pd5 0.00002 0.00020 0.00004
Pd6 -0.00002 -0.00021 0.00021
Pd7 -0.00049 -0.02426 0.00152
Pd8 0.00256 -0.00497 -0.00548
Pd9 0.00021 -0.00013 -0.00054
Pd10 -0.00073 -0.00032 0.00213
Fr1 -0.00045 0.00172 0.00127
Fr2 -0.00010 -0.00223 -0.00097
Fr3 -0.00042 -0.00078 -0.00026
Fr4 -0.00069 0.05083 0.00331
Fr5 -0.00001 -0.00674 -0.00012
Fr6 0.00013 0.00161 -0.00038

Fr4 moved by -0.00196 -0.00130 0.01481; energy -158165.176865
Pd1 0.00014 -0.00084 -0.00011
Pd2 0.00074 -0.00120 0.00161
Pd3 0.00198 0.00253 0.00146
Pd4 -0.00081 0.00005 -0.00103
Pd5 -0.00005 0.00029 -0.00012
Pd6 -0.00008 0.00011 0.00003
Pd7 0.00034 -0.00217 -0.00255
Pd8 -0.00148 0.00142 0.00146
Pd9 0.00022 -0.00103 -0.00001
Pd10 -0.00017 0.00031 0.00061
Fr1 -0.00099 0.00050 0.00398
Fr2 0.00002 0.00054 0.00036
Fr3 -0.00040 -0.00011 0.00021
Fr4 0.00157 0.00118 -0.00911
Fr5 -0.00005 -0.00078 -0.00081
Fr6 -0.00098 -0.00080 0.00400

Fr4 moved by 0.00196 0.00130 -0.01481; energy -158165.176863
Pd1 0.00011 0.00089 0.00029
Pd2 -0.00096 0.00078 -0.00115
Pd3 -0.00133 -0.00126 -0.00145
Pd4 0.00076 0.00061 0.00136
Pd5 0.00018 -0.00031 -0.00002
Pd6 -0.00031 -0.00079 -0.00042
Pd7 -0.00019 0.00283 0.00287
Pd8 0.00130 -0.00259 -0.00191
Pd9 0.00026 0.00042 0.00003
Pd10 0.00015 -0.00019 0.00002
Fr1 0.00010 -0.00018 -0.00388
Fr2 0.00000 -0.00059 -0.00076
Fr3 -0.00045 -0.00020 -0.00053
Fr4 -0.00129 -0.00086 0.00924
Fr5 0.00018 0.00042 0.00052
Fr6 0.00150 0.00103 -0.00421

Fr5 moved by 0.01500 0.00002 -0.00001; energy -158165.176867
Pd1 0.00028 0.00001 0.00008
Pd2 -0.00004 -0.00020 0.00016
Pd3 0.00038 0.00281 -0.00128
Pd4 -0.00311 -0.00018 0.00007
Pd5 0.00014 0.00002 -0.00013
Pd6 -0.00022 -0.00042 -0.00008
Pd7 0.00723 0.00121 0.00060
Pd8 0.00031 -0.00304 0.00125
Pd9 0.00020 -0.00025 -0.00005
Pd10 -0.00001 0.00068 0.00097
Fr1 -0.00062 0.00024 0.00012
Fr2 0.00121 0.00010 -0.00132
Fr3 0.00103 -0.00016 -0.00054
Fr4 0.00090 0.00023 0.00006
Fr5 -0.00793 -0.00118 0.00022
Fr6 0.00025 0.00014 -0.00014

Fr5 moved by -0.01500 -0.00002 0.00001; energy -158165.176881
Pd1 -0.00003 0.00002 0.00009
Pd2 -0.00020 -0.00017 0.00028
Pd3 0.00027 -0.00149 0.00127
Pd4 0.00309 0.00074 0.00026
Pd5 -0.00002 -0.00006 -0.00001
Pd6 -0.00017 -0.00027 -0.00029
Pd7 -0.00708 -0.00050 -0.00019
Pd8 -0.00049 0.00195 -0.00170
Pd9 0.00026 -0.00037 0.00007
Pd10 -0.00002 -0.00055 -0.00035
Fr1 -0.00029 0.00008 0.00005
Fr2 -0.00117 -0.00016 0.00095
Fr3 -0.00188 -0.00015 0.00018
Fr4 -0.00064 0.00008 0.00007
Fr5 0.00805 0.00073 -0.00053
Fr6 0.00032 0.00009 -0.00016

Fr5 moved by -0.00001 0.01500 -0.00004; energy -158165.176589
Pd1 0.00009 -0.00040 -0.00055
Pd2 -0.00072 0.00011 0.00201
Pd3 0.00347 0.00659 -0.00476
Pd4 -0.00067 0.02360 0.00640
Pd5 0.00014 -0.00003 0.00021
Pd6 -0.00021 -0.00026 -0.00011
Pd7 0.00170 0.00764 0.00322
Pd8 -0.00396 0.00577 -0.00505
Pd9 0.00031 -0.00075 -0.00028
Pd10 0.00111 0.00213 0.00346
Fr1 -0.00038 0.00256 0.00085
Fr2 0.00005 -0.00153 -0.00145
Fr3 -0.00037 -0.00171 0.00007
Fr4 -0.00004 0.00672 0.00002
Fr5 -0.00083 -0.05106 -0.00401
Fr6 0.00032 0.00063 -0.00004

Fr5 moved by 0.00001 -0.01500 0.00004; energy -158165.176528
Pd1 0.00016 0.00045 0.00071
Pd2 0.00044 -0.00044 -0.00150
Pd3 -0.00268 -0.00507 0.00459
Pd4 0.00060 -0.02197 -0.00576
Pd5 -0.00001 0.00000 -0.00034
Pd6 -0.00018 -0.00043 -0.00027
Pd7 -0.00151 -0.00695 -0.00280
Pd8 0.00363 -0.00669 0.00444
Pd9 0.00017 0.00014 0.00030
Pd10 -0.00109 -0.00196 -0.00274
Fr1 -0.00053 -0.00225 -0.00070
Fr2 -0.00002 0.00148 0.00102
Fr3 -0.00047 0.00138 -0.00036
Fr4 0.00030 -0.00645 0.00012
Fr5 0.00096 0.04916 0.00355
Fr6 0.00025 -0.00039 -0.00025

Fr5 moved by -0.00196 -0.00130 0.01481; energy -158165.176857
Pd1 0.00010 0.00066 0.00021
Pd2 -0.00028 -0.00060 0.00045
Pd3 -0.00109 -0.00175 0.00142
Pd4 0.00025 0.00344 -0.00207
Pd5 0.00019 -0.00050 0.00002
Pd6 -0.00031 -0.00067 -0.00034
Pd7 -0.00070 0.00100 -0.00093
Pd8 0.00161 -0.00274 0.00095
Pd9 0.00023 0.00054 -0.00005
Pd10 0.00081 0.00065 0.00178
Fr1 -0.00041 0.00071 0.00076
Fr2 -0.00134 0.00015 0.00413
Fr3 -0.00095 -0.00115 0.00362
Fr4 0.00004 -0.00047 -0.00060
Fr5 0.00157 0.00051 -0.00950
Fr6 0.00026 0.00016 0.00016

Fr5 moved by 0.00196 0.00130 -0.01481; energy -158165.176868
Pd1 0.00015 -0.00062 -0.00004
Pd2 0.00002 0.00022 0.00000
Pd3 0.00179 0.00310 -0.00142
Pd4 -0.00027 -0.00291 0.00238
Pd5 -0.00005 0.00046 -0.00016
Pd6 -0.00009 -0.00003 -0.00004
Pd7 0.00082 -0.00047 0.00125
Pd8 -0.00185 0.00166 -0.00138
Pd9 0.00023 -0.00116 0.00008
Pd10 -0.00081 -0.00049 -0.00114
Fr1 -0.00050 -0.00039 -0.00059
Fr2 0.00131 -0.00022 -0.00444
Fr3 0.00013 0.00086 -0.00401
Fr4 0.00022 0.00078 0.00073
Fr5 -0.00142 -0.00088 0.00923
Fr6 0.00031 0.00008 -0.00046

Fr6 moved by 0.01500 0.00002 -0.00001; energy -158165.176892
Pd1 -0.00007 0.00005 -0.00005
Pd2 0.00282 0.00323 0.00270
Pd3 0.00038 0.00059 0.00044
Pd4 -0.00022 0.00028 0.00000
Pd5 0.00313 -0.00386 0.00177
Pd6 -0.00150 0.00230 -0.00115
Pd7 0.00034 0.00031 0.00012
Pd8 -0.00010 -0.00053 -0.00030
Pd9 0.00053 -0.00033 -0.00003
Pd10 -0.00125 -0.00233 -0.00117
Fr1 0.00073 0.00019 -0.00110
Fr2 0.00100 -0.00010 -0.00026
Fr3 -0.00050 -0.00005 -0.00015
Fr4 0.00128 0.00031 -0.00105
Fr5 0.00003 -0.00014 -0.00017
Fr6 -0.00661 0.00007 0.00040

Fr6 moved by -0.01500 -0.00002 0.00001; energy -158165.176872
Pd1 0.00031 -0.00001 0.00023
Pd2 -0.00306 -0.00368 -0.00233
Pd3 0.00029 0.00071 -0.00043
Pd4 0.00018 0.00036 0.00034
Pd5 -0.00302 0.00373 -0.00185
Pd6 0.00114 -0.00297 0.00077
Pd7 -0.00019 0.00025 0.00023
Pd8 -0.00010 -0.00058 -0.00014
Pd9 -0.00006 -0.00029 0.00006
Pd10 0.00119 0.00248 0.00180
Fr1 -0.00163 0.00013 0.00131
Fr2 -0.00098 0.00006 -0.00015
Fr3 -0.00034 -0.00027 -0.00017
Fr4 -0.00102 0.00001 0.00115
Fr5 0.00010 -0.00022 -0.00012
Fr6 0.00718 0.00027 -0.00068

Fr6 moved by -0.00001 0.01500 -0.00004; energy -158165.176534
Pd1 -0.00008 0.00045 -0.00108
Pd2 0.00530 0.00599 0.00541
Pd3 0.00037 0.00063 0.00003
Pd4 0.00013 0.00089 0.00122
Pd5 -0.00578 0.00754 -0.00401
Pd6 0.00306 0.01422 -0.00591
Pd7 -0.00007 0.00022 0.00128
Pd8 -0.00017 -0.00058 -0.00030
Pd9 0.00043 -0.00051 -0.00122
Pd10 -0.00301 0.01220 0.00851
Fr1 -0.00032 -0.00133 0.00013
Fr2 -0.00007 0.00675 -0.00029
Fr3 -0.00030 0.00205 0.00063
Fr4 0.00019 -0.00132 -0.00098
Fr5 0.00009 0.00033 -0.00006
Fr6 0.00023 -0.04756 -0.00335

Fr6 moved by 0.00001 -0.01500 0.00004; energy -158165.176610
Pd1 0.00034 -0.00044 0.00132
Pd2 -0.00571 -0.00650 -0.00514
Pd3 0.00031 0.00067 -0.00001
Pd4 -0.00017 -0.00026 -0.00092
Pd5 0.00610 -0.00776 0.00401
Pd6 -0.00361 -0.01550 0.00576
Pd7 0.00022 0.00033 -0.00097
Pd8 -0.00004 -0.00053 -0.00013
Pd9 0.00003 -0.00013 0.00128
Pd10 0.00312 -0.01251 -0.00823
Fr1 -0.00059 0.00168 0.00002
Fr2 0.00009 -0.00675 -0.00013
Fr3 -0.00054 -0.00235 -0.00093
Fr4 0.00007 0.00165 0.00114
Fr5 0.00004 -0.00069 -0.00024
Fr6 0.00032 0.04919 0.00316

Fr6 moved by -0.00196 -0.00130 0.01481; energy -158165.176850
Pd1 0.00030 0.00039 0.00057
Pd2 0.00144 0.00130 0.00074
Pd3 0.00011 0.00069 -0.00020
Pd4 0.00013 -0.00034 0.00047
Pd5 0.00148 -0.00136 0.00012
Pd6 -0.00113 -0.00483 -0.00046
Pd7 0.00002 0.00002 0.00054
Pd8 0.00014 -0.00056 0.00001
Pd9 0.00019 -0.00022 0.00038
Pd10 -0.00103 0.00463 0.00106
Fr1 -0.00178 -0.00093 0.00433
Fr2 -0.00017 -0.00068 -0.00095
Fr3 -0.00037 0.00041 0.00041
Fr4 -0.00113 0.00050 0.00423
Fr5 0.00008 -0.00012 0.00017
Fr6 0.00172 0.00111 -0.01140

Fr6 moved by 0.00196 0.00130 -0.01481; energy -158165.176847
Pd1 -0.00004 -0.00038 -0.00037
Pd2 -0.00168 -0.00168 -0.00028
Pd3 0.00056 0.00062 0.00021
Pd4 -0.00017 0.00096 -0.00015
Pd5 -0.00137 0.00134 -0.00028
Pd6 0.00074 0.00411 0.00003
Pd7 0.00013 0.00054 -0.00020
Pd8 -0.00035 -0.00055 -0.00044
Pd9 0.00028 -0.00040 -0.00035
Pd10 0.00101 -0.00454 -0.00040
Fr1 0.00082 0.00123 -0.00406
Fr2 0.00019 0.00062 0.00055
Fr3 -0.00047 -0.00072 -0.00072
Fr4 0.00144 -0.00018 -0.00419
Fr5 0.00005 -0.00024 -0.00047
Fr6 -0.00116 -0.00078 0.01111
```

The force constants are Φ(iα, jβ) = −ΔF(jβ)/Δu(iα), with the forces at rest taken off. In the first cell the force on Pd1 changes by -0.14761 eV/Å along its shift, so its spring that way is 0.14761/0.015 = 9.840 eV/Å² from this one sense. The two senses are averaged, and symmetry supplies the other atoms.

An exact Φ is symmetric, and each row sums to zero over the atoms, since moving the whole crystal costs nothing. The raw one is asymmetric by 0.00028 eV/Å² in root mean square and 0.0015 at most, and its sums miss zero by up to 0.0061. Both faults were taken out. That repair, weighted by the masses and applied to a mode's eigenvector, measures the mode's noise, which is taken as no less than the root-mean-square asymmetry divided by the mode's mean mass, weighted by the squared displacements. For the lowest mode its size is 3.46e-06 eV/Å²/amu, which is worth 521.47 × √3.46e-06 = 1.0 cm⁻¹. A mode whose frequency is under its own noise can't be told from zero.

Each site's own block of Φ gives the springs that hold it when all other atoms stand still, and the frequencies at which it would rattle alone:

| Site | Atoms | Principal springs (eV/Å²) | Lone frequencies (cm⁻¹) |
| --- | --- | --- | --- |
| Pd1 | 1 | 2.91 9.84 10.78 | 86 159 166 |
| Pd2 | 1 | 2.36 10.68 11.22 | 78 165 169 |
| Pd3 | 1 | 1.47 10.75 12.55 | 61 166 179 |
| Pd4 | 1 | 2.91 9.83 10.76 | 86 159 166 |
| Pd5 | 1 | 2.38 10.72 11.20 | 78 166 169 |
| Pd6 | 1 | 2.38 10.69 11.18 | 78 165 169 |
| Pd7 | 1 | 2.92 9.83 10.78 | 86 159 166 |
| Pd8 | 1 | 1.47 10.75 12.55 | 61 166 179 |
| Pd9 | 1 | 2.91 9.84 10.75 | 86 159 166 |
| Pd10 | 1 | 2.35 10.73 11.25 | 78 166 170 |
| Fr1 | 1 | 0.52 0.64 3.36 | 25 28 64 |
| Fr2 | 1 | 0.46 0.76 3.25 | 24 30 63 |
| Fr3 | 1 | 0.52 0.63 3.34 | 25 28 64 |
| Fr4 | 1 | 0.52 0.62 3.34 | 25 28 64 |
| Fr5 | 1 | 0.52 0.64 3.37 | 25 28 64 |
| Fr6 | 1 | 0.46 0.76 3.24 | 24 30 63 |

### The modes

Where an element has no stable isotope, one isotope's mass is used: Fr-223. Dividing Φ by the square roots of the two masses gives the dynamical matrix, whose eigenvalues are the squared frequencies. Three are the crystal's rigid translations, which leaves 45 optical modes. The matrix was first split by the point group's representations, so that each mode has a label however close two frequencies lie. By symmetry the optical modes are 45A, allowed in both Raman and infrared spectra.

For the highest mode the eigenvalue is 0.2119 eV/Å²/amu, and 521.47 × √0.2119 = 240.0 cm⁻¹. The number of atoms that take part is the inverse of the sum of the squares of their shares of the kinetic energy.

| Mode | cm⁻¹ | THz | Symmetry | Allowed in | Atoms taking part | Kinetic energy and motion |
| --- | --- | --- | --- | --- | --- | --- |
| 1 | 4.0 | 0.12 | A | Raman and infrared | 13.5 | Fr 50%, Pd 50% |
| 2 | 9.6 | 0.29 | A | Raman and infrared | 6.1 | Fr 99% |
| 3 | 13.1 | 0.39 | A | Raman and infrared | 11.4 | Fr 54%, Pd 46% |
| 4 | 18.9 | 0.57 | A | Raman and infrared | 8.9 | Fr 73%, Pd 27% |
| 5 | 21.5 | 0.64 | A | Raman and infrared | 3.3 | Fr 93% |
| 6 | 21.6 | 0.65 | A | Raman and infrared | 3.8 | Fr 98% |
| 7 | 22.7 | 0.68 | A | Raman and infrared | 4.9 | Fr 89% |
| 8 | 26.6 | 0.80 | A | Raman and infrared | 6.0 | Fr 90% |
| 9 | 27.8 | 0.83 | A | Raman and infrared | 4.6 | Fr 96% |
| 10 | 28.9 | 0.87 | A | Raman and infrared | 12.5 | Fr 50%, Pd 50% |
| 11 | 29.8 | 0.89 | A | Raman and infrared | 4.3 | Fr 98% |
| 12 | 33.7 | 1.01 | A | Raman and infrared | 5.1 | Fr 94% |
| 13 | 34.0 | 1.02 | A | Raman and infrared | 4.0 | Fr 99% |
| 14 | 36.2 | 1.08 | A | Raman and infrared | 3.9 | Fr 96% |
| 15 | 54.0 | 1.62 | A | Raman and infrared | 3.0 | Pd 91% |
| 16 | 60.2 | 1.80 | A | Raman and infrared | 5.2 | Fr 87% |
| 17 | 60.3 | 1.81 | A | Raman and infrared | 6.3 | Fr 87% |
| 18 | 67.3 | 2.02 | A | Raman and infrared | 6.8 | Fr 88% |
| 19 | 71.8 | 2.15 | A | Raman and infrared | 4.5 | Pd 77%, Fr 23% |
| 20 | 72.0 | 2.16 | A | Raman and infrared | 5.9 | Pd 85% |
| 21 | 74.2 | 2.22 | A | Raman and infrared | 7.3 | Pd 98% |
| 22 | 84.9 | 2.55 | A | Raman and infrared | 7.0 | Pd 59%, Fr 41% |
| 23 | 85.6 | 2.56 | A | Raman and infrared | 8.7 | Pd 99% |
| 24 | 89.2 | 2.67 | A | Raman and infrared | 7.1 | Pd 92% |
| 25 | 90.0 | 2.70 | A | Raman and infrared | 9.8 | Pd 89% |
| 26 | 93.2 | 2.79 | A | Raman and infrared | 7.8 | Pd 69%, Fr 31% |
| 27 | 94.5 | 2.83 | A | Raman and infrared | 7.1 | Pd 69%, Fr 31% |
| 28 | 96.6 | 2.90 | A | Raman and infrared | 7.5 | Pd 88% |
| 29 | 97.8 | 2.93 | A | Raman and infrared | 9.8 | Pd 98% |
| 30 | 135.0 | 4.05 | A | Raman and infrared | 7.7 | Pd 100% |
| 31 | 135.4 | 4.06 | A | Raman and infrared | 7.1 | Pd 100% |
| 32 | 136.0 | 4.08 | A | Raman and infrared | 7.1 | Pd 100% |
| 33 | 143.5 | 4.30 | A | Raman and infrared | 7.0 | Pd 100% |
| 34 | 144.3 | 4.33 | A | Raman and infrared | 7.0 | Pd 99% |
| 35 | 146.5 | 4.39 | A | Raman and infrared | 6.5 | Pd 100% |
| 36 | 151.0 | 4.53 | A | Raman and infrared | 7.4 | Pd 99% |
| 37 | 161.7 | 4.85 | A | Raman and infrared | 6.4 | Pd 100% |
| 38 | 162.6 | 4.88 | A | Raman and infrared | 7.0 | Pd 100% |
| 39 | 206.3 | 6.18 | A | Raman and infrared | 5.6 | Pd 100% |
| 40 | 215.3 | 6.45 | A | Raman and infrared | 7.8 | Pd 100% |
| 41 | 222.3 | 6.67 | A | Raman and infrared | 6.9 | Pd 100% |
| 42 | 223.6 | 6.70 | A | Raman and infrared | 6.8 | Pd 100% |
| 43 | 225.2 | 6.75 | A | Raman and infrared | 6.3 | Pd 100% |
| 44 | 226.9 | 6.80 | A | Raman and infrared | 4.8 | Pd 100% |
| 45 | 240.0 | 7.20 | A | Raman and infrared | 3.1 | Pd 100% |

The eigenvectors of the lowest and highest modes follow, weighted by mass and of unit length, with one partner of any degenerate set:

| Atom | 4 cm⁻¹ (A) | 10 cm⁻¹ (A) | 13 cm⁻¹ (A) | 227 cm⁻¹ (A) | 240 cm⁻¹ (A) |
| --- | --- | --- | --- | --- | --- |
| Pd1 | -0.095 0.013 0.195 | -0.004 0.033 0.000 | -0.002 -0.109 0.035 | 0.113 0.007 -0.127 | -0.030 0.027 -0.171 |
| Pd2 | -0.118 0.052 0.195 | 0.002 0.030 0.005 | -0.011 0.257 0.021 | 0.497 0.038 -0.116 | -0.129 -0.001 -0.044 |
| Pd3 | -0.096 -0.003 0.180 | 0.006 0.005 -0.001 | -0.007 -0.272 -0.012 | -0.032 -0.007 0.016 | -0.633 0.003 -0.034 |
| Pd4 | -0.094 -0.038 0.194 | -0.004 -0.029 -0.005 | -0.011 -0.105 -0.032 | -0.081 -0.022 0.130 | -0.030 0.003 -0.175 |
| Pd5 | -0.118 -0.107 0.180 | 0.001 -0.041 -0.002 | -0.006 0.245 0.046 | -0.397 0.010 0.161 | -0.125 0.009 -0.045 |
| Pd6 | -0.118 0.050 0.195 | 0.000 -0.040 -0.007 | -0.011 0.254 0.020 | 0.397 0.038 -0.150 | 0.125 0.001 0.045 |
| Pd7 | -0.095 0.011 0.194 | 0.004 -0.029 -0.002 | -0.002 -0.105 0.036 | 0.082 0.003 -0.142 | 0.029 -0.027 0.172 |
| Pd8 | -0.096 0.002 0.181 | -0.006 0.002 0.000 | -0.007 -0.271 -0.012 | 0.032 -0.005 -0.004 | 0.633 -0.002 0.034 |
| Pd9 | -0.095 -0.039 0.194 | 0.005 0.033 0.005 | -0.011 -0.108 -0.032 | -0.113 -0.015 0.114 | 0.030 -0.003 0.173 |
| Pd10 | -0.118 -0.107 0.180 | -0.001 0.033 -0.001 | -0.006 0.248 0.045 | -0.498 0.015 0.124 | 0.129 -0.009 0.044 |
| Fr1 | 0.020 0.017 -0.250 | -0.114 -0.002 0.385 | 0.089 -0.220 0.111 | -0.003 0.000 0.001 | 0.001 -0.010 0.004 |
| Fr2 | 0.321 -0.003 -0.172 | 0.112 0.027 -0.393 | 0.002 0.385 -0.008 | 0.001 -0.024 -0.001 | -0.003 0.000 -0.001 |
| Fr3 | 0.025 0.044 -0.230 | 0.115 0.066 -0.383 | -0.063 -0.184 -0.152 | 0.003 0.000 -0.001 | -0.001 -0.009 -0.006 |
| Fr4 | 0.018 0.042 -0.230 | -0.113 -0.059 0.387 | -0.068 -0.177 -0.140 | 0.002 0.002 -0.001 | 0.001 0.009 0.006 |
| Fr5 | 0.015 0.017 -0.253 | 0.111 0.009 -0.385 | 0.091 -0.211 0.099 | -0.002 0.002 0.001 | -0.001 0.010 -0.004 |
| Fr6 | 0.320 -0.002 -0.170 | -0.114 -0.041 0.394 | 0.002 0.384 0.010 | -0.001 -0.023 -0.003 | 0.003 0.000 0.001 |

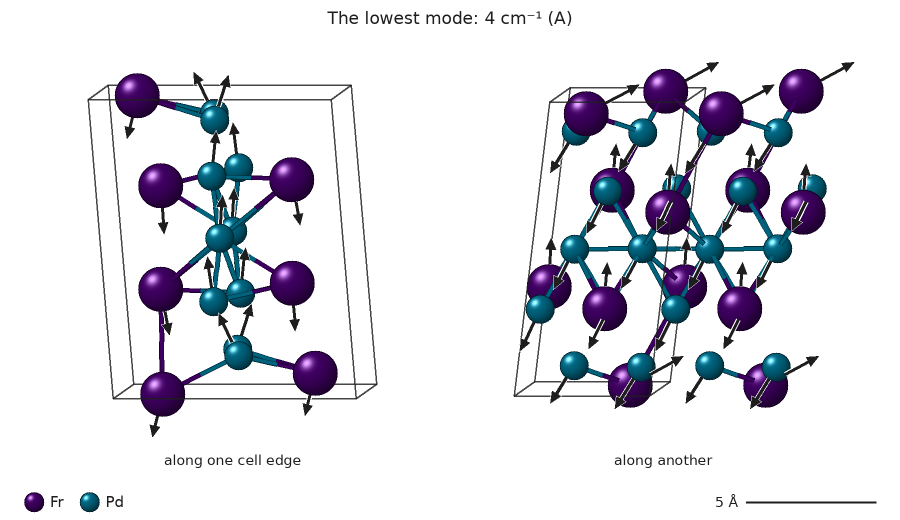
The lowest mode of polymorph S53 of Fr3Pd5, at 4 cm⁻¹ (A). Its kinetic energy and motion: Fr 50%, Pd 50%. The arrows give the atoms' displacements, much enlarged and seen along two edges of the cell. Those under 15% of the largest are left out.

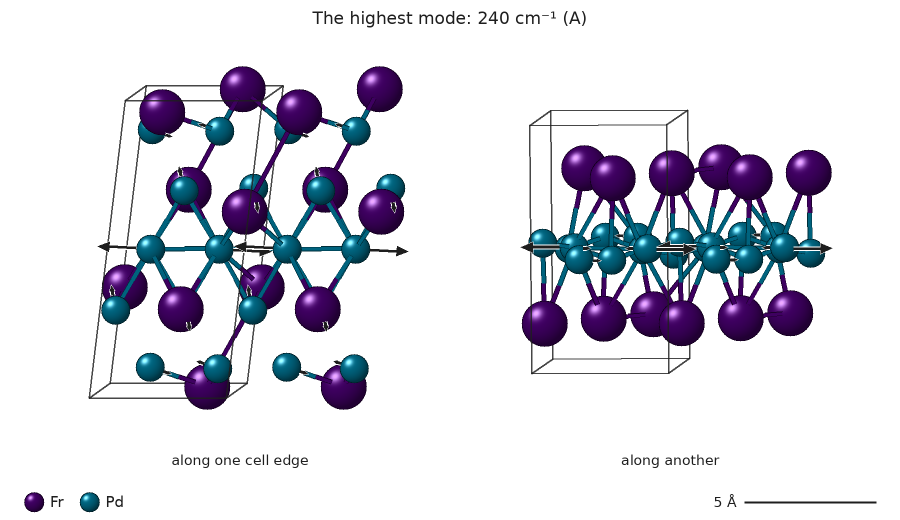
The highest mode of polymorph S53 of Fr3Pd5, at 240 cm⁻¹ (A). Its kinetic energy and motion: Pd 100%. The arrows give the atoms' displacements, much enlarged and seen along two edges of the cell. Those under 15% of the largest are left out.

### Convergence and error bars

To test the settings, a mode was frozen in, by 0.03 Å for the atom that moves most, in both senses. The table has its normal coordinate Q in Å √amu, and the returned forces projected on it, in eV/(Å √amu). The frequency is 521.47 times the root of (F₋ − F₊)/2Q.

| Mode | k-mesh | Cutoff (eV) | Q | F₊ | F₋ | cm⁻¹ |
| --- | --- | --- | --- | --- | --- | --- |
| 4 cm⁻¹ (A) | 7×4×3 | 500 | 1.23190 | -0.000091 | 0.000062 | 4.10 |
| 4 cm⁻¹ (A) | 10×6×5 | 500 | 1.23190 | -0.000056 | 0.000031 | 3.10 |
| 4 cm⁻¹ (A) | 7×4×3 | 650 | 1.23190 | -0.000089 | 0.000060 | 4.06 |
| 240 cm⁻¹ (A) | 7×4×3 | 500 | 0.48845 | -0.104208 | 0.104214 | 240.87 |
| 240 cm⁻¹ (A) | 10×6×5 | 500 | 0.48845 | -0.104015 | 0.104276 | 240.79 |
| 240 cm⁻¹ (A) | 7×4×3 | 650 | 0.48845 | -0.104080 | 0.104081 | 240.72 |

So the mode at 4 cm⁻¹ (A) moves by 1.00 for the finer mesh, 0.05 for the higher cutoff, 0.07 for freezing the mode in place of single atoms and 0.12 for the noise in the force constants, which add in quadrature to ±1.1 cm⁻¹.

So the mode at 240 cm⁻¹ (A) moves by 0.08 for the finer mesh, 0.15 for the higher cutoff, 0.83 for freezing the mode in place of single atoms and 0.01 for the noise in the force constants, which add in quadrature to ±0.9 cm⁻¹.

The error bars are numerical, and rounded up. They leave out the functional's own error, which is usually the larger, and all effects of temperature.

### Against the learned potential

The search kept no frequencies for this cell, so they can't be compared.

```
Our DFT code, r²SCAN+rVV10, a relaxation of the cell and the atoms: 16 atoms (P1 at rest), 7×4×3 k-points, 500 eV, 97 s on one NVIDIA H100 GPU
Our DFT code, r²SCAN+rVV10, the forces and stress at rest: 16 atoms (P1 at rest), 7×4×3 k-points, 500 eV, 12 s on one NVIDIA H100 GPU
Our DFT code, r²SCAN+rVV10, the forces of a displaced cell: 16 atoms (P1 at rest), 7×4×3 k-points, 500 eV, 11 s (median of 96 runs) on one NVIDIA H100 GPU
Our DFT code, r²SCAN+rVV10, the forces of a frozen mode: 16 atoms (P1 at rest), 7×4×3 k-points, 500 eV, 11 s (median of 4 runs) on one NVIDIA H100 GPU
Our DFT code, r²SCAN+rVV10, the forces of a frozen mode: 16 atoms (P1 at rest), 10×6×5 k-points, 500 eV, 30 s (median of 4 runs) on one NVIDIA H100 GPU
Our DFT code, r²SCAN+rVV10, the forces of a frozen mode: 16 atoms (P1 at rest), 7×4×3 k-points, 650 eV, 14 s (median of 4 runs) on one NVIDIA H100 GPU
```

### Limits

Only Γ was calculated, so these modes say nothing of distortions that enlarge the cell. They are harmonic, at 0 K.

## The vibrations under pressure: polymorph S53 of Fr3Pd5

The state of this polymorph that was run is S27.

The modes are from r²SCAN+rVV10, in our DFT code. The log of the vibrations tells of the occupations.

Pressure shortens bonds and usually raises their frequencies, and a mode that falls instead may point to a coming distortion. The elastic constants and the atoms' shifts under strain, from strained cells, gave the cell and the atoms for a small pressure of each sign. Each of those cells then had its force constants calculated as the relaxed one had, by displacements of 0.015 Å in r²SCAN+rVV10, in our DFT code.

The relaxed cell was strained in each of the six ways, in both senses, with the atoms held at their fractional places. The stress in GPa, positive in tension, and the forces in eV/Å are from r²SCAN+rVV10 on a mesh of 8×4×4 k-points. Shears are engineering strains, and tensors are listed as xx, yy, zz, yz, xz and xy. Our DFT code returned:

```
strain xx +1%
stress 0.7537 0.1823 0.6153 -0.0331 0.0476 -0.0044
Pd1 -0.00748 -0.03645 0.00062
Pd2 -0.00501 -0.06136 -0.00129
Pd3 0.00181 -0.01740 -0.00291
Pd4 0.00659 -0.03684 -0.00352
Pd5 0.00697 -0.06109 -0.01068
Pd6 0.00488 0.06056 0.00126
Pd7 0.00750 0.03647 -0.00042
Pd8 -0.00142 0.01762 0.00258
Pd9 -0.00657 0.03730 0.00397
Pd10 -0.00688 0.06116 0.01088
Fr1 -0.00227 -0.02368 -0.00486
Fr2 0.00072 0.02100 0.00340
Fr3 -0.00125 0.02350 0.00084
Fr4 0.00094 -0.02360 -0.00092
Fr5 0.00186 0.02378 0.00478
Fr6 -0.00040 -0.02091 -0.00372

strain xx -1%
stress -1.3398 -0.1875 -0.2039 0.0111 0.0481 -0.0056
Pd1 -0.01036 0.03178 0.00741
Pd2 -0.01205 0.01701 0.01084
Pd3 0.00033 0.01098 -0.00064
Pd4 0.01073 0.03129 0.00109
Pd5 0.01254 0.01668 -0.00916
Pd6 0.01196 -0.01780 -0.01083
Pd7 0.01021 -0.03167 -0.00713
Pd8 0.00011 -0.01087 0.00012
Pd9 -0.01071 -0.03101 -0.00062
Pd10 -0.01237 -0.01635 0.00943
Fr1 -0.00028 0.03228 0.00115
Fr2 0.00075 -0.03036 -0.00242
Fr3 0.00091 -0.03184 -0.00568
Fr4 -0.00117 0.03189 0.00555
Fr5 -0.00007 -0.03230 -0.00128
Fr6 -0.00054 0.03044 0.00219

strain yy +1%
stress -0.0556 0.4399 0.3727 0.0054 0.0753 -0.0102
Pd1 -0.00723 -0.04350 0.01391
Pd2 -0.00532 -0.04252 0.01901
Pd3 0.00160 -0.00408 -0.00064
Pd4 0.00968 -0.04123 -0.00658
Pd5 0.00855 -0.03758 -0.01987
Pd6 0.00515 0.04241 -0.01912
Pd7 0.00720 0.04367 -0.01338
Pd8 -0.00122 0.00428 -0.00019
Pd9 -0.00963 0.04130 0.00727
Pd10 -0.00839 0.03706 0.02004
Fr1 -0.00272 -0.08864 -0.01066
Fr2 0.00044 0.08458 0.00805
Fr3 -0.00191 0.08915 0.00484
Fr4 0.00161 -0.08930 -0.00491
Fr5 0.00233 0.08876 0.01049
Fr6 -0.00014 -0.08450 -0.00827

strain yy -1%
stress -0.4296 -0.4681 0.0508 -0.0309 0.0217 0.0000
Pd1 -0.01064 0.03631 -0.00677
Pd2 -0.01152 -0.00671 -0.01095
Pd3 0.00074 -0.00429 -0.00310
Pd4 0.00748 0.03286 0.00444
Pd5 0.01089 -0.01221 0.00052
Pd6 0.01146 0.00513 0.01105
Pd7 0.01054 -0.03646 0.00670
Pd8 -0.00030 0.00434 0.00310
Pd9 -0.00749 -0.03222 -0.00424
Pd10 -0.01079 0.01305 -0.00022
Fr1 0.00014 0.10336 0.00745
Fr2 0.00106 -0.09931 -0.00729
Fr3 0.00167 -0.10379 -0.00989
Fr4 -0.00194 0.10389 0.00976
Fr5 -0.00051 -0.10346 -0.00749
Fr6 -0.00082 0.09938 0.00694

strain zz +1%
stress 0.1561 0.1617 1.2121 -0.0769 0.0255 -0.0004
Pd1 -0.00640 -0.04666 -0.01215
Pd2 -0.01046 -0.04209 -0.01343
Pd3 0.00024 -0.00726 -0.00312
Pd4 0.00479 -0.05088 -0.00373
Pd5 0.00959 -0.04764 -0.00238
Pd6 0.01039 0.04185 0.01360
Pd7 0.00629 0.04707 0.01204
Pd8 0.00014 0.00744 0.00322
Pd9 -0.00468 0.05110 0.00397
Pd10 -0.00952 0.04701 0.00243
Fr1 -0.00029 -0.01824 -0.00244
Fr2 0.00107 0.02173 0.00299
Fr3 0.00117 0.01781 0.00000
Fr4 -0.00140 -0.01771 -0.00006
Fr5 -0.00005 0.01813 0.00228
Fr6 -0.00087 -0.02164 -0.00324

strain zz -1%
stress -0.6728 -0.1647 -0.8730 0.0616 0.0737 -0.0105
Pd1 -0.01149 0.04103 0.02187
Pd2 -0.00580 -0.00537 0.02421
Pd3 0.00264 -0.00062 -0.00030
Pd4 0.01309 0.04435 0.00220
Pd5 0.01043 0.00009 -0.01752
Pd6 0.00563 0.00395 -0.02443
Pd7 0.01148 -0.04138 -0.02125
Pd8 -0.00219 0.00071 -0.00069
Pd9 -0.01317 -0.04385 -0.00153
Pd10 -0.01021 0.00094 0.01795
Fr1 -0.00242 0.02645 -0.00119
Fr2 0.00039 -0.03106 -0.00204
Fr3 -0.00166 -0.02589 -0.00482
Fr4 0.00133 0.02572 0.00466
Fr5 0.00200 -0.02627 0.00113
Fr6 -0.00004 0.03113 0.00173

strain yz +2%
stress -0.2831 0.0338 0.0752 0.0725 0.0597 0.0225
Pd1 -0.02225 0.00891 -0.06098
Pd2 -0.02307 -0.00469 -0.03181
Pd3 -0.01296 -0.00214 -0.01800
Pd4 -0.00450 -0.00775 -0.07526
Pd5 -0.00684 -0.03656 -0.05956
Pd6 0.02310 0.00370 0.03221
Pd7 0.02199 -0.00844 0.06191
Pd8 0.01337 0.00177 0.01760
Pd9 0.00469 0.00842 0.07554
Pd10 0.00687 0.03666 0.05884
Fr1 -0.00500 -0.00727 -0.00581
Fr2 0.00481 0.00473 0.01054
Fr3 0.00243 0.00675 0.00030
Fr4 -0.00272 -0.00672 -0.00029
Fr5 0.00460 0.00729 0.00555
Fr6 -0.00450 -0.00463 -0.01078

strain yz -2%
stress -0.1941 -0.0379 0.3523 -0.0998 0.0333 -0.0311
Pd1 0.00460 -0.02185 0.06646
Pd2 0.00500 -0.04684 0.04028
Pd3 0.01329 -0.00630 0.01372
Pd4 0.02037 -0.00487 0.06826
Pd5 0.02438 -0.01354 0.03612
Pd6 -0.00527 0.04628 -0.04070
Pd7 -0.00447 0.02147 -0.06689
Pd8 -0.01287 0.00698 -0.01418
Pd9 -0.02048 0.00487 -0.06757
Pd10 -0.02415 0.01378 -0.03501
Fr1 0.00256 0.01792 0.00160
Fr2 -0.00321 -0.01690 -0.00990
Fr3 -0.00263 -0.01651 -0.00564
Fr4 0.00236 0.01641 0.00539
Fr5 -0.00291 -0.01784 -0.00157
Fr6 0.00343 0.01694 0.00963

strain xz +2%
stress -0.2474 0.0555 0.1114 0.0068 0.7187 -0.0578
Pd1 -0.01585 -0.02527 0.00582
Pd2 -0.01686 -0.05090 -0.00459
Pd3 -0.00007 -0.03214 -0.00538
Pd4 0.00408 -0.02486 -0.00769
Pd5 0.00790 -0.05262 -0.00823
Pd6 0.01679 0.05019 0.00480
Pd7 0.01564 0.02504 -0.00580
Pd8 0.00069 0.03228 0.00492
Pd9 -0.00403 0.02539 0.00824
Pd10 -0.00791 0.05285 0.00841
Fr1 -0.00376 -0.00288 0.00019
Fr2 0.00240 0.00417 0.00135
Fr3 0.00107 0.00176 0.00052
Fr4 -0.00138 -0.00185 -0.00051
Fr5 0.00339 0.00291 -0.00020
Fr6 -0.00212 -0.00404 -0.00185

strain xz -2%
stress -0.2482 -0.0534 0.2061 -0.0197 -0.6116 0.0466
Pd1 -0.00324 0.02373 0.00391
Pd2 -0.00077 0.00505 0.01545
Pd3 0.00250 0.02531 0.00168
Pd4 0.01435 0.02269 0.00573
Pd5 0.01267 0.00696 -0.01271
Pd6 0.00064 -0.00601 -0.01571
Pd7 0.00329 -0.02349 -0.00342
Pd8 -0.00230 -0.02516 -0.00212
Pd9 -0.01439 -0.02243 -0.00535
Pd10 -0.01235 -0.00675 0.01303
Fr1 0.00127 0.01060 -0.00414
Fr2 -0.00112 -0.01337 -0.00044
Fr3 -0.00155 -0.00916 -0.00561
Fr4 0.00129 0.00917 0.00538
Fr5 -0.00166 -0.01054 0.00392
Fr6 0.00138 0.01339 0.00041

strain xy +2%
stress -0.2416 -0.0120 0.2239 0.0152 -0.0045 0.1157
Pd1 -0.07647 -0.00528 -0.01100
Pd2 -0.06933 -0.02456 -0.00976
Pd3 -0.01610 -0.00186 -0.01513
Pd4 -0.05904 -0.00195 -0.01496
Pd5 -0.05044 -0.02166 -0.02526
Pd6 0.06965 0.02381 0.00988
Pd7 0.07644 0.00528 0.01106
Pd8 0.01660 0.00202 0.01472
Pd9 0.05909 0.00218 0.01552
Pd10 0.04999 0.02202 0.02541
Fr1 -0.01019 0.00369 -0.00526
Fr2 0.00971 -0.00736 0.00443
Fr3 0.00892 -0.00787 -0.00012
Fr4 -0.00929 0.00781 0.00001
Fr5 0.00990 -0.00366 0.00512
Fr6 -0.00946 0.00743 -0.00466

strain xy -2%
stress -0.2439 0.0086 0.2040 -0.0383 0.1001 -0.1251
Pd1 0.05850 -0.00805 0.01712
Pd2 0.05164 -0.02822 0.01807
Pd3 0.01818 -0.00715 0.01136
Pd4 0.07635 -0.01237 0.01120
Pd5 0.07047 -0.03148 0.00448
Pd6 -0.05217 0.02742 -0.01819
Pd7 -0.05862 0.00814 -0.01670
Pd8 -0.01785 0.00728 -0.01180
Pd9 -0.07636 0.01286 -0.01085
Pd10 -0.06975 0.03143 -0.00418
Fr1 0.00787 0.00581 0.00170
Fr2 -0.00812 -0.00373 -0.00383
Fr3 -0.00902 -0.00130 -0.00526
Fr4 0.00884 0.00129 0.00516
Fr5 -0.00834 -0.00577 -0.00178
Fr6 0.00838 0.00382 0.00353
```

### The squeezed cell

Its vectors, as rows in Å, are:

```
 5.2207   0.0075  -0.0022
-0.0052   9.3464  -0.0391
-1.5060  -1.0058  11.3911
```

It returned this stress in GPa, positive in tension:

```
-0.0858  -0.0001   0.0000
-0.0001  -0.0929  -0.0025
 0.0000  -0.0025  -0.0831
```

So its pressure is +0.0871 GPa from the relaxed cell's 0.0001, at a volume -1.20% from it. The largest force left on an atom is 5.8 meV/Å. Its displaced cells returned these forces in eV/Å, with the shifts in Å:

```
at rest
Pd1 0.00024 0.00577 0.00044
Pd2 -0.00060 0.00382 0.00174
Pd3 0.00049 0.00162 -0.00038
Pd4 0.00048 0.00552 0.00012
Pd5 0.00082 0.00322 -0.00088
Pd6 0.00028 -0.00442 -0.00171
Pd7 -0.00005 -0.00547 -0.00015
Pd8 -0.00024 -0.00155 0.00012
Pd9 -0.00027 -0.00549 0.00008
Pd10 -0.00077 -0.00308 0.00114
Fr1 -0.00038 -0.00005 0.00012
Fr2 0.00006 0.00034 -0.00038
Fr3 -0.00044 0.00024 0.00010
Fr4 0.00016 -0.00024 -0.00019
Fr5 -0.00002 0.00003 -0.00016
Fr6 0.00023 -0.00025 0.00002

Pd1 moved by 0.01500 0.00002 -0.00001
Pd1 -0.14743 0.00258 -0.00043
Pd2 -0.00019 0.00350 0.00112
Pd3 0.01465 0.00525 -0.01992
Pd4 0.00090 0.00601 -0.00018
Pd5 0.01686 0.00387 -0.02322
Pd6 0.01418 -0.00185 0.02121
Pd7 -0.00093 -0.00562 0.00012
Pd8 0.01439 -0.00642 0.02205
Pd9 0.08508 -0.00625 -0.00190
Pd10 -0.00137 -0.00307 0.00128
Fr1 0.00685 0.00177 0.00050
Fr2 0.00033 0.00017 -0.00042
Fr3 -0.00361 0.00084 0.00002
Fr4 0.00011 -0.00029 -0.00018
Fr5 0.00014 -0.00001 -0.00017
Fr6 0.00004 -0.00045 0.00014

Pd1 moved by -0.01500 -0.00002 0.00001
Pd1 0.14771 0.01100 0.00156
Pd2 -0.00102 0.00407 0.00238
Pd3 -0.01382 -0.00218 0.01988
Pd4 0.00006 0.00493 0.00043
Pd5 -0.01493 0.00262 0.02060
Pd6 -0.01361 -0.00715 -0.02546
Pd7 0.00087 -0.00524 -0.00047
Pd8 -0.01479 0.00306 -0.02104
Pd9 -0.08563 -0.00660 0.00183
Pd10 -0.00021 -0.00305 0.00106
Fr1 -0.00760 -0.00151 -0.00016
Fr2 -0.00021 0.00048 -0.00035
Fr3 0.00273 -0.00038 0.00019
Fr4 0.00021 -0.00017 -0.00019
Fr5 -0.00017 0.00007 -0.00014
Fr6 0.00042 -0.00003 -0.00012

Pd1 moved by -0.00001 0.01500 -0.00006
Pd1 -0.00382 -0.03874 0.01230
Pd2 -0.00018 0.00267 0.00129
Pd3 0.00517 0.00394 -0.00796
Pd4 0.00002 0.00443 -0.00019
Pd5 0.00125 0.00449 -0.00075
Pd6 0.00378 -0.00150 0.00384
Pd7 -0.00023 -0.00654 -0.00016
Pd8 -0.00639 0.00301 -0.00936
Pd9 0.00025 0.00107 0.00072
Pd10 -0.00074 -0.00382 -0.00016
Fr1 0.00047 0.00726 0.00167
Fr2 0.00010 0.00027 -0.00062
Fr3 -0.00003 0.02390 -0.00040
Fr4 0.00012 -0.00021 -0.00108
Fr5 -0.00002 -0.00043 0.00043
Fr6 0.00025 0.00022 0.00043

Pd1 moved by 0.00001 -0.01500 0.00006
Pd1 0.00430 0.05112 -0.01173
Pd2 -0.00103 0.00497 0.00219
Pd3 -0.00418 -0.00060 0.00710
Pd4 0.00094 0.00658 0.00044
Pd5 0.00031 0.00197 -0.00078
Pd6 -0.00317 -0.00732 -0.00713
Pd7 0.00014 -0.00440 -0.00015
Pd8 0.00594 -0.00603 0.00964
Pd9 -0.00077 -0.01229 -0.00059
Pd10 -0.00080 -0.00235 0.00242
Fr1 -0.00122 -0.00729 -0.00143
Fr2 0.00002 0.00040 -0.00012
Fr3 -0.00089 -0.02437 0.00062
Fr4 0.00020 -0.00024 0.00069
Fr5 -0.00001 0.00048 -0.00078
Fr6 0.00021 -0.00067 -0.00041

Pd1 moved by -0.00196 -0.00131 0.01481
Pd1 0.01874 0.02218 -0.15965
Pd2 -0.00099 0.00454 0.00355
Pd3 -0.02132 -0.00677 0.03940
Pd4 0.00007 0.00541 0.00201
Pd5 -0.02145 0.00097 0.03909
Pd6 0.01992 -0.00079 0.03815
Pd7 0.00037 -0.00540 0.00265
Pd8 0.01914 -0.01002 0.03905
Pd9 -0.01324 -0.00483 -0.00396
Pd10 -0.00032 -0.00343 0.00335
Fr1 -0.00100 0.00220 -0.00084
Fr2 -0.00003 0.00148 0.00010
Fr3 -0.00009 -0.00342 -0.00274
Fr4 0.00011 -0.00001 -0.00029
Fr5 -0.00004 -0.00055 -0.00013
Fr6 0.00011 -0.00143 0.00028

Pd1 moved by 0.00196 0.00131 -0.01481
Pd1 -0.01839 -0.00917 0.16094
Pd2 -0.00022 0.00311 -0.00010
Pd3 0.02057 0.00940 -0.03756
Pd4 0.00090 0.00562 -0.00173
Pd5 0.02499 0.00559 -0.04364
Pd6 -0.02078 -0.00841 -0.04378
Pd7 -0.00047 -0.00566 -0.00280
Pd8 -0.01824 0.00641 -0.03675
Pd9 0.01268 -0.00607 0.00412
Pd10 -0.00118 -0.00274 -0.00121
Fr1 0.00023 -0.00226 0.00105
Fr2 0.00015 -0.00085 -0.00089
Fr3 -0.00080 0.00390 0.00291
Fr4 0.00020 -0.00046 -0.00007
Fr5 0.00001 0.00061 -0.00017
Fr6 0.00034 0.00099 -0.00030

Pd2 moved by 0.01500 0.00002 -0.00001
Pd1 0.00067 0.00620 0.00017
Pd2 -0.16861 -0.00502 0.00039
Pd3 0.00162 0.00114 -0.00155
Pd4 0.01633 0.00904 -0.02119
Pd5 0.01479 0.00444 -0.01952
Pd6 0.01344 -0.00954 0.01661
Pd7 0.01386 -0.00201 0.02211
Pd8 -0.00103 -0.00155 0.00099
Pd9 -0.00082 -0.00558 0.00039
Pd10 0.10820 -0.00425 -0.00012
Fr1 -0.00040 -0.00007 0.00001
Fr2 -0.00120 0.00377 -0.00123
Fr3 -0.00034 0.00006 0.00021
Fr4 0.00016 -0.00157 0.00054
Fr5 0.00007 -0.00057 -0.00039
Fr6 0.00324 0.00543 0.00257

Pd2 moved by -0.01500 -0.00002 0.00001
Pd1 -0.00017 0.00534 0.00075
Pd2 0.16719 0.01432 0.00340
Pd3 -0.00066 0.00207 0.00080
Pd4 -0.01509 0.00217 0.02064
Pd5 -0.01329 0.00196 0.01846
Pd6 -0.01287 0.00041 -0.01942
Pd7 -0.01397 -0.00916 -0.02321
Pd8 0.00054 -0.00157 -0.00068
Pd9 0.00030 -0.00535 -0.00029
Pd10 -0.10975 -0.00340 0.00218
Fr1 -0.00035 -0.00005 0.00023
Fr2 0.00138 -0.00316 0.00050
Fr3 -0.00056 0.00043 -0.00001
Fr4 0.00015 0.00111 -0.00096
Fr5 -0.00010 0.00061 0.00002
Fr6 -0.00276 -0.00573 -0.00242

Pd2 moved by -0.00001 0.01500 -0.00006
Pd1 -0.00004 0.00464 0.00104
Pd2 -0.01014 -0.03375 0.01537
Pd3 0.00129 -0.00046 -0.00148
Pd4 0.00374 0.00755 -0.00441
Pd5 0.00316 0.00381 -0.00355
Pd6 -0.00474 -0.00028 -0.00993
Pd7 0.00248 -0.00259 0.00413
Pd8 -0.00026 -0.00184 -0.00069
Pd9 -0.00028 -0.00648 -0.00008
Pd10 -0.00005 0.00571 0.00158
Fr1 -0.00046 0.00004 -0.00021
Fr2 0.00270 0.01484 -0.00323
Fr3 -0.00048 0.00009 0.00052
Fr4 -0.00063 0.00241 -0.00111
Fr5 -0.00003 0.00029 -0.00053
Fr6 0.00373 0.00604 0.00259

Pd2 moved by 0.00001 -0.01500 0.00006
Pd1 0.00053 0.00694 -0.00011
Pd2 0.00887 0.04146 -0.01225
Pd3 -0.00036 0.00371 0.00065
Pd4 -0.00282 0.00337 0.00486
Pd5 -0.00145 0.00268 0.00161
Pd6 0.00536 -0.00854 0.00658
Pd7 -0.00251 -0.00838 -0.00429
Pd8 -0.00019 -0.00127 0.00090
Pd9 -0.00026 -0.00448 0.00025
Pd10 -0.00148 -0.01155 0.00069
Fr1 -0.00030 -0.00013 0.00043
Fr2 -0.00270 -0.01464 0.00261
Fr3 -0.00041 0.00037 -0.00033
Fr4 0.00093 -0.00283 0.00070
Fr5 0.00002 -0.00025 0.00020
Fr6 -0.00323 -0.00645 -0.00250

Pd2 moved by -0.00196 -0.00131 0.01481
Pd1 -0.00042 0.00539 0.00216
Pd2 0.02059 0.02165 -0.15653
Pd3 -0.00064 0.00193 0.00186
Pd4 -0.02214 -0.00155 0.03942
Pd5 -0.02071 -0.00112 0.03815
Pd6 0.01746 -0.01243 0.03301
Pd7 0.02023 -0.00080 0.03981
Pd8 0.00077 -0.00145 0.00130
Pd9 -0.00008 -0.00472 0.00247
Pd10 -0.01608 -0.00172 -0.00310
Fr1 -0.00026 0.00002 0.00004
Fr2 -0.00102 -0.00737 -0.00085
Fr3 -0.00050 -0.00012 0.00024
Fr4 0.00082 -0.00333 0.00096
Fr5 -0.00009 0.00182 0.00025
Fr6 0.00207 0.00382 0.00078

Pd2 moved by 0.00196 0.00131 -0.01481
Pd1 0.00089 0.00617 -0.00120
Pd2 -0.02175 -0.01341 0.16052
Pd3 0.00156 0.00130 -0.00272
Pd4 0.02501 0.01305 -0.04195
Pd5 0.02068 0.00731 -0.03726
Pd6 -0.01568 0.00309 -0.03459
Pd7 -0.02171 -0.01058 -0.04231
Pd8 -0.00118 -0.00162 -0.00120
Pd9 -0.00048 -0.00634 -0.00212
Pd10 0.01446 -0.00419 0.00541
Fr1 -0.00049 -0.00013 0.00021
Fr2 0.00111 0.00790 0.00005
Fr3 -0.00038 0.00060 -0.00005
Fr4 -0.00053 0.00296 -0.00141
Fr5 0.00007 -0.00183 -0.00062
Fr6 -0.00157 -0.00423 -0.00075

Pd3 moved by 0.01500 0.00002 -0.00001
Pd1 0.01455 0.01051 -0.01884
Pd2 0.00055 0.00464 0.00087
Pd3 -0.18795 0.00202 -0.00328
Pd4 0.01468 0.00432 -0.01897
Pd5 0.00195 0.00260 -0.00188
Pd6 -0.00050 -0.00447 -0.00082
Pd7 0.01460 -0.01170 0.02052
Pd8 0.12880 -0.00153 -0.00040
Pd9 0.01426 -0.00309 0.02066
Pd10 -0.00154 -0.00320 0.00199
Fr1 0.00005 -0.00389 0.00159
Fr2 0.00006 0.00028 -0.00014
Fr3 -0.00039 -0.00253 -0.00164
Fr4 0.00053 0.00310 0.00189
Fr5 0.00005 0.00315 -0.00136
Fr6 0.00028 -0.00023 -0.00020

Pd3 moved by -0.01500 -0.00002 0.00001
Pd1 -0.01392 0.00129 0.01903
Pd2 -0.00173 0.00301 0.00265
Pd3 0.18890 0.00163 0.00254
Pd4 -0.01388 0.00684 0.01994
Pd5 -0.00034 0.00387 0.00007
Pd6 0.00106 -0.00439 -0.00254
Pd7 -0.01464 0.00044 -0.02013
Pd8 -0.12925 -0.00194 0.00061
Pd9 -0.01484 -0.00807 -0.02125
Pd10 -0.00001 -0.00296 0.00022
Fr1 -0.00078 0.00387 -0.00142
Fr2 0.00006 0.00041 -0.00062
Fr3 -0.00052 0.00295 0.00176
Fr4 -0.00024 -0.00352 -0.00220
Fr5 -0.00006 -0.00315 0.00109
Fr6 0.00019 -0.00029 0.00023

Pd3 moved by -0.00001 0.01500 -0.00006
Pd1 0.00402 0.00799 -0.00719
Pd2 -0.00105 0.00174 0.00184
Pd3 0.00077 -0.02160 0.01246
Pd4 0.00036 0.00623 0.00126
Pd5 0.00149 0.00115 -0.00173
Pd6 0.00031 -0.00470 -0.00166
Pd7 -0.00486 -0.00091 -0.00885
Pd8 -0.00010 -0.00504 0.00051
Pd9 0.00062 -0.00294 0.00192
Pd10 -0.00094 -0.00345 0.00079
Fr1 -0.00300 0.00639 -0.00200
Fr2 0.00008 0.00031 -0.00039
Fr3 -0.00234 0.00470 0.00235
Fr4 0.00233 0.00457 0.00250
Fr5 0.00213 0.00585 -0.00184
Fr6 0.00018 -0.00028 0.00004

Pd3 moved by 0.00001 -0.01500 0.00006
Pd1 -0.00354 0.00346 0.00806
Pd2 -0.00015 0.00589 0.00171
Pd3 0.00008 0.02450 -0.01329
Pd4 0.00065 0.00478 -0.00114
Pd5 0.00014 0.00528 -0.00010
Pd6 0.00029 -0.00414 -0.00178
Pd7 0.00485 -0.00999 0.00864
Pd8 -0.00038 0.00232 -0.00024
Pd9 -0.00112 -0.00802 -0.00171
Pd10 -0.00062 -0.00271 0.00151
Fr1 0.00217 -0.00633 0.00213
Fr2 0.00004 0.00035 -0.00037
Fr3 0.00151 -0.00434 -0.00226
Fr4 -0.00196 -0.00495 -0.00278
Fr5 -0.00224 -0.00597 0.00161
Fr6 0.00029 -0.00021 -0.00001

Pd3 moved by -0.00196 -0.00131 0.01481
Pd1 -0.02072 -0.00200 0.03748
Pd2 -0.00186 0.00283 0.00398
Pd3 0.02210 0.01562 -0.16028
Pd4 -0.02229 0.00697 0.04059
Pd5 -0.00052 0.00379 0.00135
Pd6 0.00124 -0.00520 -0.00061
Pd7 0.02053 -0.01463 0.03896
Pd8 -0.01759 -0.00089 -0.00715
Pd9 0.01872 -0.00339 0.03779
Pd10 0.00012 -0.00256 0.00252
Fr1 0.00128 -0.00483 0.00104
Fr2 -0.00002 0.00026 -0.00020
Fr3 -0.00190 0.00544 0.00208
Fr4 0.00176 0.00436 0.00153
Fr5 -0.00152 -0.00569 0.00104
Fr6 0.00066 -0.00024 -0.00012

Pd3 moved by 0.00196 0.00131 -0.01481
Pd1 0.02293 0.01421 -0.03925
Pd2 0.00067 0.00478 -0.00035
Pd3 -0.02113 -0.01243 0.15949
Pd4 0.02153 0.00425 -0.03762
Pd5 0.00214 0.00266 -0.00328
Pd6 -0.00058 -0.00366 -0.00298
Pd7 -0.01922 0.00305 -0.03717
Pd8 0.01712 -0.00211 0.00740
Pd9 -0.02067 -0.00783 -0.03978
Pd10 -0.00175 -0.00366 -0.00008
Fr1 -0.00208 0.00485 -0.00084
Fr2 0.00014 0.00042 -0.00056
Fr3 0.00105 -0.00511 -0.00196
Fr4 -0.00140 -0.00472 -0.00185
Fr5 0.00145 0.00559 -0.00133
Fr6 -0.00020 -0.00027 0.00014

Pd4 moved by 0.01500 0.00002 -0.00001
Pd1 0.00065 0.00527 0.00002
Pd2 0.01496 0.00697 -0.01937
Pd3 0.01484 0.00138 -0.02108
Pd4 -0.14679 0.01023 -0.00026
Pd5 0.00129 0.00362 -0.00148
Pd6 -0.00027 -0.00441 -0.00161
Pd7 0.08510 -0.00588 -0.00201
Pd8 0.01432 -0.00063 0.02172
Pd9 -0.00118 -0.00532 0.00044
Pd10 0.01317 -0.00983 0.02417
Fr1 -0.00041 0.00002 0.00012
Fr2 0.00036 0.00051 -0.00037
Fr3 -0.00034 0.00025 0.00008
Fr4 0.00744 -0.00155 -0.00019
Fr5 -0.00318 -0.00058 -0.00036
Fr6 0.00004 -0.00009 0.00017

Pd4 moved by -0.01500 -0.00002 0.00001
Pd1 -0.00018 0.00619 0.00084
Pd2 -0.01645 0.00056 0.02369
Pd3 -0.01372 0.00181 0.01955
Pd4 0.14796 0.00285 0.00062
Pd5 0.00036 0.00277 -0.00033
Pd6 0.00086 -0.00437 -0.00188
Pd7 -0.08519 -0.00697 0.00159
Pd8 -0.01485 -0.00260 -0.02228
Pd9 0.00062 -0.00557 -0.00022
Pd10 -0.01471 0.00337 -0.02110
Fr1 -0.00034 -0.00012 0.00010
Fr2 -0.00024 0.00014 -0.00037
Fr3 -0.00055 0.00022 0.00011
Fr4 -0.00713 0.00146 -0.00023
Fr5 0.00314 0.00063 0.00002
Fr6 0.00044 -0.00040 -0.00012

Pd4 moved by -0.00001 0.01500 -0.00006
Pd1 0.00077 0.00469 0.00030
Pd2 0.00294 0.00596 -0.00525
Pd3 -0.00074 0.00235 0.00086
Pd4 0.00425 -0.03872 0.00975
Pd5 0.00045 0.00229 -0.00095
Pd6 0.00017 -0.00544 -0.00101
Pd7 0.00009 0.00098 0.00105
Pd8 0.00221 0.00101 0.00287
Pd9 -0.00013 -0.00639 -0.00062
Pd10 -0.00834 0.00285 -0.01149
Fr1 -0.00032 -0.00050 0.00096
Fr2 0.00005 0.00012 -0.00036
Fr3 -0.00045 0.00003 -0.00063
Fr4 -0.00065 0.00773 0.00012
Fr5 -0.00047 0.02260 0.00498
Fr6 0.00020 0.00034 -0.00059

Pd4 moved by 0.00001 -0.01500 0.00006
Pd1 -0.00031 0.00684 0.00058
Pd2 -0.00409 0.00180 0.00855
Pd3 0.00163 0.00091 -0.00142
Pd4 -0.00344 0.05052 -0.00961
Pd5 0.00119 0.00416 -0.00080
Pd6 0.00040 -0.00341 -0.00240
Pd7 -0.00019 -0.01219 -0.00139
Pd8 -0.00262 -0.00408 -0.00247
Pd9 -0.00039 -0.00460 0.00077
Pd10 0.00690 -0.00897 0.01389
Fr1 -0.00043 0.00042 -0.00071
Fr2 0.00007 0.00055 -0.00042
Fr3 -0.00043 0.00043 0.00084
Fr4 0.00096 -0.00812 -0.00051
Fr5 0.00047 -0.02341 -0.00552
Fr6 0.00027 -0.00082 0.00063

Pd4 moved by -0.00196 -0.00131 0.01481
Pd1 -0.00018 0.00562 0.00229
Pd2 -0.02454 -0.00142 0.04407
Pd3 -0.01962 0.00284 0.03750
Pd4 0.01892 0.01857 -0.15996
Pd5 0.00043 0.00223 0.00083
Pd6 0.00067 -0.00451 0.00064
Pd7 -0.01299 -0.00547 -0.00428
Pd8 0.01774 0.00003 0.03774
Pd9 0.00019 -0.00612 0.00264
Pd10 0.02038 -0.01427 0.04189
Fr1 -0.00044 -0.00032 -0.00007
Fr2 -0.00003 -0.00093 -0.00011
Fr3 -0.00046 0.00080 0.00018
Fr4 -0.00052 -0.00204 -0.00152
Fr5 0.00033 0.00421 -0.00233
Fr6 0.00010 0.00078 0.00049

Pd4 moved by 0.00196 0.00131 -0.01481
Pd1 0.00063 0.00593 -0.00146
Pd2 0.02144 0.00866 -0.03785
Pd3 0.02232 0.00025 -0.04095
Pd4 -0.01787 -0.00602 0.16007
Pd5 0.00122 0.00422 -0.00255
Pd6 -0.00015 -0.00439 -0.00390
Pd7 0.01293 -0.00543 0.00398
Pd8 -0.01957 -0.00330 -0.03959
Pd9 -0.00070 -0.00492 -0.00267
Pd10 -0.02051 0.00737 -0.03752
Fr1 -0.00032 0.00023 0.00028
Fr2 0.00015 0.00155 -0.00062
Fr3 -0.00042 -0.00034 -0.00001
Fr4 0.00084 0.00161 0.00116
Fr5 -0.00036 -0.00416 0.00203
Fr6 0.00038 -0.00123 -0.00040

Pd5 moved by 0.01500 0.00002 -0.00001
Pd1 0.01599 0.00618 -0.02053
Pd2 0.01351 0.00609 -0.01752
Pd3 0.00163 0.00227 -0.00153
Pd4 0.00094 0.00514 -0.00027
Pd5 -0.16663 0.01352 -0.00068
Pd6 0.10856 -0.00437 -0.00276
Pd7 -0.00065 -0.00542 0.00025
Pd8 -0.00097 -0.00170 0.00091
Pd9 0.01363 -0.01320 0.02230
Pd10 0.01240 -0.00150 0.01962
Fr1 -0.00037 0.00104 0.00105
Fr2 -0.00127 -0.00278 -0.00186
Fr3 -0.00035 0.00091 0.00004
Fr4 0.00015 -0.00019 -0.00031
Fr5 0.00007 0.00011 -0.00004
Fr6 0.00335 -0.00613 0.00133

Pd5 moved by -0.01500 -0.00002 0.00001
Pd1 -0.01580 0.00541 0.02223
Pd2 -0.01457 0.00163 0.02029
Pd3 -0.00066 0.00094 0.00075
Pd4 0.00000 0.00589 0.00047
Pd5 0.16846 -0.00538 -0.00110
Pd6 -0.10797 -0.00599 -0.00071
Pd7 0.00053 -0.00550 -0.00048
Pd8 0.00054 -0.00140 -0.00074
Pd9 -0.01415 0.00188 -0.02139
Pd10 -0.01395 -0.00483 -0.01802
Fr1 -0.00038 -0.00113 -0.00078
Fr2 0.00133 0.00340 0.00106
Fr3 -0.00054 -0.00046 0.00018
Fr4 0.00016 -0.00029 -0.00009
Fr5 -0.00010 -0.00003 -0.00029
Fr6 -0.00290 0.00587 -0.00138

Pd5 moved by -0.00001 0.01500 -0.00006
Pd1 0.00099 0.00704 -0.00200
Pd2 0.00067 0.00435 -0.00235
Pd3 -0.00013 -0.00044 -0.00005
Pd4 0.00090 0.00459 -0.00093
Pd5 0.01033 -0.03386 0.00886
Pd6 -0.00024 0.00454 0.00027
Pd7 -0.00005 -0.00622 -0.00060
Pd8 -0.00035 -0.00193 0.00066
Pd9 -0.00702 0.00050 -0.01147
Pd10 0.00084 -0.00092 0.00295
Fr1 0.00024 0.00197 0.00094
Fr2 -0.00233 0.01290 0.00512
Fr3 -0.00042 0.00050 0.00039
Fr4 0.00020 -0.00046 0.00010
Fr5 0.00003 0.00000 -0.00064
Fr6 -0.00366 0.00751 -0.00124

Pd5 moved by 0.00001 -0.01500 0.00006
Pd1 -0.00041 0.00453 0.00261
Pd2 -0.00193 0.00322 0.00603
Pd3 0.00112 0.00368 -0.00064
Pd4 0.00004 0.00644 0.00114
Pd5 -0.00887 0.04026 -0.01058
Pd6 0.00078 -0.01308 -0.00373
Pd7 -0.00003 -0.00474 0.00027
Pd8 -0.00012 -0.00119 -0.00040
Pd9 0.00655 -0.01145 0.01174
Pd10 -0.00236 -0.00525 -0.00055
Fr1 -0.00098 -0.00205 -0.00069
Fr2 0.00255 -0.01259 -0.00607
Fr3 -0.00049 -0.00005 -0.00020
Fr4 0.00012 0.00000 -0.00047
Fr5 -0.00006 0.00006 0.00032
Fr6 0.00407 -0.00788 0.00121

Pd5 moved by -0.00196 -0.00131 0.01481
Pd1 -0.02450 0.00576 0.04335
Pd2 -0.02045 0.00118 0.03824
Pd3 -0.00055 0.00090 0.00189
Pd4 -0.00020 0.00559 0.00183
Pd5 0.02198 0.01449 -0.16073
Pd6 -0.01493 -0.00474 -0.00604
Pd7 0.00016 -0.00670 0.00193
Pd8 0.00070 -0.00186 0.00143
Pd9 0.02160 -0.01785 0.04081
Pd10 0.01534 -0.00170 0.03495
Fr1 0.00023 0.00275 0.00181
Fr2 -0.00101 0.00803 0.00056
Fr3 -0.00051 -0.00168 0.00021
Fr4 0.00024 -0.00033 -0.00025
Fr5 -0.00008 0.00030 -0.00003
Fr6 0.00197 -0.00412 0.00004

Pd5 moved by 0.00196 0.00131 -0.01481
Pd1 0.02305 0.00578 -0.03965
Pd2 0.02092 0.00669 -0.03741
Pd3 0.00157 0.00233 -0.00259
Pd4 0.00116 0.00548 -0.00166
Pd5 -0.02036 -0.00737 0.15855
Pd6 0.01556 -0.00385 0.00262
Pd7 -0.00022 -0.00431 -0.00243
Pd8 -0.00123 -0.00123 -0.00104
Pd9 -0.02073 0.00609 -0.03857
Pd10 -0.01812 -0.00461 -0.03458
Fr1 -0.00096 -0.00277 -0.00150
Fr2 0.00116 -0.00750 -0.00131
Fr3 -0.00039 0.00209 0.00001
Fr4 0.00007 -0.00015 -0.00015
Fr5 0.00005 -0.00022 -0.00030
Fr6 -0.00153 0.00371 0.00001

Pd6 moved by 0.01500 0.00002 -0.00001
Pd1 0.01414 0.00945 0.02357
Pd2 0.01255 -0.00100 0.01947
Pd3 -0.00027 0.00162 0.00040
Pd4 -0.00010 0.00537 0.00049
Pd5 0.10909 0.00352 -0.00195
Pd6 -0.16683 -0.01496 -0.00340
Pd7 0.00036 -0.00506 -0.00045
Pd8 0.00089 -0.00201 -0.00106
Pd9 0.01533 -0.00217 -0.02045
Pd10 0.01335 -0.00176 -0.01820
Fr1 -0.00029 -0.00061 -0.00005
Fr2 0.00315 0.00578 0.00201
Fr3 -0.00044 -0.00106 0.00083
Fr4 0.00027 -0.00043 -0.00009
Fr5 -0.00004 0.00003 -0.00028
Fr6 -0.00114 0.00320 -0.00085

Pd6 moved by -0.01500 -0.00002 0.00001
Pd1 -0.01366 0.00229 -0.02190
Pd2 -0.01376 0.00892 -0.01662
Pd3 0.00128 0.00160 -0.00124
Pd4 0.00103 0.00561 -0.00018
Pd5 -0.10745 0.00441 0.00042
Pd6 0.16762 0.00443 -0.00033
Pd7 -0.00047 -0.00590 0.00012
Pd8 -0.00136 -0.00109 0.00128
Pd9 -0.01613 -0.00899 0.02138
Pd10 -0.01475 -0.00436 0.01978
Fr1 -0.00046 0.00053 0.00032
Fr2 -0.00304 -0.00533 -0.00290
Fr3 -0.00045 0.00151 -0.00061
Fr4 0.00004 -0.00006 -0.00030
Fr5 0.00001 0.00004 -0.00006
Fr6 0.00154 -0.00365 0.00085

Pd6 moved by -0.00001 0.01500 -0.00006
Pd1 0.00273 0.00869 0.00462
Pd2 -0.00571 0.00794 -0.00660
Pd3 0.00044 0.00134 -0.00119
Pd4 0.00047 0.00450 -0.00004
Pd5 0.00155 0.01188 -0.00042
Pd6 -0.00921 -0.04239 0.01233
Pd7 -0.00033 -0.00662 0.00040
Pd8 0.00060 -0.00363 -0.00092
Pd9 0.00301 -0.00336 -0.00456
Pd10 0.00156 -0.00251 -0.00148
Fr1 -0.00039 0.00019 -0.00027
Fr2 0.00349 0.00652 0.00210
Fr3 -0.00119 0.00274 -0.00075
Fr4 0.00012 -0.00037 0.00025
Fr5 -0.00010 0.00010 -0.00049
Fr6 0.00296 0.01499 -0.00298

Pd6 moved by 0.00001 -0.01500 0.00006
Pd1 -0.00233 0.00289 -0.00388
Pd2 0.00444 -0.00032 0.01001
Pd3 0.00051 0.00191 0.00044
Pd4 0.00050 0.00652 0.00027
Pd5 0.00007 -0.00573 -0.00134
Pd6 0.00984 0.03346 -0.01540
Pd7 0.00022 -0.00435 -0.00074
Pd8 -0.00103 0.00051 0.00121
Pd9 -0.00349 -0.00749 0.00451
Pd10 -0.00317 -0.00369 0.00394
Fr1 -0.00038 -0.00028 0.00051
Fr2 -0.00340 -0.00594 -0.00292
Fr3 0.00031 -0.00233 0.00096
Fr4 0.00019 -0.00009 -0.00062
Fr5 0.00006 -0.00005 0.00017
Fr6 -0.00237 -0.01500 0.00288

Pd6 moved by -0.00196 -0.00131 0.01481
Pd1 0.02195 0.01088 0.04270
Pd2 0.01534 -0.00364 0.03460
Pd3 0.00142 0.00170 0.00095
Pd4 0.00069 0.00637 0.00235
Pd5 -0.01435 0.00435 -0.00508
Pd6 0.02133 0.01287 -0.16052
Pd7 -0.00069 -0.00584 0.00150
Pd8 -0.00129 -0.00123 0.00245
Pd9 -0.02477 -0.01300 0.04209
Pd10 -0.02063 -0.00729 0.03752
Fr1 -0.00045 0.00178 0.00056
Fr2 0.00183 0.00427 0.00035
Fr3 0.00022 -0.00290 0.00130
Fr4 0.00010 -0.00060 -0.00005
Fr5 0.00010 0.00012 -0.00025
Fr6 -0.00077 -0.00780 -0.00048

Pd6 moved by 0.00196 0.00131 -0.01481
Pd1 -0.02008 0.00112 -0.03961
Pd2 -0.01777 0.01179 -0.03297
Pd3 -0.00049 0.00153 -0.00158
Pd4 0.00031 0.00477 -0.00229
Pd5 0.01607 0.00187 0.00328
Pd6 -0.02081 -0.02232 0.15657
Pd7 0.00059 -0.00510 -0.00186
Pd8 0.00086 -0.00185 -0.00213
Pd9 0.02233 0.00159 -0.03919
Pd10 0.02075 0.00141 -0.03790
Fr1 -0.00031 -0.00180 -0.00028
Fr2 -0.00173 -0.00369 -0.00110
Fr3 -0.00108 0.00329 -0.00104
Fr4 0.00022 0.00012 -0.00033
Fr5 -0.00013 -0.00004 -0.00010
Fr6 0.00127 0.00745 0.00055

Pd7 moved by 0.01500 0.00002 -0.00001
Pd1 -0.00068 0.00554 0.00076
Pd2 0.01332 0.00650 0.02543
Pd3 0.01507 -0.00301 0.02083
Pd4 0.08564 0.00664 -0.00164
Pd5 0.00025 0.00318 -0.00081
Pd6 0.00070 -0.00467 -0.00236
Pd7 -0.14740 -0.01058 -0.00116
Pd8 0.01410 0.00225 -0.02022
Pd9 0.00015 -0.00490 -0.00023
Pd10 0.01495 -0.00256 -0.02036
Fr1 -0.00022 -0.00009 0.00009
Fr2 -0.00013 0.00013 -0.00025
Fr3 -0.00050 0.00017 0.00010
Fr4 -0.00303 0.00034 -0.00029
Fr5 0.00727 0.00143 0.00010
Fr6 0.00050 -0.00039 -0.00001

Pd7 moved by -0.01500 -0.00002 0.00001
Pd1 0.00112 0.00592 0.00017
Pd2 -0.01452 0.00130 -0.02113
Pd3 -0.01416 0.00649 -0.02237
Pd4 -0.08465 0.00628 0.00210
Pd5 0.00142 0.00322 -0.00101
Pd6 -0.00013 -0.00411 -0.00109
Pd7 0.14750 -0.00241 0.00062
Pd8 -0.01442 -0.00520 0.01972
Pd9 -0.00068 -0.00597 0.00038
Pd10 -0.01679 -0.00365 0.02349
Fr1 -0.00054 -0.00001 0.00013
Fr2 0.00025 0.00053 -0.00050
Fr3 -0.00039 0.00029 0.00008
Fr4 0.00334 -0.00080 -0.00011
Fr5 -0.00731 -0.00174 -0.00052
Fr6 -0.00004 -0.00009 0.00006

Pd7 moved by -0.00001 0.01500 -0.00006
Pd1 0.00006 0.00469 0.00044
Pd2 0.00286 0.00670 0.00716
Pd3 -0.00570 0.00609 -0.00991
Pd4 0.00099 0.01223 0.00078
Pd5 0.00085 0.00247 -0.00216
Pd6 0.00071 -0.00556 -0.00215
Pd7 -0.00399 -0.05090 0.01187
Pd8 0.00444 0.00067 -0.00741
Pd9 -0.00075 -0.00655 -0.00026
Pd10 -0.00034 -0.00183 0.00113
Fr1 -0.00038 -0.00051 0.00072
Fr2 0.00009 0.00073 0.00006
Fr3 -0.00049 0.00024 -0.00079
Fr4 0.00057 0.02446 -0.00059
Fr5 0.00080 0.00730 0.00136
Fr6 0.00026 -0.00032 -0.00025

Pd7 moved by 0.00001 -0.01500 0.00006
Pd1 0.00042 0.00684 0.00044
Pd2 -0.00410 0.00091 -0.00382
Pd3 0.00665 -0.00296 0.00911
Pd4 -0.00002 -0.00095 -0.00052
Pd5 0.00078 0.00398 0.00040
Pd6 -0.00014 -0.00328 -0.00128
Pd7 0.00388 0.03910 -0.01185
Pd8 -0.00493 -0.00391 0.00774
Pd9 0.00020 -0.00441 0.00040
Pd10 -0.00113 -0.00435 0.00092
Fr1 -0.00037 0.00041 -0.00047
Fr2 0.00003 -0.00011 -0.00081
Fr3 -0.00040 0.00021 0.00100
Fr4 -0.00023 -0.02399 0.00018
Fr5 -0.00083 -0.00733 -0.00170
Fr6 0.00020 -0.00018 0.00025

Pd7 moved by -0.00196 -0.00131 0.01481
Pd1 0.00068 0.00595 0.00310
Pd2 0.02038 0.00776 0.04372
Pd3 0.01853 -0.00637 0.03656
Pd4 -0.01243 0.00608 -0.00396
Pd5 0.00123 0.00287 0.00148
Pd6 -0.00009 -0.00372 0.00010
Pd7 0.01865 0.00929 -0.16068
Pd8 -0.02037 -0.00936 0.03738
Pd9 -0.00070 -0.00560 0.00193
Pd10 -0.02494 -0.00525 0.04396
Fr1 -0.00040 -0.00064 0.00013
Fr2 -0.00005 -0.00087 -0.00008
Fr3 -0.00049 0.00046 -0.00002
Fr4 0.00052 -0.00376 -0.00301
Fr5 -0.00066 0.00217 -0.00114
Fr6 0.00014 0.00092 0.00053

Pd7 moved by 0.00196 0.00131 -0.01481
Pd1 -0.00018 0.00570 -0.00237
Pd2 -0.02017 0.00023 -0.03802
Pd3 -0.01893 0.01010 -0.03937
Pd4 0.01344 0.00490 0.00418
Pd5 0.00037 0.00358 -0.00310
Pd6 0.00066 -0.00513 -0.00352
Pd7 -0.01864 -0.02171 0.16000
Pd8 0.02163 0.00685 -0.03977
Pd9 0.00013 -0.00537 -0.00182
Pd10 0.02149 -0.00101 -0.03888
Fr1 -0.00035 0.00054 0.00009
Fr2 0.00019 0.00149 -0.00063
Fr3 -0.00040 0.00000 0.00019
Fr4 -0.00020 0.00328 0.00265
Fr5 0.00063 -0.00215 0.00083
Fr6 0.00033 -0.00138 -0.00046

Pd8 moved by 0.01500 0.00002 -0.00001
Pd1 0.01481 -0.00013 0.02037
Pd2 -0.00139 0.00379 0.00260
Pd3 0.12950 0.00199 -0.00087
Pd4 0.01511 0.00811 0.02150
Pd5 0.00006 0.00311 0.00001
Pd6 0.00139 -0.00362 -0.00263
Pd7 0.01412 -0.00098 -0.01879
Pd8 -0.18864 -0.00189 -0.00288
Pd9 0.01405 -0.00679 -0.01967
Pd10 0.00040 -0.00374 0.00018
Fr1 -0.00034 0.00318 -0.00115
Fr2 0.00010 0.00037 -0.00060
Fr3 -0.00004 0.00358 0.00214
Fr4 0.00024 -0.00290 -0.00183
Fr5 0.00038 -0.00382 0.00137
Fr6 0.00023 -0.00033 0.00025

Pd8 moved by -0.01500 -0.00002 0.00001
Pd1 -0.01438 0.01199 -0.02018
Pd2 0.00019 0.00385 0.00082
Pd3 -0.12855 0.00159 0.00014
Pd4 -0.01409 0.00309 -0.02053
Pd5 0.00157 0.00333 -0.00171
Pd6 -0.00085 -0.00524 -0.00086
Pd7 -0.01438 -0.01023 0.01917
Pd8 0.18820 -0.00166 0.00307
Pd9 -0.01443 -0.00431 0.01910
Pd10 -0.00193 -0.00245 0.00216
Fr1 -0.00044 -0.00322 0.00132
Fr2 0.00002 0.00031 -0.00016
Fr3 -0.00084 -0.00317 -0.00202
Fr4 0.00010 0.00247 0.00152
Fr5 -0.00042 0.00381 -0.00162
Fr6 0.00024 -0.00019 -0.00022

Pd8 moved by -0.00001 0.01500 -0.00006
Pd1 -0.00466 0.01027 -0.00834
Pd2 -0.00061 0.00354 0.00180
Pd3 0.00063 -0.00226 -0.00004
Pd4 0.00135 0.00806 0.00194
Pd5 0.00068 0.00283 -0.00125
Pd6 -0.00016 -0.00648 -0.00168
Pd7 0.00375 -0.00313 -0.00779
Pd8 -0.00013 -0.02445 0.01309
Pd9 -0.00040 -0.00475 0.00129
Pd10 -0.00009 -0.00516 0.00037
Fr1 0.00191 0.00610 -0.00170
Fr2 0.00000 0.00030 -0.00036
Fr3 0.00173 0.00502 0.00272
Fr4 -0.00175 0.00423 0.00209
Fr5 -0.00251 0.00621 -0.00217
Fr6 0.00026 -0.00026 0.00001

Pd8 moved by 0.00001 -0.01500 0.00006
Pd1 0.00506 0.00122 0.00913
Pd2 -0.00062 0.00408 0.00171
Pd3 0.00034 0.00509 -0.00075
Pd4 -0.00041 0.00295 -0.00177
Pd5 0.00098 0.00359 -0.00054
Pd6 0.00073 -0.00235 -0.00184
Pd7 -0.00386 -0.00773 0.00749
Pd8 -0.00021 0.02166 -0.01279
Pd9 -0.00019 -0.00619 -0.00102
Pd10 -0.00146 -0.00099 0.00198
Fr1 -0.00258 -0.00601 0.00182
Fr2 0.00012 0.00035 -0.00040
Fr3 -0.00267 -0.00465 -0.00263
Fr4 0.00200 -0.00458 -0.00237
Fr5 0.00255 -0.00632 0.00194
Fr6 0.00021 -0.00022 0.00002

Pd8 moved by -0.00196 -0.00131 0.01481
Pd1 0.01937 -0.00272 0.03741
Pd2 0.00028 0.00308 0.00300
Pd3 -0.01687 0.00220 -0.00766
Pd4 0.02095 0.00792 0.04005
Pd5 0.00179 0.00383 0.00034
Pd6 -0.00099 -0.00536 0.00035
Pd7 -0.02282 -0.01395 0.03963
Pd8 0.02136 0.01260 -0.15975
Pd9 -0.02125 -0.00427 0.03771
Pd10 -0.00211 -0.00250 0.00354
Fr1 -0.00187 -0.00568 0.00128
Fr2 0.00049 0.00035 -0.00051
Fr3 0.00114 0.00477 0.00175
Fr4 -0.00130 0.00503 0.00184
Fr5 0.00166 -0.00483 0.00081
Fr6 0.00016 -0.00033 0.00019

Pd8 moved by 0.00196 0.00131 -0.01481
Pd1 -0.02029 0.01490 -0.03859
Pd2 -0.00157 0.00458 0.00065
Pd3 0.01784 0.00093 0.00689
Pd4 -0.01856 0.00336 -0.03768
Pd5 -0.00005 0.00268 -0.00227
Pd6 0.00153 -0.00344 -0.00395
Pd7 0.02097 0.00234 -0.03728
Pd8 -0.02181 -0.01567 0.15998
Pd9 0.02242 -0.00688 -0.04026
Pd10 0.00058 -0.00366 -0.00110
Fr1 0.00116 0.00575 -0.00109
Fr2 -0.00037 0.00033 -0.00025
Fr3 -0.00208 -0.00440 -0.00162
Fr4 0.00158 -0.00535 -0.00215
Fr5 -0.00165 0.00477 -0.00109
Fr6 0.00031 -0.00017 -0.00017

Pd9 moved by 0.01500 0.00002 -0.00001
Pd1 0.08560 0.00728 -0.00130
Pd2 -0.00117 0.00378 0.00191
Pd3 0.01507 0.00265 0.02195
Pd4 -0.00040 0.00560 0.00042
Pd5 0.01471 -0.00329 0.02134
Pd6 0.01615 -0.00118 -0.02366
Pd7 0.00036 -0.00590 -0.00055
Pd8 0.01395 -0.00173 -0.01974
Pd9 -0.14783 -0.00267 -0.00045
Pd10 -0.00031 -0.00262 0.00057
Fr1 -0.00352 -0.00067 -0.00007
Fr2 -0.00014 0.00050 -0.00023
Fr3 0.00678 -0.00152 0.00014
Fr4 0.00026 -0.00022 -0.00020
Fr5 -0.00004 0.00010 -0.00015
Fr6 0.00054 -0.00004 0.00001

Pd9 moved by -0.01500 -0.00002 0.00001
Pd1 -0.08512 0.00617 0.00230
Pd2 -0.00006 0.00381 0.00163
Pd3 -0.01404 0.00070 -0.02193
Pd4 0.00140 0.00534 -0.00025
Pd5 -0.01308 0.01005 -0.02390
Pd6 -0.01530 -0.00754 0.01937
Pd7 -0.00046 -0.00497 0.00026
Pd8 -0.01455 -0.00135 0.02074
Pd9 0.14707 -0.01035 0.00049
Pd10 -0.00125 -0.00349 0.00175
Fr1 0.00277 0.00057 0.00032
Fr2 0.00026 0.00016 -0.00054
Fr3 -0.00766 0.00162 0.00009
Fr4 0.00005 -0.00026 -0.00018
Fr5 0.00002 -0.00004 -0.00016
Fr6 -0.00007 -0.00044 0.00001

Pd9 moved by -0.00001 0.01500 -0.00006
Pd1 0.00037 0.01260 0.00172
Pd2 -0.00071 0.00282 0.00246
Pd3 0.00284 0.00413 0.00216
Pd4 0.00060 0.00463 -0.00057
Pd5 -0.00688 0.00917 -0.01372
Pd6 0.00373 -0.00241 -0.00853
Pd7 0.00049 -0.00654 -0.00030
Pd8 -0.00135 -0.00086 0.00108
Pd9 0.00379 -0.05042 0.00986
Pd10 -0.00115 -0.00402 0.00107
Fr1 -0.00089 0.02324 0.00558
Fr2 0.00003 0.00093 -0.00097
Fr3 -0.00129 0.00811 0.00039
Fr4 0.00015 -0.00043 -0.00095
Fr5 0.00003 -0.00044 0.00066
Fr6 0.00022 -0.00046 0.00006

Pd9 moved by 0.00001 -0.01500 0.00006
Pd1 0.00012 -0.00078 -0.00079
Pd2 -0.00049 0.00482 0.00101
Pd3 -0.00194 -0.00095 -0.00308
Pd4 0.00034 0.00641 0.00080
Pd5 0.00842 -0.00277 0.01183
Pd6 -0.00323 -0.00655 0.00527
Pd7 -0.00057 -0.00439 0.00000
Pd8 0.00098 -0.00229 -0.00105
Pd9 -0.00417 0.03870 -0.00959
Pd10 -0.00041 -0.00214 0.00119
Fr1 0.00010 -0.02248 -0.00513
Fr2 0.00009 -0.00029 0.00021
Fr3 0.00040 -0.00772 -0.00019
Fr4 0.00017 -0.00004 0.00054
Fr5 -0.00006 0.00048 -0.00100
Fr6 0.00025 -0.00004 -0.00001

Pd9 moved by -0.00196 -0.00131 0.01481
Pd1 -0.01277 0.00573 -0.00367
Pd2 -0.00017 0.00378 0.00391
Pd3 0.01978 0.00333 0.03924
Pd4 0.00091 0.00495 0.00286
Pd5 0.02057 -0.00733 0.03776
Pd6 -0.02177 -0.00915 0.03784
Pd7 -0.00044 -0.00564 0.00175
Pd8 -0.02200 -0.00022 0.04056
Pd9 0.01805 0.00608 -0.15970
Pd10 -0.00117 -0.00409 0.00281
Fr1 -0.00003 0.00430 -0.00204
Fr2 -0.00007 0.00136 0.00007
Fr3 -0.00109 -0.00167 -0.00123
Fr4 0.00014 0.00033 -0.00009
Fr5 -0.00007 -0.00024 -0.00033
Fr6 0.00015 -0.00148 0.00025

Pd9 moved by 0.00196 0.00131 -0.01481
Pd1 0.01322 0.00578 0.00456
Pd2 -0.00099 0.00389 -0.00057
Pd3 -0.01745 0.00006 -0.03792
Pd4 0.00004 0.00615 -0.00245
Pd5 -0.02035 0.01451 -0.04163
Pd6 0.02422 0.00071 -0.04403
Pd7 0.00036 -0.00533 -0.00201
Pd8 0.01982 -0.00275 -0.03765
Pd9 -0.01869 -0.01856 0.16000
Pd10 -0.00039 -0.00208 -0.00056
Fr1 -0.00072 -0.00439 0.00225
Fr2 0.00018 -0.00073 -0.00088
Fr3 0.00020 0.00211 0.00139
Fr4 0.00018 -0.00080 -0.00027
Fr5 0.00005 0.00029 0.00002
Fr6 0.00031 0.00103 -0.00025

Pd10 moved by 0.01500 0.00002 -0.00001
Pd1 -0.00032 0.00580 0.00077
Pd2 0.10836 0.00535 0.00077
Pd3 -0.00030 0.00146 0.00049
Pd4 0.01443 -0.00181 0.02158
Pd5 0.01399 0.00500 0.01826
Pd6 0.01426 -0.00216 -0.02027
Pd7 0.01595 -0.00518 -0.02194
Pd8 0.00093 -0.00086 -0.00103
Pd9 0.00020 -0.00585 -0.00027
Pd10 -0.16914 0.00553 0.00134
Fr1 -0.00030 0.00002 0.00025
Fr2 0.00310 -0.00582 0.00105
Fr3 -0.00045 0.00029 -0.00001
Fr4 0.00025 0.00049 -0.00030
Fr5 -0.00001 0.00115 0.00076
Fr6 -0.00098 -0.00334 -0.00145

Pd10 moved by -0.01500 -0.00002 0.00001
Pd1 0.00082 0.00573 0.00005
Pd2 -0.10959 0.00378 0.00276
Pd3 0.00124 0.00177 -0.00119
Pd4 -0.01347 0.01319 -0.02210
Pd5 -0.01235 0.00162 -0.01936
Pd6 -0.01384 -0.00675 0.01754
Pd7 -0.01578 -0.00581 0.02082
Pd8 -0.00140 -0.00222 0.00128
Pd9 -0.00073 -0.00510 0.00047
Pd10 0.16740 -0.01335 0.00096
Fr1 -0.00046 -0.00013 -0.00001
Fr2 -0.00296 0.00626 -0.00172
Fr3 -0.00044 0.00020 0.00022
Fr4 0.00006 -0.00094 -0.00012
Fr5 -0.00002 -0.00110 -0.00112
Fr6 0.00151 0.00290 0.00152

Pd10 moved by -0.00001 0.01500 -0.00006
Pd1 0.00022 0.00506 0.00002
Pd2 -0.00108 0.01230 0.00373
Pd3 0.00037 0.00126 0.00012
Pd4 -0.00627 0.01144 -0.01143
Pd5 0.00238 0.00540 0.00078
Pd6 0.00168 -0.00378 -0.00612
Pd7 0.00052 -0.00422 -0.00213
Pd8 -0.00088 -0.00363 0.00039
Pd9 0.00017 -0.00642 -0.00097
Pd10 0.00890 -0.03978 0.01084
Fr1 -0.00033 -0.00008 -0.00036
Fr2 -0.00382 0.00799 -0.00162
Fr3 -0.00040 0.00001 0.00037
Fr4 0.00022 0.00012 0.00008
Fr5 0.00061 0.00208 0.00069
Fr6 -0.00228 0.01242 0.00563

Pd10 moved by 0.00001 -0.01500 0.00006
Pd1 0.00023 0.00651 0.00088
Pd2 -0.00011 -0.00497 -0.00024
Pd3 0.00061 0.00199 -0.00091
Pd4 0.00715 -0.00042 0.01157
Pd5 -0.00077 0.00106 -0.00265
Pd6 -0.00106 -0.00498 0.00253
Pd7 -0.00071 -0.00673 0.00211
Pd8 0.00038 0.00052 -0.00022
Pd9 -0.00068 -0.00454 0.00114
Pd10 -0.01027 0.03370 -0.00861
Fr1 -0.00042 -0.00001 0.00058
Fr2 0.00400 -0.00746 0.00091
Fr3 -0.00048 0.00045 -0.00018
Fr4 0.00011 -0.00055 -0.00047
Fr5 -0.00065 -0.00205 -0.00103
Fr6 0.00265 -0.01256 -0.00541

Pd10 moved by -0.00196 -0.00131 0.01481
Pd1 0.00041 0.00461 0.00271
Pd2 -0.01596 0.00327 -0.00267
Pd3 0.00150 0.00132 0.00077
Pd4 0.02094 -0.00597 0.03878
Pd5 0.01818 0.00479 0.03484
Pd6 -0.02125 -0.00743 0.03746
Pd7 -0.02287 -0.00537 0.03999
Pd8 -0.00133 -0.00223 0.00233
Pd9 -0.00095 -0.00542 0.00186
Pd10 0.02050 0.00751 -0.15841
Fr1 -0.00044 0.00020 0.00025
Fr2 0.00187 -0.00367 -0.00035
Fr3 -0.00035 0.00016 0.00006
Fr4 0.00008 -0.00213 -0.00009
Fr5 0.00059 0.00279 0.00146
Fr6 -0.00092 0.00758 0.00102

Pd10 moved by 0.00196 0.00131 -0.01481
Pd1 0.00004 0.00701 -0.00162
Pd2 0.01468 0.00414 0.00614
Pd3 -0.00047 0.00191 -0.00169
Pd4 -0.02138 0.01781 -0.04063
Pd5 -0.01531 0.00182 -0.03470
Pd6 0.02015 -0.00164 -0.03823
Pd7 0.02469 -0.00556 -0.04310
Pd8 0.00082 -0.00085 -0.00217
Pd9 0.00041 -0.00556 -0.00164
Pd10 -0.02201 -0.01430 0.16113
Fr1 -0.00031 -0.00031 -0.00001
Fr2 -0.00172 0.00426 -0.00043
Fr3 -0.00054 0.00033 0.00016
Fr4 0.00024 0.00173 -0.00033
Fr5 -0.00064 -0.00281 -0.00187
Fr6 0.00135 -0.00793 -0.00100

Fr1 moved by 0.01500 0.00002 -0.00001
Pd1 0.00747 0.00658 0.00083
Pd2 -0.00062 0.00374 0.00186
Pd3 0.00088 -0.00095 0.00115
Pd4 0.00046 0.00557 0.00005
Pd5 0.00083 0.00384 -0.00024
Pd6 0.00035 -0.00441 -0.00180
Pd7 0.00010 -0.00548 -0.00016
Pd8 -0.00016 0.00070 -0.00121
Pd9 -0.00343 -0.00590 -0.00001
Pd10 -0.00069 -0.00303 0.00110
Fr1 -0.00857 -0.00099 0.00051
Fr2 0.00003 0.00036 -0.00036
Fr3 0.00052 0.00031 0.00008
Fr4 0.00162 -0.00025 -0.00052
Fr5 -0.00020 0.00012 -0.00013
Fr6 0.00141 -0.00011 -0.00117

Fr1 moved by -0.01500 -0.00002 0.00001
Pd1 -0.00700 0.00484 0.00000
Pd2 -0.00058 0.00390 0.00163
Pd3 0.00006 0.00418 -0.00190
Pd4 0.00051 0.00547 0.00018
Pd5 0.00082 0.00261 -0.00155
Pd6 0.00019 -0.00441 -0.00167
Pd7 -0.00020 -0.00547 -0.00015
Pd8 -0.00027 -0.00381 0.00147
Pd9 0.00288 -0.00498 0.00019
Pd10 -0.00085 -0.00312 0.00120
Fr1 0.00783 0.00097 -0.00026
Fr2 0.00010 0.00031 -0.00039
Fr3 -0.00141 0.00019 0.00010
Fr4 -0.00130 -0.00024 0.00018
Fr5 0.00017 -0.00006 -0.00021
Fr6 -0.00095 -0.00039 0.00117

Fr1 moved by -0.00001 0.01500 -0.00006
Pd1 0.00183 0.01299 0.00352
Pd2 -0.00061 0.00390 0.00181
Pd3 -0.00334 0.00786 -0.00515
Pd4 0.00054 0.00505 -0.00018
Pd5 0.00189 0.00523 0.00218
Pd6 -0.00028 -0.00419 0.00002
Pd7 -0.00008 -0.00594 -0.00079
Pd8 0.00290 0.00438 -0.00462
Pd9 -0.00089 0.01689 0.00626
Pd10 -0.00070 -0.00310 0.00140
Fr1 -0.00129 -0.05040 -0.00370
Fr2 0.00009 0.00089 -0.00029
Fr3 -0.00063 0.00738 -0.00003
Fr4 0.00021 -0.00180 0.00000
Fr5 0.00007 0.00266 0.00080
Fr6 0.00027 -0.00178 -0.00122

Fr1 moved by 0.00001 -0.01500 0.00006
Pd1 -0.00141 -0.00157 -0.00272
Pd2 -0.00059 0.00374 0.00165
Pd3 0.00445 -0.00483 0.00456
Pd4 0.00041 0.00598 0.00044
Pd5 -0.00028 0.00118 -0.00404
Pd6 0.00086 -0.00469 -0.00350
Pd7 -0.00001 -0.00502 0.00050
Pd8 -0.00349 -0.00770 0.00504
Pd9 0.00040 -0.02884 -0.00642
Pd10 -0.00084 -0.00305 0.00087
Fr1 0.00054 0.05184 0.00410
Fr2 0.00003 -0.00022 -0.00047
Fr3 -0.00025 -0.00685 0.00021
Fr4 0.00010 0.00134 -0.00041
Fr5 -0.00010 -0.00259 -0.00109
Fr6 0.00019 0.00127 0.00128

Fr1 moved by -0.00196 -0.00131 0.01481
Pd1 -0.00052 0.00656 -0.00064
Pd2 -0.00071 0.00351 0.00159
Pd3 0.00228 -0.00066 0.00078
Pd4 0.00048 0.00638 0.00006
Pd5 0.00161 0.00375 0.00059
Pd6 0.00014 -0.00483 -0.00150
Pd7 -0.00008 -0.00485 -0.00002
Pd8 -0.00175 -0.00414 0.00159
Pd9 0.00000 -0.00209 -0.00215
Pd10 -0.00065 -0.00355 0.00124
Fr1 0.00114 0.00064 -0.00943
Fr2 0.00004 0.00036 -0.00006
Fr3 -0.00055 -0.00052 -0.00061
Fr4 -0.00037 -0.00126 0.00364
Fr5 0.00004 0.00073 0.00063
Fr6 -0.00110 -0.00007 0.00428

Fr1 moved by 0.00196 0.00131 -0.01481
Pd1 0.00101 0.00503 0.00156
Pd2 -0.00049 0.00414 0.00191
Pd3 -0.00128 0.00387 -0.00156
Pd4 0.00048 0.00467 0.00018
Pd5 0.00000 0.00267 -0.00240
Pd6 0.00043 -0.00400 -0.00195
Pd7 -0.00002 -0.00610 -0.00029
Pd8 0.00126 0.00099 -0.00134
Pd9 -0.00055 -0.00877 0.00235
Pd10 -0.00089 -0.00260 0.00106
Fr1 -0.00192 -0.00073 0.00964
Fr2 0.00008 0.00032 -0.00070
Fr3 -0.00033 0.00100 0.00081
Fr4 0.00067 0.00076 -0.00395
Fr5 -0.00007 -0.00065 -0.00095
Fr6 0.00162 -0.00042 -0.00434

Fr2 moved by 0.01500 0.00002 -0.00001
Pd1 0.00052 0.00581 0.00040
Pd2 -0.00191 0.00650 0.00074
Pd3 0.00048 0.00162 -0.00046
Pd4 0.00079 0.00549 0.00006
Pd5 -0.00046 0.00076 -0.00238
Pd6 0.00337 -0.00092 0.00083
Pd7 -0.00025 -0.00547 -0.00031
Pd8 -0.00019 -0.00162 0.00055
Pd9 -0.00048 -0.00552 -0.00008
Pd10 0.00226 -0.00694 0.00299
Fr1 -0.00041 -0.00003 0.00009
Fr2 -0.00710 0.00016 0.00014
Fr3 0.00070 0.00040 -0.00101
Fr4 0.00006 -0.00011 -0.00017
Fr5 0.00117 0.00007 -0.00138
Fr6 0.00143 -0.00037 -0.00004

Fr2 moved by -0.01500 -0.00002 0.00001
Pd1 -0.00004 0.00574 0.00050
Pd2 0.00067 0.00109 0.00276
Pd3 0.00049 0.00159 -0.00031
Pd4 0.00017 0.00553 0.00017
Pd5 0.00214 0.00564 0.00058
Pd6 -0.00282 -0.00784 -0.00420
Pd7 0.00015 -0.00550 0.00000
Pd8 -0.00028 -0.00149 -0.00031
Pd9 -0.00007 -0.00545 0.00024
Pd10 -0.00379 0.00086 -0.00075
Fr1 -0.00034 -0.00009 0.00014
Fr2 0.00722 0.00042 -0.00091
Fr3 -0.00158 0.00008 0.00123
Fr4 0.00025 -0.00037 -0.00022
Fr5 -0.00121 0.00000 0.00102
Fr6 -0.00097 -0.00017 0.00008

Fr2 moved by -0.00001 0.01500 -0.00006
Pd1 0.00009 0.00573 0.00161
Pd2 0.00293 0.01884 -0.00434
Pd3 0.00042 0.00159 -0.00047
Pd4 0.00069 0.00531 -0.00116
Pd5 -0.00234 0.01619 0.00786
Pd6 0.00590 0.00189 0.00366
Pd7 -0.00026 -0.00506 -0.00137
Pd8 -0.00020 -0.00158 0.00013
Pd9 -0.00011 -0.00487 0.00123
Pd10 -0.00693 0.00472 -0.00306
Fr1 -0.00035 0.00049 0.00019
Fr2 0.00001 -0.04974 -0.00380
Fr3 -0.00038 -0.00127 -0.00099
Fr4 0.00029 0.00216 0.00073
Fr5 0.00012 -0.00150 -0.00010
Fr6 0.00012 0.00703 -0.00014

Fr2 moved by 0.00001 -0.01500 0.00006
Pd1 0.00037 0.00585 -0.00070
Pd2 -0.00397 -0.01061 0.00758
Pd3 0.00055 0.00164 -0.00030
Pd4 0.00029 0.00575 0.00136
Pd5 0.00384 -0.00929 -0.00929
Pd6 -0.00518 -0.01059 -0.00693
Pd7 0.00016 -0.00586 0.00101
Pd8 -0.00027 -0.00152 0.00011
Pd9 -0.00042 -0.00608 -0.00103
Pd10 0.00519 -0.01068 0.00521
Fr1 -0.00040 -0.00060 0.00005
Fr2 0.00012 0.04903 0.00294
Fr3 -0.00051 0.00175 0.00116
Fr4 0.00002 -0.00265 -0.00115
Fr5 -0.00015 0.00154 -0.00021
Fr6 0.00035 -0.00760 0.00018

Fr2 moved by -0.00196 -0.00131 0.01481
Pd1 0.00018 0.00553 0.00082
Pd2 -0.00158 -0.00069 0.00161
Pd3 0.00073 0.00160 -0.00016
Pd4 0.00043 0.00557 0.00048
Pd5 -0.00019 0.00798 -0.00023
Pd6 0.00181 -0.00293 -0.00126
Pd7 0.00011 -0.00508 0.00028
Pd8 -0.00046 -0.00153 -0.00010
Pd9 -0.00010 -0.00611 0.00046
Pd10 0.00073 -0.00450 0.00139
Fr1 -0.00036 -0.00002 0.00045
Fr2 0.00152 0.00123 -0.01179
Fr3 -0.00179 0.00056 0.00438
Fr4 0.00022 0.00045 0.00047
Fr5 -0.00129 -0.00105 0.00397
Fr6 0.00003 -0.00103 -0.00079

Fr2 moved by 0.00196 0.00131 -0.01481
Pd1 0.00029 0.00602 0.00008
Pd2 0.00038 0.00835 0.00193
Pd3 0.00025 0.00162 -0.00061
Pd4 0.00053 0.00546 -0.00025
Pd5 0.00183 -0.00150 -0.00159
Pd6 -0.00126 -0.00591 -0.00221
Pd7 -0.00021 -0.00586 -0.00062
Pd8 -0.00001 -0.00159 0.00034
Pd9 -0.00043 -0.00485 -0.00027
Pd10 -0.00226 -0.00167 0.00093
Fr1 -0.00039 -0.00009 -0.00022
Fr2 -0.00140 -0.00065 0.01103
Fr3 0.00085 -0.00008 -0.00409
Fr4 0.00009 -0.00094 -0.00087
Fr5 0.00131 0.00114 -0.00439
Fr6 0.00044 0.00054 0.00081

Fr3 moved by 0.01500 0.00002 -0.00001
Pd1 -0.00295 0.00620 0.00042
Pd2 -0.00049 0.00378 0.00169
Pd3 0.00057 -0.00031 -0.00203
Pd4 0.00058 0.00551 0.00011
Pd5 0.00091 0.00326 -0.00095
Pd6 0.00029 -0.00516 -0.00113
Pd7 -0.00009 -0.00551 -0.00020
Pd8 0.00015 0.00067 0.00202
Pd9 0.00695 -0.00624 0.00028
Pd10 -0.00077 -0.00303 0.00124
Fr1 0.00059 -0.00024 0.00012
Fr2 0.00120 0.00040 -0.00157
Fr3 -0.00857 0.00096 0.00057
Fr4 0.00005 -0.00024 -0.00018
Fr5 0.00144 0.00009 -0.00048
Fr6 0.00014 -0.00010 0.00008

Fr3 moved by -0.01500 -0.00002 0.00001
Pd1 0.00341 0.00528 0.00047
Pd2 -0.00071 0.00385 0.00180
Pd3 0.00043 0.00355 0.00127
Pd4 0.00038 0.00553 0.00012
Pd5 0.00072 0.00320 -0.00085
Pd6 0.00029 -0.00367 -0.00231
Pd7 0.00000 -0.00544 -0.00009
Pd8 -0.00065 -0.00376 -0.00175
Pd9 -0.00749 -0.00458 -0.00016
Pd10 -0.00077 -0.00312 0.00105
Fr1 -0.00134 0.00012 0.00012
Fr2 -0.00108 0.00028 0.00079
Fr3 0.00769 -0.00056 -0.00039
Fr4 0.00027 -0.00024 -0.00021
Fr5 -0.00147 -0.00002 0.00019
Fr6 0.00033 -0.00039 -0.00005

Fr3 moved by -0.00001 0.01500 -0.00006
Pd1 0.00082 0.03045 -0.00108
Pd2 -0.00078 0.00367 0.00134
Pd3 -0.00230 0.00621 0.00508
Pd4 0.00050 0.00532 0.00069
Pd5 0.00152 0.00351 -0.00272
Pd6 -0.00104 -0.00185 -0.00487
Pd7 -0.00011 -0.00546 0.00008
Pd8 0.00319 0.00335 0.00572
Pd9 -0.00188 0.00249 -0.00136
Pd10 -0.00073 -0.00331 0.00105
Fr1 -0.00032 0.00703 0.00000
Fr2 0.00023 -0.00118 -0.00016
Fr3 0.00040 -0.05133 -0.00325
Fr4 0.00015 0.00044 -0.00011
Fr5 -0.00002 -0.00154 -0.00134
Fr6 0.00037 0.00215 0.00094

Fr3 moved by 0.00001 -0.01500 0.00006
Pd1 -0.00031 -0.01780 0.00191
Pd2 -0.00041 0.00396 0.00215
Pd3 0.00317 -0.00285 -0.00566
Pd4 0.00047 0.00571 -0.00045
Pd5 0.00015 0.00300 0.00086
Pd6 0.00155 -0.00688 0.00129
Pd7 0.00000 -0.00549 -0.00038
Pd8 -0.00354 -0.00634 -0.00530
Pd9 0.00129 -0.01330 0.00150
Pd10 -0.00082 -0.00284 0.00125
Fr1 -0.00042 -0.00719 0.00025
Fr2 -0.00011 0.00183 -0.00056
Fr3 -0.00127 0.05024 0.00335
Fr4 0.00016 -0.00092 -0.00027
Fr5 -0.00001 0.00161 0.00099
Fr6 0.00009 -0.00266 -0.00094

Fr3 moved by -0.00196 -0.00131 0.01481
Pd1 0.00052 0.00305 -0.00229
Pd2 -0.00049 0.00423 0.00199
Pd3 -0.00098 0.00377 0.00138
Pd4 0.00046 0.00479 0.00010
Pd5 0.00069 0.00348 -0.00062
Pd6 0.00109 -0.00537 -0.00036
Pd7 -0.00004 -0.00638 -0.00035
Pd8 0.00148 0.00039 0.00158
Pd9 -0.00105 -0.00581 -0.00110
Pd10 -0.00089 -0.00281 0.00110
Fr1 -0.00052 -0.00077 -0.00060
Fr2 -0.00118 -0.00059 0.00371
Fr3 0.00101 0.00125 -0.00920
Fr4 0.00019 -0.00022 0.00019
Fr5 -0.00056 0.00039 0.00378
Fr6 0.00026 0.00044 0.00067

Fr3 moved by 0.00196 0.00131 -0.01481
Pd1 -0.00005 0.00839 0.00320
Pd2 -0.00071 0.00338 0.00150
Pd3 0.00193 -0.00050 -0.00213
Pd4 0.00050 0.00622 0.00014
Pd5 0.00096 0.00296 -0.00117
Pd6 -0.00056 -0.00344 -0.00310
Pd7 -0.00006 -0.00460 0.00004
Pd8 -0.00193 -0.00348 -0.00135
Pd9 0.00052 -0.00520 0.00128
Pd10 -0.00065 -0.00337 0.00119
Fr1 -0.00024 0.00066 0.00082
Fr2 0.00135 0.00127 -0.00455
Fr3 -0.00192 -0.00078 0.00939
Fr4 0.00013 -0.00026 -0.00057
Fr5 0.00051 -0.00032 -0.00404
Fr6 0.00021 -0.00096 -0.00065

Fr4 moved by 0.01500 0.00002 -0.00001
Pd1 0.00019 0.00574 0.00039
Pd2 -0.00060 0.00304 0.00236
Pd3 0.00088 0.00377 0.00145
Pd4 0.00777 0.00465 0.00034
Pd5 0.00081 0.00326 -0.00079
Pd6 0.00039 -0.00445 -0.00177
Pd7 -0.00323 -0.00500 -0.00018
Pd8 -0.00017 -0.00343 -0.00150
Pd9 -0.00016 -0.00549 0.00007
Pd10 -0.00067 -0.00303 0.00109
Fr1 0.00108 0.00000 -0.00024
Fr2 -0.00004 0.00048 -0.00032
Fr3 -0.00055 0.00024 0.00011
Fr4 -0.00804 0.00056 0.00028
Fr5 0.00095 -0.00014 -0.00017
Fr6 0.00139 -0.00020 -0.00113

Fr4 moved by -0.01500 -0.00002 0.00001
Pd1 0.00028 0.00581 0.00049
Pd2 -0.00062 0.00458 0.00114
Pd3 0.00011 -0.00055 -0.00225
Pd4 -0.00681 0.00623 -0.00007
Pd5 0.00082 0.00318 -0.00098
Pd6 0.00017 -0.00438 -0.00167
Pd7 0.00315 -0.00587 -0.00013
Pd8 -0.00031 0.00031 0.00172
Pd9 -0.00037 -0.00547 0.00009
Pd10 -0.00086 -0.00314 0.00122
Fr1 -0.00184 -0.00010 0.00043
Fr2 0.00016 0.00019 -0.00045
Fr3 -0.00033 0.00024 0.00009
Fr4 0.00834 -0.00095 -0.00065
Fr5 -0.00098 0.00021 -0.00017
Fr6 -0.00091 -0.00031 0.00119

Fr4 moved by -0.00001 0.01500 -0.00006
Pd1 0.00017 0.00579 0.00065
Pd2 -0.00192 0.00638 -0.00134
Pd3 0.00374 0.00632 0.00497
Pd4 -0.00103 0.01336 -0.00120
Pd5 0.00087 0.00298 -0.00099
Pd6 0.00009 -0.00457 -0.00211
Pd7 0.00048 0.01821 -0.00146
Pd8 -0.00287 0.00279 0.00531
Pd9 -0.00024 -0.00568 0.00062
Pd10 -0.00007 -0.00279 -0.00065
Fr1 -0.00038 -0.00163 -0.00105
Fr2 0.00020 0.00275 0.00057
Fr3 -0.00045 0.00091 0.00018
Fr4 0.00098 -0.05030 -0.00343
Fr5 0.00003 0.00718 -0.00030
Fr6 0.00040 -0.00174 0.00022

Fr4 moved by 0.00001 -0.01500 0.00006
Pd1 0.00031 0.00576 0.00022
Pd2 0.00077 0.00115 0.00496
Pd3 -0.00286 -0.00323 -0.00592
Pd4 0.00204 -0.00249 0.00147
Pd5 0.00077 0.00345 -0.00079
Pd6 0.00046 -0.00427 -0.00132
Pd7 -0.00061 -0.03027 0.00121
Pd8 0.00250 -0.00604 -0.00526
Pd9 -0.00030 -0.00530 -0.00048
Pd10 -0.00150 -0.00345 0.00302
Fr1 -0.00037 0.00152 0.00131
Fr2 -0.00007 -0.00207 -0.00130
Fr3 -0.00044 -0.00044 0.00001
Fr4 -0.00069 0.05139 0.00313
Fr5 -0.00006 -0.00706 -0.00005
Fr6 0.00008 0.00125 -0.00022

Fr4 moved by -0.00196 -0.00131 0.01481
Pd1 0.00026 0.00490 0.00025
Pd2 0.00027 0.00278 0.00315
Pd3 0.00216 0.00352 0.00108
Pd4 -0.00033 0.00525 -0.00111
Pd5 0.00070 0.00352 -0.00093
Pd6 0.00039 -0.00397 -0.00148
Pd7 0.00023 -0.00799 -0.00292
Pd8 -0.00165 0.00049 0.00183
Pd9 -0.00030 -0.00620 0.00005
Pd10 -0.00094 -0.00285 0.00145
Fr1 -0.00090 0.00029 0.00400
Fr2 0.00008 0.00104 0.00029
Fr3 -0.00042 0.00026 0.00048
Fr4 0.00162 0.00081 -0.00943
Fr5 -0.00015 -0.00068 -0.00087
Fr6 -0.00104 -0.00118 0.00416

Fr4 moved by 0.00196 0.00131 -0.01481
Pd1 0.00021 0.00664 0.00064
Pd2 -0.00145 0.00482 0.00034
Pd3 -0.00121 -0.00032 -0.00186
Pd4 0.00127 0.00581 0.00133
Pd5 0.00093 0.00293 -0.00084
Pd6 0.00017 -0.00487 -0.00194
Pd7 -0.00032 -0.00286 0.00259
Pd8 0.00121 -0.00366 -0.00160
Pd9 -0.00023 -0.00477 0.00011
Pd10 -0.00061 -0.00332 0.00084
Fr1 0.00017 -0.00040 -0.00384
Fr2 0.00004 -0.00036 -0.00104
Fr3 -0.00047 0.00021 -0.00029
Fr4 -0.00129 -0.00128 0.00905
Fr5 0.00012 0.00074 0.00055
Fr6 0.00146 0.00066 -0.00404

Fr5 moved by 0.01500 0.00002 -0.00001
Pd1 0.00039 0.00577 0.00044
Pd2 -0.00051 0.00379 0.00168
Pd3 0.00052 0.00381 -0.00170
Pd4 -0.00268 0.00503 0.00001
Pd5 0.00090 0.00326 -0.00095
Pd6 0.00026 -0.00450 -0.00162
Pd7 0.00725 -0.00458 0.00027
Pd8 0.00018 -0.00406 0.00161
Pd9 -0.00030 -0.00544 0.00002
Pd10 -0.00078 -0.00245 0.00183
Fr1 -0.00056 0.00004 0.00016
Fr2 0.00126 0.00047 -0.00151
Fr3 0.00101 0.00024 -0.00027
Fr4 0.00112 -0.00019 -0.00020
Fr5 -0.00827 -0.00099 0.00020
Fr6 0.00020 -0.00023 0.00002

Fr5 moved by -0.01500 -0.00002 0.00001
Pd1 0.00009 0.00578 0.00045
Pd2 -0.00067 0.00383 0.00184
Pd3 0.00041 -0.00058 0.00092
Pd4 0.00366 0.00591 0.00020
Pd5 0.00074 0.00317 -0.00084
Pd6 0.00030 -0.00434 -0.00183
Pd7 -0.00735 -0.00625 -0.00052
Pd8 -0.00061 0.00096 -0.00139
Pd9 -0.00025 -0.00554 0.00014
Pd10 -0.00079 -0.00372 0.00047
Fr1 -0.00019 -0.00014 0.00008
Fr2 -0.00113 0.00020 0.00078
Fr3 -0.00190 0.00025 0.00042
Fr4 -0.00080 -0.00031 -0.00018
Fr5 0.00823 0.00096 -0.00054
Fr6 0.00027 -0.00028 0.00000

Fr5 moved by -0.00001 0.01500 -0.00006
Pd1 0.00019 0.00532 -0.00020
Pd2 -0.00120 0.00411 0.00357
Pd3 0.00369 0.00762 -0.00526
Pd4 -0.00017 0.02902 0.00647
Pd5 0.00089 0.00318 -0.00061
Pd6 0.00027 -0.00435 -0.00162
Pd7 0.00155 0.00190 0.00294
Pd8 -0.00414 0.00479 -0.00479
Pd9 -0.00020 -0.00595 -0.00024
Pd10 0.00036 -0.00100 0.00436
Fr1 -0.00029 0.00256 0.00105
Fr2 0.00010 -0.00119 -0.00165
Fr3 -0.00039 -0.00134 0.00032
Fr4 -0.00003 0.00685 -0.00031
Fr5 -0.00092 -0.05190 -0.00413
Fr6 0.00027 0.00031 0.00011

Fr5 moved by 0.00001 -0.01500 0.00006
Pd1 0.00029 0.00624 0.00107
Pd2 -0.00003 0.00354 0.00000
Pd3 -0.00260 -0.00418 0.00431
Pd4 0.00111 -0.01701 -0.00593
Pd5 0.00074 0.00324 -0.00116
Pd6 0.00029 -0.00449 -0.00182
Pd7 -0.00161 -0.01274 -0.00316
Pd8 0.00353 -0.00771 0.00485
Pd9 -0.00035 -0.00502 0.00038
Pd10 -0.00187 -0.00514 -0.00196
Fr1 -0.00046 -0.00269 -0.00084
Fr2 0.00002 0.00186 0.00086
Fr3 -0.00050 0.00180 -0.00010
Fr4 0.00035 -0.00739 -0.00007
Fr5 0.00088 0.05042 0.00364
Fr6 0.00020 -0.00081 -0.00007

Fr5 moved by -0.00196 -0.00131 0.01481
Pd1 0.00021 0.00641 0.00057
Pd2 -0.00076 0.00343 0.00199
Pd3 -0.00099 -0.00086 0.00107
Pd4 0.00076 0.00869 -0.00219
Pd5 0.00093 0.00274 -0.00081
Pd6 0.00018 -0.00474 -0.00187
Pd7 -0.00084 -0.00474 -0.00130
Pd8 0.00152 -0.00378 0.00131
Pd9 -0.00027 -0.00464 0.00002
Pd10 0.00007 -0.00247 0.00267
Fr1 -0.00032 0.00064 0.00090
Fr2 -0.00131 0.00052 0.00396
Fr3 -0.00096 -0.00075 0.00385
Fr4 0.00005 -0.00100 -0.00090
Fr5 0.00152 0.00073 -0.00962
Fr6 0.00021 -0.00024 0.00034

Fr5 moved by 0.00196 0.00131 -0.01481
Pd1 0.00027 0.00514 0.00032
Pd2 -0.00045 0.00421 0.00151
Pd3 0.00199 0.00415 -0.00185
Pd4 0.00021 0.00225 0.00238
Pd5 0.00070 0.00370 -0.00098
Pd6 0.00039 -0.00410 -0.00157
Pd7 0.00073 -0.00624 0.00097
Pd8 -0.00201 0.00071 -0.00106
Pd9 -0.00027 -0.00634 0.00014
Pd10 -0.00159 -0.00365 -0.00034
Fr1 -0.00043 -0.00075 -0.00068
Fr2 0.00138 0.00015 -0.00462
Fr3 0.00009 0.00125 -0.00373
Fr4 0.00026 0.00052 0.00051
Fr5 -0.00153 -0.00067 0.00932
Fr6 0.00025 -0.00027 -0.00031

Fr6 moved by 0.01500 0.00002 -0.00001
Pd1 0.00005 0.00581 0.00031
Pd2 0.00241 0.00728 0.00428
Pd3 0.00053 0.00157 0.00006
Pd4 0.00029 0.00549 -0.00005
Pd5 0.00393 -0.00066 0.00097
Pd6 -0.00104 -0.00171 -0.00272
Pd7 0.00021 -0.00545 -0.00021
Pd8 -0.00023 -0.00152 0.00004
Pd9 0.00003 -0.00549 0.00004
Pd10 -0.00204 -0.00551 -0.00036
Fr1 0.00081 -0.00002 -0.00109
Fr2 0.00126 0.00025 -0.00044
Fr3 -0.00054 0.00039 0.00012
Fr4 0.00130 -0.00008 -0.00131
Fr5 -0.00005 0.00007 -0.00018
Fr6 -0.00692 -0.00031 0.00055

Fr6 moved by -0.01500 -0.00002 0.00001
Pd1 0.00043 0.00575 0.00059
Pd2 -0.00359 0.00026 -0.00083
Pd3 0.00044 0.00166 -0.00082
Pd4 0.00069 0.00554 0.00027
Pd5 -0.00231 0.00701 -0.00272
Pd6 0.00164 -0.00708 -0.00075
Pd7 -0.00032 -0.00553 -0.00011
Pd8 -0.00023 -0.00159 0.00019
Pd9 -0.00058 -0.00547 0.00013
Pd10 0.00045 -0.00062 0.00268
Fr1 -0.00155 -0.00010 0.00136
Fr2 -0.00114 0.00045 -0.00032
Fr3 -0.00035 0.00010 0.00007
Fr4 -0.00099 -0.00040 0.00089
Fr5 0.00002 0.00000 -0.00014
Fr6 0.00739 -0.00010 -0.00051

Fr6 moved by -0.00001 0.01500 -0.00006
Pd1 0.00002 0.00619 -0.00075
Pd2 0.00489 0.00999 0.00701
Pd3 0.00051 0.00156 -0.00037
Pd4 0.00062 0.00607 0.00118
Pd5 -0.00511 0.01081 -0.00490
Pd6 0.00361 0.01027 -0.00754
Pd7 -0.00018 -0.00556 0.00097
Pd8 -0.00029 -0.00159 0.00003
Pd9 -0.00007 -0.00571 -0.00116
Pd10 -0.00384 0.00919 0.00952
Fr1 -0.00023 -0.00157 0.00015
Fr2 -0.00005 0.00769 -0.00055
Fr3 -0.00030 0.00265 0.00105
Fr4 0.00022 -0.00175 -0.00125
Fr5 0.00001 0.00058 -0.00010
Fr6 0.00019 -0.04893 -0.00329

Fr6 moved by 0.00001 -0.01500 0.00006
Pd1 0.00045 0.00532 0.00169
Pd2 -0.00625 -0.00250 -0.00371
Pd3 0.00046 0.00164 -0.00041
Pd4 0.00032 0.00492 -0.00099
Pd5 0.00694 -0.00456 0.00327
Pd6 -0.00321 -0.01971 0.00436
Pd7 0.00011 -0.00543 -0.00131
Pd8 -0.00017 -0.00153 0.00022
Pd9 -0.00046 -0.00529 0.00136
Pd10 0.00243 -0.01581 -0.00757
Fr1 -0.00052 0.00148 0.00006
Fr2 0.00016 -0.00695 -0.00023
Fr3 -0.00058 -0.00217 -0.00083
Fr4 0.00009 0.00127 0.00089
Fr5 -0.00004 -0.00053 -0.00023
Fr6 0.00027 0.04980 0.00343

Fr6 moved by -0.00196 -0.00131 0.01481
Pd1 0.00043 0.00615 0.00093
Pd2 0.00099 0.00533 0.00228
Pd3 0.00026 0.00166 -0.00059
Pd4 0.00065 0.00487 0.00044
Pd5 0.00226 0.00186 -0.00071
Pd6 -0.00067 -0.00897 -0.00200
Pd7 -0.00011 -0.00572 0.00022
Pd8 0.00001 -0.00155 0.00034
Pd9 -0.00034 -0.00542 0.00045
Pd10 -0.00181 0.00159 0.00192
Fr1 -0.00171 -0.00115 0.00437
Fr2 -0.00014 -0.00045 -0.00117
Fr3 -0.00038 0.00095 0.00077
Fr4 -0.00111 0.00010 0.00397
Fr5 0.00000 0.00008 0.00017
Fr6 0.00169 0.00075 -0.01138

Fr6 moved by 0.00196 0.00131 -0.01481
Pd1 0.00007 0.00540 -0.00001
Pd2 -0.00218 0.00229 0.00125
Pd3 0.00073 0.00160 -0.00017
Pd4 0.00032 0.00615 -0.00023
Pd5 -0.00063 0.00460 -0.00110
Pd6 0.00123 0.00012 -0.00151
Pd7 0.00001 -0.00524 -0.00053
Pd8 -0.00049 -0.00154 -0.00011
Pd9 -0.00022 -0.00553 -0.00030
Pd10 0.00027 -0.00780 0.00042
Fr1 0.00091 0.00103 -0.00404
Fr2 0.00026 0.00112 0.00042
Fr3 -0.00051 -0.00046 -0.00056
Fr4 0.00148 -0.00058 -0.00444
Fr5 -0.00003 0.00000 -0.00050
Fr6 -0.00123 -0.00115 0.01141
```

### The stretched cell

Its vectors, as rows in Å, are:

```
 5.2218   0.0046  -0.0032
-0.0106   9.5603  -0.0070
-1.5080  -0.9888  11.4011
```

It returned this stress in GPa, positive in tension:

```
 0.0780   0.0002  -0.0007
 0.0002   0.0853  -0.0003
-0.0007  -0.0003   0.0772
```

So its pressure is -0.0803 GPa from the relaxed cell's 0.0001, at a volume +1.20% from it. The largest force left on an atom is 5.5 meV/Å. Its displaced cells returned these forces in eV/Å, with the shifts in Å:

```
at rest
Pd1 -0.00006 -0.00513 -0.00028
Pd2 0.00019 -0.00384 -0.00141
Pd3 0.00019 -0.00041 0.00033
Pd4 -0.00048 -0.00426 0.00042
Pd5 -0.00050 -0.00302 0.00092
Pd6 -0.00052 0.00337 0.00144
Pd7 0.00027 0.00542 0.00050
Pd8 0.00003 0.00052 -0.00049
Pd9 0.00070 0.00425 -0.00024
Pd10 0.00057 0.00298 -0.00070
Fr1 -0.00045 -0.00179 -0.00031
Fr2 0.00003 0.00177 0.00017
Fr3 -0.00033 0.00155 -0.00014
Fr4 0.00004 -0.00154 0.00005
Fr5 0.00006 0.00177 0.00023
Fr6 0.00026 -0.00167 -0.00050

Pd1 moved by 0.01500 0.00001 -0.00001
Pd1 -0.14760 -0.00822 -0.00118
Pd2 0.00055 -0.00421 -0.00210
Pd3 0.01440 0.00312 -0.01887
Pd4 -0.00011 -0.00373 0.00007
Pd5 0.01548 -0.00239 -0.02089
Pd6 0.01319 0.00591 0.02403
Pd7 -0.00058 0.00532 0.00080
Pd8 0.01447 -0.00429 0.02107
Pd9 0.08646 0.00343 -0.00226
Pd10 0.00005 0.00296 -0.00056
Fr1 0.00650 0.00010 0.00009
Fr2 0.00029 0.00161 0.00013
Fr3 -0.00337 0.00214 -0.00024
Fr4 -0.00001 -0.00160 0.00006
Fr5 0.00021 0.00174 0.00023
Fr6 0.00007 -0.00187 -0.00038

Pd1 moved by -0.01500 -0.00001 0.00001
Pd1 0.14729 -0.00001 0.00086
Pd2 -0.00017 -0.00351 -0.00071
Pd3 -0.01416 -0.00408 0.02026
Pd4 -0.00085 -0.00487 0.00078
Pd5 -0.01620 -0.00359 0.02191
Pd6 -0.01422 0.00068 -0.02194
Pd7 0.00114 0.00563 0.00016
Pd8 -0.01436 0.00511 -0.02129
Pd9 -0.08509 0.00320 0.00156
Pd10 0.00106 0.00304 -0.00079
Fr1 -0.00740 -0.00331 -0.00061
Fr2 -0.00023 0.00192 0.00019
Fr3 0.00272 0.00094 -0.00003
Fr4 0.00009 -0.00147 0.00006
Fr5 -0.00009 0.00180 0.00025
Fr6 0.00046 -0.00146 -0.00064

Pd1 moved by -0.00002 0.01500 -0.00001
Pd1 -0.00395 -0.04961 0.01065
Pd2 0.00064 -0.00502 -0.00184
Pd3 0.00469 0.00186 -0.00686
Pd4 -0.00096 -0.00534 0.00014
Pd5 -0.00022 -0.00171 0.00124
Pd6 0.00301 0.00637 0.00706
Pd7 0.00012 0.00435 0.00055
Pd8 -0.00599 0.00509 -0.00979
Pd9 0.00112 0.01112 0.00043
Pd10 0.00057 0.00225 -0.00201
Fr1 0.00045 0.00549 0.00120
Fr2 0.00006 0.00172 -0.00011
Fr3 0.00010 0.02478 -0.00060
Fr4 0.00000 -0.00150 -0.00083
Fr5 0.00005 0.00137 0.00084
Fr6 0.00030 -0.00118 -0.00006

Pd1 moved by 0.00002 -0.01500 0.00001
Pd1 0.00384 0.04016 -0.01151
Pd2 -0.00028 -0.00265 -0.00099
Pd3 -0.00428 -0.00255 0.00742
Pd4 0.00001 -0.00318 0.00072
Pd5 -0.00086 -0.00430 0.00084
Pd6 -0.00400 0.00040 -0.00404
Pd7 0.00041 0.00652 0.00045
Pd8 0.00606 -0.00394 0.00885
Pd9 0.00029 -0.00287 -0.00094
Pd10 0.00058 0.00371 0.00059
Fr1 -0.00135 -0.00898 -0.00179
Fr2 0.00000 0.00182 0.00046
Fr3 -0.00079 -0.02260 0.00034
Fr4 0.00008 -0.00156 0.00092
Fr5 0.00007 0.00216 -0.00039
Fr6 0.00022 -0.00212 -0.00094

Pd1 moved by -0.00196 -0.00128 0.01482
Pd1 0.01838 0.01077 -0.15870
Pd2 -0.00027 -0.00314 0.00036
Pd3 -0.02128 -0.00860 0.03961
Pd4 -0.00092 -0.00439 0.00232
Pd5 -0.02224 -0.00515 0.04022
Pd6 0.01879 0.00691 0.04092
Pd7 0.00070 0.00554 0.00343
Pd8 0.01906 -0.00782 0.03800
Pd9 -0.01238 0.00486 -0.00425
Pd10 0.00105 0.00260 0.00156
Fr1 -0.00102 0.00040 -0.00120
Fr2 -0.00005 0.00286 0.00062
Fr3 0.00000 -0.00198 -0.00287
Fr4 -0.00001 -0.00132 -0.00006
Fr5 0.00004 0.00119 0.00026
Fr6 0.00014 -0.00281 -0.00023

Pd1 moved by 0.00196 0.00128 -0.01482
Pd1 -0.01860 -0.01964 0.15852
Pd2 0.00064 -0.00453 -0.00324
Pd3 0.01995 0.00718 -0.03636
Pd4 -0.00002 -0.00415 -0.00142
Pd5 0.02311 -0.00081 -0.04111
Pd6 -0.02122 -0.00055 -0.04021
Pd7 -0.00018 0.00520 -0.00225
Pd8 -0.01766 0.00834 -0.03695
Pd9 0.01374 0.00368 0.00376
Pd10 0.00014 0.00334 -0.00314
Fr1 0.00011 -0.00394 0.00056
Fr2 0.00011 0.00062 -0.00033
Fr3 -0.00066 0.00506 0.00256
Fr4 0.00009 -0.00176 0.00018
Fr5 0.00008 0.00233 0.00022
Fr6 0.00037 -0.00047 -0.00081

Pd2 moved by 0.01500 0.00001 -0.00001
Pd1 0.00031 -0.00468 -0.00064
Pd2 -0.16715 -0.01222 -0.00290
Pd3 0.00125 -0.00093 -0.00091
Pd4 0.01534 -0.00086 -0.02041
Pd5 0.01350 -0.00186 -0.01741
Pd6 0.01259 -0.00168 0.01972
Pd7 0.01399 0.00886 0.02238
Pd8 -0.00072 0.00051 0.00040
Pd9 0.00023 0.00418 0.00010
Pd10 0.10920 0.00180 -0.00202
Fr1 -0.00048 -0.00180 -0.00042
Fr2 -0.00119 0.00506 -0.00065
Fr3 -0.00022 0.00138 -0.00002
Fr4 0.00005 -0.00285 0.00077
Fr5 0.00014 0.00118 0.00003
Fr6 0.00315 0.00389 0.00197

Pd2 moved by -0.01500 -0.00001 0.00001
Pd1 -0.00041 -0.00560 0.00010
Pd2 0.16732 0.00620 0.00037
Pd3 -0.00089 0.00010 0.00158
Pd4 -0.01603 -0.00748 0.02047
Pd5 -0.01464 -0.00422 0.01997
Pd6 -0.01362 0.00814 -0.01619
Pd7 -0.01346 0.00179 -0.02216
Pd8 0.00074 0.00054 -0.00131
Pd9 0.00120 0.00436 -0.00065
Pd10 -0.10806 0.00269 0.00039
Fr1 -0.00043 -0.00178 -0.00019
Fr2 0.00131 -0.00158 0.00102
Fr3 -0.00044 0.00173 -0.00026
Fr4 0.00003 -0.00022 -0.00070
Fr5 -0.00002 0.00234 0.00040
Fr6 -0.00261 -0.00703 -0.00285

Pd2 moved by -0.00002 0.01500 -0.00001
Pd1 -0.00040 -0.00631 0.00029
Pd2 -0.00882 -0.04127 0.01133
Pd3 0.00104 -0.00248 -0.00071
Pd4 0.00253 -0.00230 -0.00378
Pd5 0.00168 -0.00244 -0.00150
Pd6 -0.00541 0.00748 -0.00660
Pd7 0.00284 0.00839 0.00485
Pd8 -0.00002 0.00023 -0.00134
Pd9 0.00069 0.00326 -0.00037
Pd10 0.00115 0.01185 -0.00024
Fr1 -0.00053 -0.00168 -0.00062
Fr2 0.00259 0.01603 -0.00260
Fr3 -0.00037 0.00143 0.00028
Fr4 -0.00072 0.00112 -0.00082
Fr5 0.00006 0.00203 -0.00018
Fr6 0.00369 0.00461 0.00200

Pd2 moved by 0.00002 -0.01500 0.00001
Pd1 0.00030 -0.00393 -0.00082
Pd2 0.00914 0.03364 -0.01451
Pd3 -0.00070 0.00168 0.00132
Pd4 -0.00353 -0.00634 0.00484
Pd5 -0.00262 -0.00357 0.00319
Pd6 0.00444 -0.00072 0.00956
Pd7 -0.00225 0.00245 -0.00370
Pd8 0.00009 0.00082 0.00033
Pd9 0.00069 0.00525 -0.00011
Pd10 0.00001 -0.00557 -0.00119
Fr1 -0.00038 -0.00188 0.00000
Fr2 -0.00265 -0.01295 0.00306
Fr3 -0.00029 0.00166 -0.00057
Fr4 0.00078 -0.00414 0.00089
Fr5 0.00008 0.00149 0.00063
Fr6 -0.00312 -0.00786 -0.00294

Pd2 moved by -0.00196 -0.00128 0.01482
Pd1 -0.00076 -0.00551 0.00144
Pd2 0.02111 0.01352 -0.15845
Pd3 -0.00098 -0.00008 0.00262
Pd4 -0.02268 -0.01105 0.03915
Pd5 -0.02172 -0.00722 0.03952
Pd6 0.01660 -0.00458 0.03620
Pd7 0.02024 0.01004 0.04007
Pd8 0.00105 0.00058 0.00081
Pd9 0.00091 0.00502 0.00222
Pd10 -0.01478 0.00426 -0.00495
Fr1 -0.00033 -0.00173 -0.00038
Fr2 -0.00101 -0.00567 -0.00030
Fr3 -0.00039 0.00121 0.00000
Fr4 0.00068 -0.00457 0.00117
Fr5 0.00001 0.00348 0.00061
Fr6 0.00206 0.00227 0.00026

Pd2 moved by 0.00196 0.00128 -0.01482
Pd1 0.00064 -0.00475 -0.00192
Pd2 -0.02069 -0.02060 0.15610
Pd3 0.00132 -0.00073 -0.00205
Pd4 0.02361 0.00297 -0.04104
Pd5 0.01907 0.00092 -0.03502
Pd6 -0.01641 0.01081 -0.03145
Pd7 -0.02109 0.00039 -0.04124
Pd8 -0.00094 0.00049 -0.00195
Pd9 0.00046 0.00338 -0.00252
Pd10 0.01585 0.00193 0.00356
Fr1 -0.00058 -0.00185 -0.00022
Fr2 0.00103 0.00907 0.00059
Fr3 -0.00027 0.00189 -0.00027
Fr4 -0.00062 0.00159 -0.00113
Fr5 0.00012 -0.00001 -0.00019
Fr6 -0.00150 -0.00553 -0.00126

Pd3 moved by 0.01500 0.00001 -0.00001
Pd1 0.01430 -0.00052 -0.01923
Pd2 0.00127 -0.00297 -0.00234
Pd3 -0.18708 0.00013 -0.00255
Pd4 0.01379 -0.00540 -0.01839
Pd5 0.00055 -0.00369 -0.00013
Pd6 -0.00124 0.00331 0.00236
Pd7 0.01474 -0.00073 0.02082
Pd8 0.12808 0.00044 -0.00104
Pd9 0.01513 0.00661 0.02010
Pd10 -0.00013 0.00288 0.00018
Fr1 -0.00002 -0.00556 0.00112
Fr2 0.00004 0.00171 0.00041
Fr3 -0.00028 -0.00110 -0.00178
Fr4 0.00042 0.00174 0.00208
Fr5 0.00012 0.00474 -0.00090
Fr6 0.00031 -0.00165 -0.00072

Pd3 moved by -0.01500 -0.00001 0.00001
Pd1 -0.01426 -0.00951 0.01798
Pd2 -0.00087 -0.00469 -0.00046
Pd3 0.18742 -0.00045 0.00324
Pd4 -0.01491 -0.00300 0.01996
Pd5 -0.00158 -0.00233 0.00195
Pd6 0.00020 0.00342 0.00061
Pd7 -0.01415 0.01127 -0.01912
Pd8 -0.12800 0.00019 0.00003
Pd9 -0.01378 0.00170 -0.02132
Pd10 0.00128 0.00309 -0.00166
Fr1 -0.00087 0.00206 -0.00181
Fr2 0.00002 0.00184 -0.00007
Fr3 -0.00040 0.00414 0.00143
Fr4 -0.00035 -0.00476 -0.00190
Fr5 0.00003 -0.00127 0.00142
Fr6 0.00022 -0.00171 -0.00028

Pd3 moved by -0.00002 0.01500 -0.00001
Pd1 0.00353 -0.00298 -0.00760
Pd2 -0.00032 -0.00592 -0.00130
Pd3 0.00066 -0.02372 0.01240
Pd4 -0.00066 -0.00352 0.00164
Pd5 0.00022 -0.00511 0.00011
Pd6 -0.00052 0.00308 0.00146
Pd7 -0.00444 0.00998 -0.00793
Pd8 0.00001 -0.00257 -0.00009
Pd9 0.00169 0.00682 0.00165
Pd10 0.00044 0.00259 -0.00102
Fr1 -0.00304 0.00460 -0.00235
Fr2 0.00005 0.00176 0.00015
Fr3 -0.00213 0.00591 0.00199
Fr4 0.00216 0.00326 0.00268
Fr5 0.00213 0.00744 -0.00132
Fr6 0.00021 -0.00166 -0.00047

Pd3 moved by 0.00002 -0.01500 0.00001
Pd1 -0.00365 -0.00738 0.00704
Pd2 0.00070 -0.00176 -0.00146
Pd3 -0.00040 0.02255 -0.01181
Pd4 -0.00025 -0.00502 -0.00091
Pd5 -0.00123 -0.00094 0.00170
Pd6 -0.00048 0.00367 0.00142
Pd7 0.00505 0.00094 0.00903
Pd8 0.00004 0.00408 -0.00086
Pd9 -0.00026 0.00169 -0.00208
Pd10 0.00068 0.00338 -0.00037
Fr1 0.00205 -0.00801 0.00163
Fr2 0.00000 0.00177 0.00018
Fr3 0.00153 -0.00294 -0.00237
Fr4 -0.00203 -0.00624 -0.00248
Fr5 -0.00208 -0.00408 0.00188
Fr6 0.00032 -0.00167 -0.00052

Pd3 moved by -0.00196 -0.00128 0.01482
Pd1 -0.02068 -0.01265 0.03628
Pd2 -0.00113 -0.00478 0.00085
Pd3 0.02165 0.01338 -0.15822
Pd4 -0.02296 -0.00294 0.04048
Pd5 -0.00189 -0.00248 0.00322
Pd6 0.00045 0.00255 0.00269
Pd7 0.02050 -0.00364 0.03918
Pd8 -0.01723 0.00122 -0.00761
Pd9 0.01949 0.00642 0.03719
Pd10 0.00149 0.00352 0.00080
Fr1 0.00115 -0.00640 0.00058
Fr2 -0.00006 0.00171 0.00034
Fr3 -0.00170 0.00653 0.00176
Fr4 0.00160 0.00291 0.00173
Fr5 -0.00137 -0.00371 0.00136
Fr6 0.00069 -0.00166 -0.00062

Pd3 moved by 0.00196 0.00128 -0.01482
Pd1 0.02228 0.00302 -0.03948
Pd2 0.00152 -0.00291 -0.00355
Pd3 -0.02127 -0.01420 0.15885
Pd4 0.02028 -0.00540 -0.03693
Pd5 0.00087 -0.00355 -0.00150
Pd6 -0.00140 0.00417 0.00006
Pd7 -0.01857 0.01390 -0.03609
Pd8 0.01729 -0.00004 0.00665
Pd9 -0.01948 0.00184 -0.03982
Pd10 -0.00044 0.00238 -0.00206
Fr1 -0.00210 0.00295 -0.00122
Fr2 0.00012 0.00184 0.00000
Fr3 0.00108 -0.00359 -0.00211
Fr4 -0.00148 -0.00587 -0.00157
Fr5 0.00145 0.00709 -0.00086
Fr6 -0.00017 -0.00169 -0.00038

Pd4 moved by 0.01500 0.00001 -0.00001
Pd1 0.00030 -0.00566 -0.00074
Pd2 0.01573 -0.00084 -0.02211
Pd3 0.01461 -0.00062 -0.02007
Pd4 -0.14782 0.00051 -0.00007
Pd5 -0.00010 -0.00254 0.00029
Pd6 -0.00099 0.00340 0.00158
Pd7 0.08582 0.00499 -0.00140
Pd8 0.01450 0.00149 0.02087
Pd9 -0.00018 0.00437 0.00013
Pd10 0.01437 -0.00363 0.02207
Fr1 -0.00049 -0.00171 -0.00031
Fr2 0.00032 0.00196 0.00018
Fr3 -0.00022 0.00157 -0.00015
Fr4 0.00707 -0.00289 0.00006
Fr5 -0.00297 0.00114 0.00002
Fr6 0.00007 -0.00153 -0.00035

Pd4 moved by -0.01500 -0.00001 0.00001
Pd1 -0.00043 -0.00469 0.00016
Pd2 -0.01563 -0.00693 0.02011
Pd3 -0.01409 -0.00021 0.01997
Pd4 0.14706 -0.00699 0.00103
Pd5 -0.00090 -0.00355 0.00154
Pd6 0.00000 0.00340 0.00126
Pd7 -0.08529 0.00398 0.00230
Pd8 -0.01449 -0.00055 -0.02264
Pd9 0.00155 0.00421 -0.00055
Pd10 -0.01323 0.00930 -0.02270
Fr1 -0.00042 -0.00185 -0.00032
Fr2 -0.00026 0.00157 0.00016
Fr3 -0.00043 0.00152 -0.00014
Fr4 -0.00700 0.00018 0.00001
Fr5 0.00309 0.00239 0.00043
Fr6 0.00047 -0.00181 -0.00063

Pd4 moved by -0.00002 0.01500 -0.00001
Pd1 0.00050 -0.00622 -0.00043
Pd2 0.00352 -0.00175 -0.00800
Pd3 -0.00106 0.00037 0.00158
Pd4 0.00340 -0.04832 0.00928
Pd5 -0.00089 -0.00401 0.00085
Pd6 -0.00061 0.00237 0.00217
Pd7 0.00030 0.01220 0.00168
Pd8 0.00251 0.00314 0.00245
Pd9 0.00079 0.00336 -0.00097
Pd10 -0.00676 0.00886 -0.01294
Fr1 -0.00039 -0.00220 0.00053
Fr2 0.00001 0.00162 0.00025
Fr3 -0.00035 0.00137 -0.00088
Fr4 -0.00078 0.00640 0.00035
Fr5 -0.00042 0.02391 0.00520
Fr6 0.00022 -0.00109 -0.00111

Pd4 moved by 0.00002 -0.01500 0.00001
Pd1 -0.00063 -0.00407 -0.00014
Pd2 -0.00308 -0.00580 0.00498
Pd3 0.00135 -0.00113 -0.00071
Pd4 -0.00452 0.04054 -0.00853
Pd5 -0.00011 -0.00202 0.00103
Pd6 -0.00042 0.00437 0.00074
Pd7 0.00023 -0.00160 -0.00071
Pd8 -0.00238 -0.00203 -0.00328
Pd9 0.00062 0.00512 0.00049
Pd10 0.00800 -0.00285 0.01163
Fr1 -0.00052 -0.00135 -0.00113
Fr2 0.00005 0.00192 0.00006
Fr3 -0.00031 0.00172 0.00061
Fr4 0.00086 -0.00939 -0.00025
Fr5 0.00057 -0.02122 -0.00494
Fr6 0.00031 -0.00223 0.00013

Pd4 moved by -0.00196 -0.00128 0.01482
Pd1 -0.00052 -0.00526 0.00157
Pd2 -0.02325 -0.00886 0.04032
Pd3 -0.01966 0.00076 0.03782
Pd4 0.01785 0.00847 -0.15854
Pd5 -0.00094 -0.00399 0.00265
Pd6 -0.00010 0.00331 0.00387
Pd7 -0.01278 0.00546 -0.00358
Pd8 0.01779 0.00202 0.03684
Pd9 0.00115 0.00356 0.00246
Pd10 0.02145 -0.00796 0.03984
Fr1 -0.00052 -0.00203 -0.00049
Fr2 -0.00005 0.00053 0.00042
Fr3 -0.00034 0.00210 -0.00005
Fr4 -0.00060 -0.00324 -0.00121
Fr5 0.00039 0.00581 -0.00183
Fr6 0.00013 -0.00069 -0.00009

Pd4 moved by 0.00196 0.00128 -0.01482
Pd1 0.00038 -0.00500 -0.00218
Pd2 0.02177 0.00080 -0.04043
Pd3 0.02175 -0.00171 -0.03982
Pd4 -0.01873 -0.01552 0.15925
Pd5 -0.00005 -0.00205 -0.00075
Pd6 -0.00098 0.00338 -0.00082
Pd7 0.01334 0.00544 0.00459
Pd8 -0.01909 -0.00114 -0.03991
Pd9 0.00026 0.00486 -0.00313
Pd10 -0.01890 0.01319 -0.03915
Fr1 -0.00039 -0.00153 -0.00015
Fr2 0.00011 0.00296 -0.00006
Fr3 -0.00031 0.00099 -0.00025
Fr4 0.00069 0.00020 0.00134
Fr5 -0.00027 -0.00229 0.00232
Fr6 0.00041 -0.00260 -0.00086

Pd5 moved by 0.01500 0.00001 -0.00001
Pd1 0.01564 -0.00479 -0.02072
Pd2 0.01433 -0.00165 -0.02039
Pd3 0.00126 0.00031 -0.00088
Pd4 -0.00008 -0.00466 -0.00003
Pd5 -0.16734 0.00707 0.00083
Pd6 0.10741 0.00333 0.00031
Pd7 -0.00026 0.00544 0.00093
Pd8 -0.00065 0.00041 0.00033
Pd9 0.01445 -0.00330 0.02171
Pd10 0.01370 0.00456 0.01769
Fr1 -0.00045 -0.00073 0.00058
Fr2 -0.00124 -0.00123 -0.00126
Fr3 -0.00024 0.00221 -0.00019
Fr4 0.00004 -0.00150 -0.00006
Fr5 0.00014 0.00185 0.00037
Fr6 0.00329 -0.00740 0.00077

Pd5 moved by -0.01500 -0.00001 0.00001
Pd1 -0.01604 -0.00544 0.02097
Pd2 -0.01381 -0.00595 0.01685
Pd3 -0.00087 -0.00114 0.00151
Pd4 -0.00090 -0.00387 0.00084
Pd5 0.16652 -0.01143 0.00102
Pd6 -0.10842 0.00190 0.00254
Pd7 0.00077 0.00544 0.00015
Pd8 0.00073 0.00065 -0.00138
Pd9 -0.01305 0.01145 -0.02145
Pd10 -0.01256 0.00124 -0.01978
Fr1 -0.00045 -0.00283 -0.00115
Fr2 0.00124 0.00471 0.00154
Fr3 -0.00042 0.00086 -0.00006
Fr4 0.00004 -0.00159 0.00015
Fr5 -0.00002 0.00170 0.00009
Fr6 -0.00278 0.00429 -0.00184

Pd5 moved by -0.00002 0.01500 -0.00001
Pd1 0.00058 -0.00383 -0.00242
Pd2 0.00133 -0.00330 -0.00523
Pd3 -0.00047 -0.00247 0.00063
Pd4 0.00001 -0.00525 -0.00060
Pd5 0.00889 -0.03993 0.00980
Pd6 -0.00112 0.01242 0.00333
Pd7 0.00024 0.00469 0.00004
Pd8 -0.00007 0.00012 0.00007
Pd9 -0.00585 0.01017 -0.01141
Pd10 0.00225 0.00521 0.00131
Fr1 0.00013 0.00021 0.00046
Fr2 -0.00226 0.01406 0.00543
Fr3 -0.00032 0.00186 0.00019
Fr4 0.00009 -0.00172 0.00035
Fr5 0.00009 0.00176 -0.00025
Fr6 -0.00353 0.00604 -0.00171

Pd5 moved by 0.00002 -0.01500 0.00001
Pd1 -0.00061 -0.00643 0.00159
Pd2 -0.00101 -0.00444 0.00258
Pd3 0.00088 0.00168 0.00009
Pd4 -0.00100 -0.00326 0.00141
Pd5 -0.01007 0.03381 -0.00789
Pd6 0.00007 -0.00538 -0.00045
Pd7 0.00032 0.00616 0.00095
Pd8 0.00012 0.00092 -0.00102
Pd9 0.00732 -0.00165 0.01101
Pd10 -0.00107 0.00075 -0.00260
Fr1 -0.00103 -0.00374 -0.00106
Fr2 0.00242 -0.01087 -0.00529
Fr3 -0.00036 0.00121 -0.00047
Fr4 -0.00001 -0.00134 -0.00024
Fr5 0.00003 0.00177 0.00072
Fr6 0.00400 -0.00925 0.00066

Pd5 moved by -0.00196 -0.00128 0.01482
Pd1 -0.02426 -0.00510 0.04188
Pd2 -0.01937 -0.00637 0.03465
Pd3 -0.00089 -0.00112 0.00265
Pd4 -0.00120 -0.00420 0.00215
Pd5 0.02028 0.00789 -0.15767
Pd6 -0.01575 0.00311 -0.00287
Pd7 0.00047 0.00419 0.00267
Pd8 0.00098 0.00024 0.00096
Pd9 0.02231 -0.00785 0.04029
Pd10 0.01662 0.00443 0.03308
Fr1 0.00011 0.00090 0.00130
Fr2 -0.00099 0.00916 0.00106
Fr3 -0.00039 -0.00029 -0.00003
Fr4 0.00013 -0.00163 -0.00002
Fr5 -0.00001 0.00204 0.00036
Fr6 0.00194 -0.00542 -0.00046

Pd5 moved by 0.00196 0.00128 -0.01482
Pd1 0.02224 -0.00519 -0.03968
Pd2 0.02140 -0.00108 -0.04013
Pd3 0.00131 0.00030 -0.00192
Pd4 0.00023 -0.00429 -0.00137
Pd5 -0.02132 -0.01327 0.15914
Pd6 0.01479 0.00387 0.00578
Pd7 0.00010 0.00662 -0.00185
Pd8 -0.00098 0.00081 -0.00177
Pd9 -0.01951 0.01556 -0.03868
Pd10 -0.01671 0.00138 -0.03641
Fr1 -0.00100 -0.00438 -0.00184
Fr2 0.00108 -0.00577 -0.00072
Fr3 -0.00028 0.00331 -0.00022
Fr4 -0.00005 -0.00146 0.00009
Fr5 0.00013 0.00151 0.00010
Fr6 -0.00144 0.00216 -0.00051

Pd6 moved by 0.01500 0.00001 -0.00001
Pd1 0.01364 -0.00149 0.02246
Pd2 0.01329 -0.00858 0.01624
Pd3 -0.00052 -0.00042 0.00113
Pd4 -0.00099 -0.00438 0.00083
Pd5 0.10741 -0.00274 -0.00020
Pd6 -0.16695 -0.00671 -0.00036
Pd7 0.00062 0.00589 0.00013
Pd8 0.00108 0.00002 -0.00173
Pd9 0.01627 0.00744 -0.02030
Pd10 0.01472 0.00424 -0.01975
Fr1 -0.00038 -0.00233 -0.00045
Fr2 0.00299 0.00710 0.00248
Fr3 -0.00032 0.00027 0.00058
Fr4 0.00015 -0.00172 0.00016
Fr5 0.00004 0.00177 0.00012
Fr6 -0.00107 0.00164 -0.00133

Pd6 moved by -0.01500 -0.00001 0.00001
Pd1 -0.01376 -0.00857 -0.02223
Pd2 -0.01291 0.00119 -0.01971
Pd3 0.00093 -0.00039 -0.00055
Pd4 0.00000 -0.00419 0.00008
Pd5 -0.10842 -0.00181 0.00228
Pd6 0.16614 0.01178 0.00295
Pd7 -0.00010 0.00497 0.00085
Pd8 -0.00102 0.00105 0.00074
Pd9 -0.01514 0.00088 0.02059
Pd10 -0.01344 0.00176 0.01764
Fr1 -0.00053 -0.00122 -0.00012
Fr2 -0.00295 -0.00377 -0.00227
Fr3 -0.00033 0.00281 -0.00084
Fr4 -0.00007 -0.00137 -0.00007
Fr5 0.00009 0.00178 0.00034
Fr6 0.00153 -0.00492 0.00030

Pd6 moved by -0.00002 0.01500 -0.00001
Pd1 0.00250 -0.00214 0.00397
Pd2 -0.00478 0.00025 -0.00956
Pd3 0.00013 -0.00069 -0.00051
Pd4 -0.00047 -0.00527 0.00028
Pd5 0.00008 0.00572 0.00141
Pd6 -0.00950 -0.03444 0.01456
Pd7 -0.00009 0.00424 0.00103
Pd8 0.00091 -0.00155 -0.00148
Pd9 0.00371 0.00630 -0.00455
Pd10 0.00275 0.00355 -0.00308
Fr1 -0.00046 -0.00154 -0.00073
Fr2 0.00338 0.00795 0.00258
Fr3 -0.00105 0.00406 -0.00093
Fr4 0.00000 -0.00165 0.00049
Fr5 -0.00002 0.00186 -0.00009
Fr6 0.00291 0.01332 -0.00340

Pd6 moved by 0.00002 -0.01500 0.00001
Pd1 -0.00267 -0.00811 -0.00467
Pd2 0.00511 -0.00795 0.00667
Pd3 0.00024 -0.00011 0.00120
Pd4 -0.00047 -0.00327 0.00054
Pd5 -0.00111 -0.01207 0.00045
Pd6 0.00853 0.04111 -0.01133
Pd7 0.00060 0.00659 -0.00006
Pd8 -0.00081 0.00258 0.00055
Pd9 -0.00228 0.00230 0.00384
Pd10 -0.00168 0.00236 0.00185
Fr1 -0.00047 -0.00201 0.00012
Fr2 -0.00336 -0.00451 -0.00230
Fr3 0.00040 -0.00103 0.00067
Fr4 0.00008 -0.00142 -0.00039
Fr5 0.00014 0.00167 0.00056
Fr6 -0.00226 -0.01619 0.00227

Pd6 moved by -0.00196 -0.00128 0.01482
Pd1 0.02135 -0.00009 0.04157
Pd2 0.01607 -0.01124 0.03149
Pd3 0.00113 -0.00037 0.00180
Pd4 -0.00024 -0.00341 0.00272
Pd5 -0.01572 -0.00197 -0.00328
Pd6 0.02026 0.02019 -0.15611
Pd7 -0.00043 0.00506 0.00215
Pd8 -0.00108 0.00086 0.00188
Pd9 -0.02337 -0.00296 0.04118
Pd10 -0.01900 -0.00109 0.03526
Fr1 -0.00050 -0.00004 0.00010
Fr2 0.00175 0.00558 0.00089
Fr3 0.00031 -0.00152 0.00102
Fr4 -0.00002 -0.00189 0.00017
Fr5 0.00018 0.00184 0.00014
Fr6 -0.00070 -0.00896 -0.00100

Pd6 moved by 0.00196 0.00128 -0.01482
Pd1 -0.02008 -0.00975 -0.03994
Pd2 -0.01691 0.00407 -0.03617
Pd3 -0.00081 -0.00047 -0.00098
Pd4 -0.00068 -0.00502 -0.00207
Pd5 0.01478 -0.00431 0.00511
Pd6 -0.02133 -0.01407 0.15849
Pd7 0.00096 0.00579 -0.00121
Pd8 0.00118 0.00020 -0.00278
Pd9 0.02288 0.01102 -0.03893
Pd10 0.02180 0.00732 -0.03931
Fr1 -0.00042 -0.00346 -0.00067
Fr2 -0.00172 -0.00213 -0.00056
Fr3 -0.00094 0.00452 -0.00125
Fr4 0.00010 -0.00120 -0.00008
Fr5 -0.00006 0.00170 0.00030
Fr6 0.00125 0.00575 0.00004

Pd7 moved by 0.01500 0.00001 -0.00001
Pd1 -0.00094 -0.00533 0.00006
Pd2 0.01392 -0.00118 0.02192
Pd3 0.01461 -0.00498 0.02119
Pd4 0.08509 -0.00319 -0.00138
Pd5 -0.00100 -0.00308 0.00101
Pd6 -0.00015 0.00306 0.00075
Pd7 -0.14696 0.00045 -0.00052
Pd8 0.01440 0.00422 -0.02048
Pd9 0.00106 0.00486 -0.00060
Pd10 0.01625 0.00349 -0.02171
Fr1 -0.00030 -0.00182 -0.00032
Fr2 -0.00016 0.00157 0.00030
Fr3 -0.00038 0.00148 -0.00015
Fr4 -0.00303 -0.00096 -0.00006
Fr5 0.00708 0.00324 0.00051
Fr6 0.00052 -0.00181 -0.00052

Pd7 moved by -0.01500 -0.00001 0.00001
Pd1 0.00079 -0.00503 -0.00057
Pd2 -0.01354 -0.00634 -0.02394
Pd3 -0.01428 0.00442 -0.02129
Pd4 -0.08602 -0.00347 0.00243
Pd5 0.00003 -0.00301 0.00079
Pd6 -0.00087 0.00374 0.00212
Pd7 0.14768 0.00837 0.00130
Pd8 -0.01420 -0.00302 0.01877
Pd9 0.00033 0.00372 0.00011
Pd10 -0.01539 0.00242 0.02114
Fr1 -0.00061 -0.00176 -0.00030
Fr2 0.00022 0.00196 0.00005
Fr3 -0.00028 0.00161 -0.00015
Fr4 0.00310 -0.00210 0.00015
Fr5 -0.00696 -0.00006 -0.00015
Fr6 0.00000 -0.00152 -0.00046

Pd7 moved by -0.00002 0.01500 -0.00001
Pd1 -0.00021 -0.00622 -0.00022
Pd2 0.00368 -0.00087 0.00408
Pd3 -0.00586 0.00407 -0.00902
Pd4 -0.00007 0.00277 0.00111
Pd5 -0.00051 -0.00375 -0.00037
Pd6 -0.00005 0.00221 0.00103
Pd7 -0.00349 -0.03992 0.01158
Pd8 0.00452 0.00270 -0.00763
Pd9 0.00020 0.00318 -0.00055
Pd10 0.00086 0.00427 -0.00052
Fr1 -0.00046 -0.00217 0.00031
Fr2 0.00008 0.00218 0.00062
Fr3 -0.00037 0.00157 -0.00102
Fr4 0.00047 0.02271 -0.00031
Fr5 0.00092 0.00901 0.00170
Fr6 0.00028 -0.00171 -0.00079

Pd7 moved by 0.00002 -0.01500 0.00001
Pd1 0.00009 -0.00405 -0.00034
Pd2 -0.00333 -0.00681 -0.00704
Pd3 0.00622 -0.00497 0.00965
Pd4 -0.00089 -0.01103 -0.00024
Pd5 -0.00051 -0.00227 0.00223
Pd6 -0.00097 0.00454 0.00187
Pd7 0.00401 0.04999 -0.01027
Pd8 -0.00449 -0.00175 0.00675
Pd9 0.00119 0.00533 0.00005
Pd10 0.00036 0.00169 -0.00112
Fr1 -0.00045 -0.00139 -0.00090
Fr2 -0.00002 0.00131 -0.00029
Fr3 -0.00029 0.00151 0.00074
Fr4 -0.00036 -0.02486 0.00039
Fr5 -0.00081 -0.00555 -0.00125
Fr6 0.00024 -0.00162 -0.00023

Pd7 moved by -0.00196 -0.00128 0.01482
Pd1 0.00039 -0.00492 0.00247
Pd2 0.02083 0.00003 0.04013
Pd3 0.01791 -0.00825 0.03685
Pd4 -0.01350 -0.00372 -0.00361
Pd5 -0.00007 -0.00339 0.00338
Pd6 -0.00095 0.00405 0.00327
Pd7 0.01889 0.01976 -0.15833
Pd8 -0.01979 -0.00709 0.03629
Pd9 0.00024 0.00411 0.00160
Pd10 -0.02304 0.00096 0.04139
Fr1 -0.00047 -0.00236 -0.00029
Fr2 -0.00009 0.00061 0.00046
Fr3 -0.00038 0.00177 -0.00027
Fr4 0.00038 -0.00491 -0.00266
Fr5 -0.00053 0.00385 -0.00068
Fr6 0.00018 -0.00054 0.00000

Pd7 moved by 0.00196 0.00128 -0.01482
Pd1 -0.00049 -0.00525 -0.00321
Pd2 -0.01905 -0.00735 -0.04079
Pd3 -0.01888 0.00794 -0.03823
Pd4 0.01257 -0.00486 0.00445
Pd5 -0.00098 -0.00264 -0.00135
Pd6 -0.00007 0.00268 -0.00034
Pd7 -0.01825 -0.01034 0.15899
Pd8 0.02155 0.00873 -0.03987
Pd9 0.00114 0.00438 -0.00214
Pd10 0.02230 0.00492 -0.04005
Fr1 -0.00043 -0.00119 -0.00034
Fr2 0.00016 0.00287 -0.00008
Fr3 -0.00028 0.00131 -0.00003
Fr4 -0.00030 0.00184 0.00278
Fr5 0.00066 -0.00035 0.00116
Fr6 0.00035 -0.00275 -0.00096

Pd8 moved by 0.01500 0.00001 -0.00001
Pd1 0.01433 -0.01096 0.01931
Pd2 -0.00054 -0.00388 -0.00056
Pd3 0.12821 -0.00007 -0.00019
Pd4 0.01404 -0.00169 0.02156
Pd5 -0.00119 -0.00312 0.00186
Pd6 0.00052 0.00422 0.00050
Pd7 0.01449 0.00982 -0.01781
Pd8 -0.18720 0.00027 -0.00346
Pd9 0.01510 0.00301 -0.01971
Pd10 0.00167 0.00229 -0.00174
Fr1 -0.00043 0.00131 -0.00151
Fr2 0.00007 0.00181 -0.00006
Fr3 0.00008 0.00483 0.00184
Fr4 0.00012 -0.00408 -0.00149
Fr5 0.00047 -0.00201 0.00172
Fr6 0.00027 -0.00175 -0.00026

Pd8 moved by -0.01500 -0.00001 0.00001
Pd1 -0.01450 0.00100 -0.02056
Pd2 0.00093 -0.00378 -0.00236
Pd3 -0.12786 -0.00032 0.00089
Pd4 -0.01495 -0.00664 -0.01998
Pd5 0.00019 -0.00293 0.00007
Pd6 -0.00158 0.00250 0.00236
Pd7 -0.01411 0.00080 0.01951
Pd8 0.18730 0.00030 0.00244
Pd9 -0.01354 0.00536 0.01850
Pd10 -0.00050 0.00366 0.00037
Fr1 -0.00051 -0.00482 0.00084
Fr2 -0.00002 0.00174 0.00039
Fr3 -0.00072 -0.00180 -0.00220
Fr4 -0.00001 0.00105 0.00166
Fr5 -0.00036 0.00547 -0.00119
Fr6 0.00026 -0.00161 -0.00074

Pd8 moved by -0.00002 0.01500 -0.00001
Pd1 -0.00483 -0.00065 -0.00878
Pd2 0.00016 -0.00413 -0.00138
Pd3 0.00018 -0.00395 0.00069
Pd4 0.00049 -0.00169 0.00229
Pd5 -0.00060 -0.00343 0.00058
Pd6 -0.00102 0.00131 0.00149
Pd7 0.00387 0.00770 -0.00684
Pd8 0.00031 -0.02244 0.01172
Pd9 0.00049 0.00499 0.00106
Pd10 0.00131 0.00089 -0.00145
Fr1 0.00175 0.00422 -0.00200
Fr2 -0.00003 0.00177 0.00018
Fr3 0.00179 0.00633 0.00242
Fr4 -0.00176 0.00282 0.00221
Fr5 -0.00239 0.00790 -0.00170
Fr6 0.00029 -0.00167 -0.00050

Pd8 moved by 0.00002 -0.01500 0.00001
Pd1 0.00464 -0.00968 0.00813
Pd2 0.00019 -0.00355 -0.00143
Pd3 0.00020 0.00270 -0.00006
Pd4 -0.00148 -0.00685 -0.00151
Pd5 -0.00038 -0.00263 0.00125
Pd6 -0.00001 0.00544 0.00133
Pd7 -0.00334 0.00325 0.00784
Pd8 -0.00013 0.02385 -0.01262
Pd9 0.00085 0.00353 -0.00142
Pd10 -0.00016 0.00508 0.00011
Fr1 -0.00257 -0.00761 0.00128
Fr2 0.00009 0.00175 0.00015
Fr3 -0.00251 -0.00334 -0.00281
Fr4 0.00178 -0.00578 -0.00201
Fr5 0.00259 -0.00452 0.00226
Fr6 0.00024 -0.00166 -0.00049

Pd8 moved by -0.00196 -0.00128 0.01482
Pd1 0.01873 -0.01360 0.03625
Pd2 0.00109 -0.00461 -0.00004
Pd3 -0.01706 0.00018 -0.00681
Pd4 0.01976 -0.00180 0.04008
Pd5 0.00049 -0.00241 0.00229
Pd6 -0.00184 0.00244 0.00357
Pd7 -0.02214 -0.00277 0.03980
Pd8 0.02146 0.01443 -0.15900
Pd9 -0.01999 0.00532 0.03699
Pd10 -0.00081 0.00351 0.00173
Fr1 -0.00188 -0.00718 0.00079
Fr2 0.00046 0.00178 0.00005
Fr3 0.00122 0.00591 0.00148
Fr4 -0.00133 0.00351 0.00199
Fr5 0.00168 -0.00294 0.00116
Fr6 0.00018 -0.00175 -0.00033

Pd8 moved by 0.00196 0.00128 -0.01482
Pd1 -0.02024 0.00392 -0.03888
Pd2 -0.00080 -0.00304 -0.00264
Pd3 0.01745 -0.00112 0.00745
Pd4 -0.01932 -0.00648 -0.03710
Pd5 -0.00140 -0.00359 -0.00058
Pd6 0.00079 0.00431 -0.00082
Pd7 0.02095 0.01298 -0.03615
Pd8 -0.02141 -0.01337 0.15802
Pd9 0.02310 0.00299 -0.04018
Pd10 0.00197 0.00243 -0.00300
Fr1 0.00101 0.00377 -0.00144
Fr2 -0.00040 0.00176 0.00029
Fr3 -0.00192 -0.00294 -0.00182
Fr4 0.00138 -0.00644 -0.00183
Fr5 -0.00151 0.00635 -0.00066
Fr6 0.00035 -0.00161 -0.00067

Pd9 moved by 0.01500 0.00001 -0.00001
Pd1 0.08571 -0.00369 -0.00207
Pd2 -0.00031 -0.00387 -0.00123
Pd3 0.01467 0.00065 0.02242
Pd4 -0.00133 -0.00422 0.00073
Pd5 0.01324 -0.00941 0.02291
Pd6 0.01533 0.00642 -0.02006
Pd7 0.00063 0.00498 0.00006
Pd8 0.01427 0.00036 -0.02006
Pd9 -0.14693 0.00713 -0.00089
Pd10 0.00097 0.00351 -0.00133
Fr1 -0.00346 -0.00243 -0.00051
Fr2 -0.00017 0.00192 0.00030
Fr3 0.00664 -0.00024 -0.00010
Fr4 0.00014 -0.00151 0.00005
Fr5 0.00003 0.00184 0.00024
Fr6 0.00056 -0.00146 -0.00049

Pd9 moved by -0.01500 -0.00001 0.00001
Pd1 -0.08583 -0.00470 0.00162
Pd2 0.00066 -0.00386 -0.00154
Pd3 -0.01424 -0.00135 -0.02097
Pd4 0.00041 -0.00438 0.00004
Pd5 -0.01425 0.00367 -0.02184
Pd6 -0.01607 0.00042 0.02211
Pd7 -0.00010 0.00596 0.00096
Pd8 -0.01436 0.00072 0.01983
Pd9 0.14812 -0.00067 0.00029
Pd10 0.00016 0.00250 -0.00004
Fr1 0.00257 -0.00113 -0.00009
Fr2 0.00023 0.00161 0.00001
Fr3 -0.00729 0.00297 -0.00016
Fr4 -0.00006 -0.00156 0.00006
Fr5 0.00010 0.00170 0.00023
Fr6 -0.00003 -0.00186 -0.00051

Pd9 moved by -0.00002 0.01500 -0.00001
Pd1 -0.00004 0.00199 0.00096
Pd2 0.00010 -0.00482 -0.00069
Pd3 0.00258 0.00214 0.00306
Pd4 -0.00041 -0.00513 -0.00031
Pd5 -0.00796 0.00287 -0.01149
Pd6 0.00272 0.00531 -0.00494
Pd7 0.00084 0.00436 0.00035
Pd8 -0.00111 0.00124 0.00048
Pd9 0.00489 -0.04048 0.00873
Pd10 0.00018 0.00197 -0.00079
Fr1 -0.00099 0.02104 0.00498
Fr2 -0.00001 0.00235 -0.00044
Fr3 -0.00119 0.00937 0.00013
Fr4 0.00002 -0.00171 -0.00071
Fr5 0.00013 0.00133 0.00105
Fr6 0.00024 -0.00182 -0.00039

Pd9 moved by 0.00002 -0.01500 0.00001
Pd1 -0.00007 -0.01200 -0.00148
Pd2 0.00028 -0.00285 -0.00216
Pd3 -0.00227 -0.00300 -0.00255
Pd4 -0.00057 -0.00337 0.00114
Pd5 0.00686 -0.00895 0.01324
Pd6 -0.00382 0.00131 0.00802
Pd7 -0.00029 0.00651 0.00066
Pd8 0.00125 -0.00023 -0.00167
Pd9 -0.00333 0.04825 -0.00913
Pd10 0.00096 0.00399 -0.00065
Fr1 0.00005 -0.02378 -0.00539
Fr2 0.00006 0.00116 0.00076
Fr3 0.00054 -0.00637 -0.00041
Fr4 0.00006 -0.00137 0.00080
Fr5 0.00000 0.00218 -0.00060
Fr6 0.00029 -0.00152 -0.00058

Pd9 moved by -0.00196 -0.00128 0.01482
Pd1 -0.01317 -0.00516 -0.00434
Pd2 0.00065 -0.00386 0.00083
Pd3 0.01926 0.00122 0.03966
Pd4 -0.00005 -0.00488 0.00329
Pd5 0.01899 -0.01333 0.03937
Pd6 -0.02210 -0.00115 0.04043
Pd7 -0.00017 0.00528 0.00240
Pd8 -0.02146 0.00179 0.03954
Pd9 0.01891 0.01552 -0.15891
Pd10 0.00012 0.00199 0.00098
Fr1 -0.00013 0.00243 -0.00236
Fr2 -0.00011 0.00274 0.00056
Fr3 -0.00095 -0.00027 -0.00141
Fr4 0.00002 -0.00099 0.00016
Fr5 0.00000 0.00152 0.00008
Fr6 0.00019 -0.00287 -0.00028

Pd9 moved by 0.00196 0.00128 -0.01482
Pd1 0.01302 -0.00517 0.00378
Pd2 -0.00023 -0.00377 -0.00382
Pd3 -0.01753 -0.00187 -0.03693
Pd4 -0.00092 -0.00357 -0.00228
Pd5 -0.02140 0.00802 -0.03960
Pd6 0.02293 0.00827 -0.04025
Pd7 0.00072 0.00556 -0.00134
Pd8 0.01981 -0.00060 -0.03787
Pd9 -0.01760 -0.00849 0.15856
Pd10 0.00101 0.00396 -0.00243
Fr1 -0.00078 -0.00598 0.00172
Fr2 0.00016 0.00075 -0.00028
Fr3 0.00028 0.00332 0.00109
Fr4 0.00005 -0.00208 -0.00003
Fr5 0.00012 0.00201 0.00041
Fr6 0.00034 -0.00042 -0.00075

Pd10 moved by 0.01500 0.00001 -0.00001
Pd1 -0.00055 -0.00515 0.00007
Pd2 0.10881 -0.00240 -0.00249
Pd3 -0.00053 -0.00053 0.00124
Pd4 0.01332 -0.01143 0.02161
Pd5 0.01263 -0.00125 0.01999
Pd6 0.01349 0.00554 -0.01681
Pd7 0.01622 0.00566 -0.02074
Pd8 0.00111 0.00127 -0.00168
Pd9 0.00112 0.00386 -0.00067
Pd10 -0.16719 0.01139 -0.00082
Fr1 -0.00038 -0.00172 -0.00016
Fr2 0.00298 -0.00422 0.00155
Fr3 -0.00033 0.00160 -0.00025
Fr4 0.00013 -0.00082 -0.00005
Fr5 0.00007 0.00285 0.00111
Fr6 -0.00089 -0.00465 -0.00190

Pd10 moved by -0.01500 -0.00001 0.00001
Pd1 0.00046 -0.00515 -0.00071
Pd2 -0.10845 -0.00379 -0.00030
Pd3 0.00088 -0.00029 -0.00051
Pd4 -0.01428 0.00324 -0.02152
Pd5 -0.01364 -0.00463 -0.01746
Pd6 -0.01466 0.00111 0.02041
Pd7 -0.01542 0.00515 0.02095
Pd8 -0.00106 -0.00020 0.00072
Pd9 0.00030 0.00464 0.00020
Pd10 0.16815 -0.00709 -0.00058
Fr1 -0.00053 -0.00186 -0.00045
Fr2 -0.00290 0.00753 -0.00113
Fr3 -0.00033 0.00151 -0.00002
Fr4 -0.00005 -0.00223 0.00012
Fr5 0.00006 0.00068 -0.00068
Fr6 0.00148 0.00136 0.00095

Pd10 moved by -0.00002 0.01500 -0.00001
Pd1 -0.00011 -0.00586 -0.00072
Pd2 -0.00037 0.00471 0.00048
Pd3 0.00009 -0.00080 0.00084
Pd4 -0.00702 0.00158 -0.01073
Pd5 0.00111 -0.00079 0.00278
Pd6 0.00075 0.00400 -0.00270
Pd7 0.00074 0.00672 -0.00118
Pd8 -0.00067 -0.00158 -0.00025
Pd9 0.00122 0.00323 -0.00125
Pd10 0.01011 -0.03352 0.00813
Fr1 -0.00042 -0.00179 -0.00078
Fr2 -0.00375 0.00937 -0.00103
Fr3 -0.00028 0.00135 0.00014
Fr4 0.00009 -0.00114 0.00035
Fr5 0.00066 0.00377 0.00103
Fr6 -0.00215 0.01072 0.00488

Pd10 moved by 0.00002 -0.01500 0.00001
Pd1 -0.00003 -0.00441 0.00017
Pd2 0.00077 -0.01271 -0.00330
Pd3 0.00029 -0.00001 -0.00021
Pd4 0.00599 -0.01013 0.01149
Pd5 -0.00215 -0.00526 -0.00103
Pd6 -0.00172 0.00280 0.00541
Pd7 -0.00030 0.00413 0.00247
Pd8 0.00070 0.00261 -0.00079
Pd9 0.00021 0.00525 0.00079
Pd10 -0.00881 0.03957 -0.00960
Fr1 -0.00049 -0.00177 0.00016
Fr2 0.00387 -0.00597 0.00142
Fr3 -0.00038 0.00172 -0.00043
Fr4 0.00001 -0.00191 -0.00026
Fr5 -0.00054 -0.00027 -0.00059
Fr6 0.00258 -0.01371 -0.00569

Pd10 moved by -0.00196 -0.00128 0.01482
Pd1 0.00011 -0.00632 0.00206
Pd2 -0.01518 -0.00433 -0.00582
Pd3 0.00122 -0.00067 0.00160
Pd4 0.01973 -0.01549 0.03887
Pd5 0.01680 -0.00137 0.03664
Pd6 -0.02174 0.00048 0.04017
Pd7 -0.02205 0.00558 0.03994
Pd8 -0.00111 -0.00016 0.00177
Pd9 -0.00002 0.00430 0.00156
Pd10 0.02147 0.01323 -0.15902
Fr1 -0.00053 -0.00153 -0.00017
Fr2 0.00177 -0.00211 0.00021
Fr3 -0.00023 0.00148 -0.00019
Fr4 -0.00002 -0.00335 0.00014
Fr5 0.00063 0.00441 0.00178
Fr6 -0.00083 0.00586 0.00046

Pd10 moved by 0.00196 0.00128 -0.01482
Pd1 -0.00027 -0.00388 -0.00242
Pd2 0.01549 -0.00358 0.00297
Pd3 -0.00079 -0.00013 -0.00112
Pd4 -0.02209 0.00776 -0.04012
Pd5 -0.01657 -0.00450 -0.03287
Pd6 0.01906 0.00604 -0.03464
Pd7 0.02448 0.00530 -0.04170
Pd8 0.00113 0.00123 -0.00282
Pd9 0.00143 0.00418 -0.00197
Pd10 -0.02030 -0.00790 0.15803
Fr1 -0.00038 -0.00205 -0.00044
Fr2 -0.00169 0.00556 0.00011
Fr3 -0.00043 0.00162 -0.00008
Fr4 0.00011 0.00035 -0.00008
Fr5 -0.00052 -0.00096 -0.00138
Fr6 0.00133 -0.00906 -0.00147

Fr1 moved by 0.01500 0.00001 -0.00001
Pd1 0.00689 -0.00429 0.00012
Pd2 0.00017 -0.00391 -0.00130
Pd3 0.00060 -0.00295 0.00181
Pd4 -0.00052 -0.00419 0.00036
Pd5 -0.00049 -0.00244 0.00154
Pd6 -0.00044 0.00338 0.00141
Pd7 0.00042 0.00543 0.00050
Pd8 0.00008 0.00269 -0.00175
Pd9 -0.00232 0.00378 -0.00034
Pd10 0.00065 0.00302 -0.00076
Fr1 -0.00816 -0.00269 0.00009
Fr2 -0.00001 0.00180 0.00018
Fr3 0.00029 0.00165 -0.00015
Fr4 0.00150 -0.00155 -0.00030
Fr5 -0.00009 0.00184 0.00026
Fr6 0.00144 -0.00155 -0.00166

Fr1 moved by -0.01500 -0.00001 0.00001
Pd1 -0.00701 -0.00612 -0.00073
Pd2 0.00022 -0.00377 -0.00152
Pd3 -0.00025 0.00212 -0.00114
Pd4 -0.00044 -0.00433 0.00048
Pd5 -0.00050 -0.00361 0.00030
Pd6 -0.00060 0.00336 0.00146
Pd7 0.00011 0.00542 0.00050
Pd8 0.00000 -0.00165 0.00079
Pd9 0.00371 0.00479 -0.00012
Pd10 0.00049 0.00294 -0.00063
Fr1 0.00727 -0.00079 -0.00069
Fr2 0.00006 0.00174 0.00016
Fr3 -0.00095 0.00145 -0.00014
Fr4 -0.00141 -0.00154 0.00045
Fr5 0.00021 0.00169 0.00020
Fr6 -0.00092 -0.00180 0.00063

Fr1 moved by -0.00002 0.01500 -0.00001
Pd1 0.00161 0.00203 0.00273
Pd2 0.00018 -0.00374 -0.00135
Pd3 -0.00356 0.00580 -0.00428
Pd4 -0.00041 -0.00469 0.00015
Pd5 0.00053 -0.00107 0.00386
Pd6 -0.00106 0.00358 0.00309
Pd7 0.00024 0.00503 -0.00012
Pd8 0.00303 0.00633 -0.00503
Pd9 0.00005 0.02617 0.00573
Pd10 0.00064 0.00297 -0.00044
Fr1 -0.00135 -0.05012 -0.00392
Fr2 0.00007 0.00224 0.00029
Fr3 -0.00048 0.00766 -0.00014
Fr4 0.00009 -0.00306 0.00025
Fr5 0.00013 0.00398 0.00088
Fr6 0.00029 -0.00316 -0.00170

Fr1 moved by 0.00002 -0.01500 0.00001
Pd1 -0.00178 -0.01244 -0.00337
Pd2 0.00020 -0.00394 -0.00148
Pd3 0.00407 -0.00681 0.00511
Pd4 -0.00055 -0.00384 0.00071
Pd5 -0.00157 -0.00501 -0.00211
Pd6 0.00005 0.00312 -0.00027
Pd7 0.00030 0.00581 0.00114
Pd8 -0.00309 -0.00550 0.00423
Pd9 0.00138 -0.01865 -0.00651
Pd10 0.00050 0.00299 -0.00098
Fr1 0.00045 0.04807 0.00347
Fr2 -0.00001 0.00130 0.00004
Fr3 -0.00018 -0.00452 -0.00015
Fr4 -0.00001 -0.00001 -0.00017
Fr5 -0.00001 -0.00043 -0.00039
Fr6 0.00024 -0.00019 0.00073

Fr1 moved by -0.00196 -0.00128 0.01482
Pd1 -0.00077 -0.00438 -0.00129
Pd2 0.00008 -0.00414 -0.00156
Pd3 0.00192 -0.00258 0.00145
Pd4 -0.00048 -0.00341 0.00035
Pd5 0.00025 -0.00253 0.00232
Pd6 -0.00064 0.00293 0.00162
Pd7 0.00024 0.00606 0.00063
Pd8 -0.00140 -0.00191 0.00090
Pd9 0.00094 0.00755 -0.00235
Pd10 0.00070 0.00252 -0.00060
Fr1 0.00100 -0.00111 -0.00966
Fr2 0.00000 0.00183 0.00046
Fr3 -0.00040 0.00104 -0.00077
Fr4 -0.00052 -0.00257 0.00392
Fr5 0.00011 0.00220 0.00082
Fr6 -0.00104 -0.00149 0.00375

Fr1 moved by 0.00196 0.00128 -0.01482
Pd1 0.00066 -0.00587 0.00075
Pd2 0.00030 -0.00354 -0.00127
Pd3 -0.00152 0.00175 -0.00081
Pd4 -0.00048 -0.00511 0.00049
Pd5 -0.00128 -0.00356 -0.00049
Pd6 -0.00039 0.00380 0.00126
Pd7 0.00029 0.00479 0.00038
Pd8 0.00144 0.00290 -0.00187
Pd9 0.00046 0.00102 0.00191
Pd10 0.00045 0.00345 -0.00080
Fr1 -0.00193 -0.00245 0.00903
Fr2 0.00005 0.00171 -0.00013
Fr3 -0.00025 0.00206 0.00049
Fr4 0.00058 -0.00053 -0.00375
Fr5 0.00002 0.00134 -0.00035
Fr6 0.00162 -0.00185 -0.00484

Fr2 moved by 0.01500 0.00001 -0.00001
Pd1 0.00020 -0.00511 -0.00032
Pd2 -0.00107 -0.00122 -0.00239
Pd3 0.00020 -0.00038 0.00024
Pd4 -0.00019 -0.00428 0.00037
Pd5 -0.00172 -0.00537 -0.00048
Pd6 0.00245 0.00678 0.00393
Pd7 0.00008 0.00547 0.00036
Pd8 0.00007 0.00046 -0.00005
Pd9 0.00050 0.00421 -0.00041
Pd10 0.00352 -0.00077 0.00108
Fr1 -0.00049 -0.00175 -0.00033
Fr2 -0.00666 0.00161 0.00071
Fr3 0.00082 0.00170 -0.00124
Fr4 -0.00004 -0.00145 0.00005
Fr5 0.00125 0.00180 -0.00095
Fr6 0.00108 -0.00173 -0.00055

Fr2 moved by -0.01500 -0.00001 0.00001
Pd1 -0.00032 -0.00516 -0.00023
Pd2 0.00142 -0.00648 -0.00044
Pd3 0.00018 -0.00042 0.00041
Pd4 -0.00077 -0.00424 0.00047
Pd5 0.00075 -0.00070 0.00233
Pd6 -0.00350 0.00004 -0.00097
Pd7 0.00046 0.00539 0.00065
Pd8 -0.00002 0.00059 -0.00092
Pd9 0.00090 0.00429 -0.00008
Pd10 -0.00236 0.00683 -0.00254
Fr1 -0.00042 -0.00183 -0.00028
Fr2 0.00671 0.00183 -0.00039
Fr3 -0.00147 0.00140 0.00099
Fr4 0.00012 -0.00163 0.00005
Fr5 -0.00113 0.00175 0.00138
Fr6 -0.00055 -0.00163 -0.00044

Fr2 moved by -0.00002 0.01500 -0.00001
Pd1 -0.00022 -0.00517 0.00084
Pd2 0.00358 0.01095 -0.00731
Pd3 0.00013 -0.00040 0.00026
Pd4 -0.00029 -0.00439 -0.00081
Pd5 -0.00355 0.00967 0.00934
Pd6 0.00498 0.00968 0.00669
Pd7 0.00007 0.00589 -0.00066
Pd8 0.00006 0.00055 -0.00047
Pd9 0.00086 0.00486 0.00086
Pd10 -0.00541 0.01076 -0.00477
Fr1 -0.00043 -0.00132 -0.00020
Fr2 -0.00003 -0.04637 -0.00306
Fr3 -0.00028 0.00008 -0.00120
Fr4 0.00014 0.00047 0.00068
Fr5 0.00018 0.00028 0.00032
Fr6 0.00020 0.00453 -0.00050

Fr2 moved by 0.00002 -0.01500 0.00001
Pd1 0.00009 -0.00508 -0.00137
Pd2 -0.00304 -0.01804 0.00423
Pd3 0.00025 -0.00041 0.00040
Pd4 -0.00066 -0.00410 0.00162
Pd5 0.00240 -0.01527 -0.00715
Pd6 -0.00586 -0.00280 -0.00363
Pd7 0.00046 0.00500 0.00161
Pd8 0.00000 0.00051 -0.00050
Pd9 0.00055 0.00365 -0.00130
Pd10 0.00637 -0.00459 0.00322
Fr1 -0.00048 -0.00225 -0.00041
Fr2 0.00010 0.04854 0.00329
Fr3 -0.00038 0.00301 0.00090
Fr4 -0.00006 -0.00356 -0.00060
Fr5 -0.00006 0.00324 0.00017
Fr6 0.00033 -0.00793 -0.00048

Fr2 moved by -0.00196 -0.00128 0.01482
Pd1 -0.00011 -0.00541 0.00008
Pd2 -0.00075 -0.00821 -0.00156
Pd3 0.00043 -0.00042 0.00055
Pd4 -0.00052 -0.00415 0.00078
Pd5 -0.00147 0.00153 0.00154
Pd6 0.00096 0.00481 0.00190
Pd7 0.00043 0.00584 0.00093
Pd8 -0.00020 0.00054 -0.00070
Pd9 0.00086 0.00362 0.00009
Pd10 0.00202 0.00161 -0.00045
Fr1 -0.00044 -0.00171 0.00000
Fr2 0.00145 0.00265 -0.01098
Fr3 -0.00165 0.00187 0.00415
Fr4 0.00008 -0.00110 0.00053
Fr5 -0.00119 0.00070 0.00435
Fr6 0.00011 -0.00221 -0.00121

Fr2 moved by 0.00196 0.00128 -0.01482
Pd1 -0.00001 -0.00485 -0.00063
Pd2 0.00113 0.00054 -0.00121
Pd3 -0.00005 -0.00040 0.00011
Pd4 -0.00043 -0.00437 0.00005
Pd5 0.00047 -0.00753 0.00026
Pd6 -0.00201 0.00194 0.00094
Pd7 0.00010 0.00502 0.00005
Pd8 0.00025 0.00050 -0.00028
Pd9 0.00055 0.00489 -0.00054
Pd10 -0.00086 0.00434 -0.00091
Fr1 -0.00047 -0.00187 -0.00061
Fr2 -0.00139 0.00079 0.01131
Fr3 0.00094 0.00123 -0.00434
Fr4 0.00000 -0.00199 -0.00044
Fr5 0.00136 0.00285 -0.00398
Fr6 0.00042 -0.00113 0.00021

Fr3 moved by 0.01500 0.00001 -0.00001
Pd1 -0.00311 -0.00471 -0.00030
Pd2 0.00030 -0.00388 -0.00147
Pd3 0.00026 -0.00223 -0.00122
Pd4 -0.00038 -0.00428 0.00041
Pd5 -0.00042 -0.00300 0.00088
Pd6 -0.00051 0.00265 0.00201
Pd7 0.00021 0.00538 0.00045
Pd8 0.00042 0.00268 0.00135
Pd9 0.00766 0.00347 -0.00004
Pd10 0.00057 0.00303 -0.00061
Fr1 0.00016 -0.00194 -0.00031
Fr2 0.00117 0.00182 -0.00101
Fr3 -0.00799 0.00224 0.00034
Fr4 -0.00007 -0.00153 0.00006
Fr5 0.00152 0.00182 -0.00011
Fr6 0.00019 -0.00157 -0.00046

Fr3 moved by -0.01500 -0.00001 0.00001
Pd1 0.00298 -0.00564 -0.00025
Pd2 0.00009 -0.00380 -0.00135
Pd3 0.00014 0.00142 0.00189
Pd4 -0.00058 -0.00424 0.00042
Pd5 -0.00060 -0.00304 0.00096
Pd6 -0.00051 0.00410 0.00087
Pd7 0.00032 0.00547 0.00057
Pd8 -0.00039 -0.00162 -0.00231
Pd9 -0.00627 0.00517 -0.00048
Pd10 0.00057 0.00293 -0.00080
Fr1 -0.00107 -0.00165 -0.00029
Fr2 -0.00112 0.00172 0.00131
Fr3 0.00734 0.00076 -0.00064
Fr4 0.00015 -0.00155 0.00004
Fr5 -0.00139 0.00172 0.00062
Fr6 0.00034 -0.00177 -0.00053

Fr3 moved by -0.00002 0.01500 -0.00001
Pd1 0.00054 0.01908 -0.00175
Pd2 0.00002 -0.00395 -0.00181
Pd3 -0.00248 0.00409 0.00558
Pd4 -0.00046 -0.00443 0.00098
Pd5 0.00018 -0.00267 -0.00082
Pd6 -0.00181 0.00595 -0.00162
Pd7 0.00020 0.00546 0.00074
Pd8 0.00339 0.00542 0.00494
Pd9 -0.00094 0.01219 -0.00161
Pd10 0.00062 0.00279 -0.00079
Fr1 -0.00036 0.00428 -0.00028
Fr2 0.00018 0.00030 0.00039
Fr3 0.00047 -0.04814 -0.00334
Fr4 0.00005 -0.00098 0.00017
Fr5 0.00006 0.00024 -0.00094
Fr6 0.00035 0.00033 0.00014

Fr3 moved by 0.00002 -0.01500 0.00001
Pd1 -0.00063 -0.02829 0.00112
Pd2 0.00037 -0.00372 -0.00105
Pd3 0.00276 -0.00477 -0.00474
Pd4 -0.00050 -0.00409 -0.00012
Pd5 -0.00116 -0.00331 0.00260
Pd6 0.00073 0.00087 0.00440
Pd7 0.00033 0.00540 0.00029
Pd8 -0.00324 -0.00425 -0.00573
Pd9 0.00230 -0.00354 0.00108
Pd10 0.00053 0.00317 -0.00062
Fr1 -0.00054 -0.00790 -0.00032
Fr2 -0.00012 0.00323 -0.00003
Fr3 -0.00111 0.04968 0.00297
Fr4 0.00003 -0.00210 -0.00007
Fr5 0.00007 0.00329 0.00137
Fr6 0.00017 -0.00369 -0.00115

Fr3 moved by -0.00196 -0.00128 0.01482
Pd1 0.00019 -0.00774 -0.00291
Pd2 0.00031 -0.00341 -0.00119
Pd3 -0.00119 0.00163 0.00201
Pd4 -0.00049 -0.00498 0.00041
Pd5 -0.00063 -0.00272 0.00118
Pd6 0.00028 0.00247 0.00277
Pd7 0.00028 0.00455 0.00030
Pd8 0.00170 0.00243 0.00095
Pd9 -0.00004 0.00393 -0.00137
Pd10 0.00046 0.00326 -0.00075
Fr1 -0.00055 -0.00229 -0.00094
Fr2 -0.00121 0.00086 0.00426
Fr3 0.00108 0.00251 -0.00933
Fr4 0.00007 -0.00147 0.00040
Fr5 -0.00051 0.00211 0.00421
Fr6 0.00026 -0.00123 -0.00002

Fr3 moved by 0.00196 0.00128 -0.01482
Pd1 -0.00031 -0.00263 0.00238
Pd2 0.00008 -0.00429 -0.00163
Pd3 0.00155 -0.00240 -0.00134
Pd4 -0.00046 -0.00355 0.00043
Pd5 -0.00036 -0.00332 0.00066
Pd6 -0.00134 0.00431 0.00008
Pd7 0.00025 0.00628 0.00070
Pd8 -0.00162 -0.00136 -0.00194
Pd9 0.00145 0.00452 0.00091
Pd10 0.00069 0.00268 -0.00065
Fr1 -0.00036 -0.00129 0.00032
Fr2 0.00131 0.00269 -0.00402
Fr3 -0.00176 0.00058 0.00904
Fr4 0.00002 -0.00162 -0.00030
Fr5 0.00061 0.00143 -0.00367
Fr6 0.00026 -0.00212 -0.00098

Fr4 moved by 0.01500 0.00001 -0.00001
Pd1 -0.00012 -0.00517 -0.00034
Pd2 0.00019 -0.00458 -0.00083
Pd3 0.00059 0.00170 0.00211
Pd4 0.00655 -0.00513 0.00065
Pd5 -0.00051 -0.00297 0.00103
Pd6 -0.00041 0.00334 0.00140
Pd7 -0.00279 0.00591 0.00048
Pd8 0.00008 -0.00124 -0.00201
Pd9 0.00081 0.00424 -0.00025
Pd10 0.00067 0.00303 -0.00076
Fr1 0.00100 -0.00173 -0.00069
Fr2 -0.00005 0.00187 0.00020
Fr3 -0.00044 0.00156 -0.00013
Fr4 -0.00768 -0.00075 0.00053
Fr5 0.00067 0.00163 0.00022
Fr6 0.00142 -0.00162 -0.00161

Fr4 moved by -0.01500 -0.00001 0.00001
Pd1 -0.00001 -0.00510 -0.00023
Pd2 0.00017 -0.00309 -0.00201
Pd3 -0.00018 -0.00251 -0.00148
Pd4 -0.00751 -0.00353 0.00023
Pd5 -0.00050 -0.00307 0.00083
Pd6 -0.00063 0.00341 0.00150
Pd7 0.00334 0.00503 0.00053
Pd8 -0.00005 0.00229 0.00102
Pd9 0.00060 0.00426 -0.00024
Pd10 0.00049 0.00294 -0.00064
Fr1 -0.00191 -0.00184 0.00003
Fr2 0.00010 0.00167 0.00013
Fr3 -0.00022 0.00154 -0.00015
Fr4 0.00775 -0.00223 -0.00042
Fr5 -0.00055 0.00192 0.00024
Fr6 -0.00089 -0.00173 0.00065

Fr4 moved by -0.00002 0.01500 -0.00001
Pd1 -0.00012 -0.00511 -0.00007
Pd2 -0.00110 -0.00126 -0.00442
Pd3 0.00339 0.00429 0.00552
Pd4 -0.00200 0.00355 -0.00082
Pd5 -0.00046 -0.00323 0.00084
Pd6 -0.00070 0.00325 0.00107
Pd7 0.00080 0.02868 -0.00074
Pd8 -0.00249 0.00476 0.00449
Pd9 0.00072 0.00407 0.00029
Pd10 0.00126 0.00333 -0.00242
Fr1 -0.00046 -0.00331 -0.00146
Fr2 0.00012 0.00379 0.00081
Fr3 -0.00032 0.00211 -0.00002
Fr4 0.00082 -0.04973 -0.00303
Fr5 0.00015 0.00788 0.00025
Fr6 0.00041 -0.00313 -0.00028

Fr4 moved by 0.00002 -0.01500 0.00001
Pd1 0.00001 -0.00516 -0.00050
Pd2 0.00154 -0.00650 0.00173
Pd3 -0.00311 -0.00521 -0.00504
Pd4 0.00109 -0.01222 0.00169
Pd5 -0.00055 -0.00282 0.00101
Pd6 -0.00034 0.00350 0.00182
Pd7 -0.00030 -0.01889 0.00181
Pd8 0.00264 -0.00383 -0.00565
Pd9 0.00067 0.00442 -0.00079
Pd10 -0.00015 0.00257 0.00110
Fr1 -0.00045 -0.00025 0.00087
Fr2 -0.00006 -0.00024 -0.00046
Fr3 -0.00034 0.00099 -0.00027
Fr4 -0.00076 0.04822 0.00322
Fr5 -0.00003 -0.00430 0.00020
Fr6 0.00012 -0.00019 -0.00074

Fr4 moved by -0.00196 -0.00128 0.01482
Pd1 -0.00005 -0.00599 -0.00048
Pd2 0.00105 -0.00483 -0.00004
Pd3 0.00181 0.00145 0.00178
Pd4 -0.00125 -0.00452 -0.00076
Pd5 -0.00061 -0.00271 0.00087
Pd6 -0.00040 0.00383 0.00166
Pd7 0.00051 0.00304 -0.00216
Pd8 -0.00131 0.00245 0.00115
Pd9 0.00068 0.00352 -0.00026
Pd10 0.00041 0.00325 -0.00041
Fr1 -0.00100 -0.00145 0.00360
Fr2 0.00003 0.00222 0.00065
Fr3 -0.00031 0.00162 0.00021
Fr4 0.00145 -0.00054 -0.00907
Fr5 -0.00003 0.00127 -0.00040
Fr6 -0.00100 -0.00259 0.00366

Fr4 moved by 0.00196 0.00128 -0.01482
Pd1 -0.00007 -0.00427 -0.00007
Pd2 -0.00064 -0.00288 -0.00276
Pd3 -0.00146 -0.00229 -0.00112
Pd4 0.00028 -0.00397 0.00158
Pd5 -0.00039 -0.00332 0.00097
Pd6 -0.00063 0.00293 0.00123
Pd7 0.00002 0.00792 0.00315
Pd8 0.00139 -0.00144 -0.00214
Pd9 0.00072 0.00498 -0.00022
Pd10 0.00072 0.00271 -0.00098
Fr1 0.00011 -0.00213 -0.00429
Fr2 0.00003 0.00133 -0.00031
Fr3 -0.00035 0.00148 -0.00049
Fr4 -0.00136 -0.00253 0.00918
Fr5 0.00016 0.00227 0.00086
Fr6 0.00148 -0.00077 -0.00456

Fr5 moved by 0.01500 0.00001 -0.00001
Pd1 0.00009 -0.00515 -0.00028
Pd2 0.00028 -0.00385 -0.00146
Pd3 0.00022 0.00170 -0.00093
Pd4 -0.00351 -0.00478 0.00031
Pd5 -0.00042 -0.00300 0.00087
Pd6 -0.00054 0.00329 0.00156
Pd7 0.00729 0.00637 0.00094
Pd8 0.00045 -0.00195 0.00095
Pd9 0.00066 0.00431 -0.00031
Pd10 0.00057 0.00358 -0.00007
Fr1 -0.00061 -0.00171 -0.00027
Fr2 0.00122 0.00189 -0.00094
Fr3 0.00112 0.00154 -0.00054
Fr4 0.00065 -0.00145 0.00005
Fr5 -0.00771 0.00078 0.00060
Fr6 0.00023 -0.00164 -0.00049

Fr5 moved by -0.01500 -0.00001 0.00001
Pd1 -0.00021 -0.00513 -0.00028
Pd2 0.00012 -0.00383 -0.00137
Pd3 0.00013 -0.00251 0.00156
Pd4 0.00256 -0.00382 0.00051
Pd5 -0.00058 -0.00306 0.00099
Pd6 -0.00049 0.00344 0.00134
Pd7 -0.00675 0.00462 0.00013
Pd8 -0.00037 0.00301 -0.00195
Pd9 0.00073 0.00418 -0.00019
Pd10 0.00056 0.00238 -0.00134
Fr1 -0.00030 -0.00186 -0.00034
Fr2 -0.00116 0.00165 0.00131
Fr3 -0.00179 0.00156 0.00021
Fr4 -0.00057 -0.00164 0.00006
Fr5 0.00782 0.00266 -0.00015
Fr6 0.00030 -0.00170 -0.00051

Fr5 moved by -0.00002 0.01500 -0.00001
Pd1 -0.00010 -0.00552 -0.00091
Pd2 -0.00040 -0.00355 0.00033
Pd3 0.00325 0.00546 -0.00433
Pd4 -0.00114 0.01879 0.00654
Pd5 -0.00043 -0.00303 0.00121
Pd6 -0.00052 0.00347 0.00152
Pd7 0.00193 0.01277 0.00352
Pd8 -0.00379 0.00683 -0.00524
Pd9 0.00077 0.00382 -0.00053
Pd10 0.00167 0.00502 0.00239
Fr1 -0.00038 0.00041 0.00032
Fr2 0.00005 0.00029 -0.00106
Fr3 -0.00028 0.00001 0.00009
Fr4 -0.00011 0.00453 0.00005
Fr5 -0.00083 -0.04813 -0.00353
Fr6 0.00031 -0.00120 -0.00037

Fr5 moved by 0.00002 -0.01500 0.00001
Pd1 -0.00003 -0.00474 0.00033
Pd2 0.00075 -0.00409 -0.00310
Pd3 -0.00276 -0.00606 0.00481
Pd4 0.00014 -0.02634 -0.00541
Pd5 -0.00058 -0.00302 0.00066
Pd6 -0.00051 0.00327 0.00138
Pd7 -0.00134 -0.00178 -0.00243
Pd8 0.00372 -0.00559 0.00409
Pd9 0.00063 0.00468 0.00002
Pd10 -0.00049 0.00097 -0.00369
Fr1 -0.00053 -0.00400 -0.00095
Fr2 0.00001 0.00325 0.00137
Fr3 -0.00038 0.00306 -0.00035
Fr4 0.00019 -0.00765 0.00005
Fr5 0.00095 0.05013 0.00383
Fr6 0.00022 -0.00214 -0.00062

Fr5 moved by -0.00196 -0.00128 0.01482
Pd1 -0.00008 -0.00450 -0.00016
Pd2 0.00005 -0.00426 -0.00121
Pd3 -0.00120 -0.00273 0.00170
Pd4 -0.00023 -0.00117 -0.00177
Pd5 -0.00038 -0.00351 0.00102
Pd6 -0.00062 0.00305 0.00130
Pd7 -0.00047 0.00613 -0.00056
Pd8 0.00172 -0.00162 0.00065
Pd9 0.00070 0.00508 -0.00031
Pd10 0.00137 0.00355 0.00073
Fr1 -0.00041 -0.00136 0.00028
Fr2 -0.00131 0.00195 0.00448
Fr3 -0.00087 0.00055 0.00365
Fr4 -0.00003 -0.00205 -0.00058
Fr5 0.00153 0.00245 -0.00904
Fr6 0.00024 -0.00161 -0.00020

Fr5 moved by 0.00196 0.00128 -0.01482
Pd1 -0.00003 -0.00577 -0.00040
Pd2 0.00033 -0.00341 -0.00161
Pd3 0.00160 0.00197 -0.00105
Pd4 -0.00072 -0.00744 0.00257
Pd5 -0.00063 -0.00254 0.00083
Pd6 -0.00041 0.00369 0.00159
Pd7 0.00099 0.00470 0.00155
Pd8 -0.00169 0.00270 -0.00162
Pd9 0.00070 0.00340 -0.00018
Pd10 -0.00020 0.00245 -0.00211
Fr1 -0.00050 -0.00222 -0.00089
Fr2 0.00131 0.00158 -0.00406
Fr3 0.00023 0.00257 -0.00400
Fr4 0.00011 -0.00103 0.00068
Fr5 -0.00139 0.00108 0.00952
Fr6 0.00029 -0.00173 -0.00080

Fr6 moved by 0.01500 0.00001 -0.00001
Pd1 -0.00026 -0.00509 -0.00041
Pd2 0.00308 -0.00046 0.00105
Pd3 0.00023 -0.00046 0.00076
Pd4 -0.00067 -0.00430 0.00024
Pd5 0.00252 -0.00681 0.00272
Pd6 -0.00180 0.00599 0.00049
Pd7 0.00053 0.00545 0.00045
Pd8 0.00004 0.00056 -0.00057
Pd9 0.00099 0.00423 -0.00028
Pd10 -0.00064 0.00064 -0.00213
Fr1 0.00073 -0.00176 -0.00148
Fr2 0.00085 0.00172 0.00011
Fr3 -0.00040 0.00164 -0.00014
Fr4 0.00119 -0.00140 -0.00106
Fr5 0.00003 0.00181 0.00021
Fr6 -0.00642 -0.00171 0.00006

Fr6 moved by -0.01500 -0.00001 0.00001
Pd1 0.00013 -0.00517 -0.00014
Pd2 -0.00268 -0.00728 -0.00394
Pd3 0.00015 -0.00034 -0.00010
Pd4 -0.00028 -0.00421 0.00059
Pd5 -0.00354 0.00069 -0.00083
Pd6 0.00080 0.00080 0.00239
Pd7 0.00000 0.00542 0.00056
Pd8 0.00002 0.00051 -0.00040
Pd9 0.00041 0.00428 -0.00020
Pd10 0.00174 0.00536 0.00075
Fr1 -0.00163 -0.00181 0.00090
Fr2 -0.00079 0.00184 0.00022
Fr3 -0.00026 0.00146 -0.00014
Fr4 -0.00112 -0.00168 0.00113
Fr5 0.00010 0.00173 0.00026
Fr6 0.00694 -0.00152 -0.00104

Fr6 moved by -0.00002 0.01500 -0.00001
Pd1 -0.00026 -0.00468 -0.00142
Pd2 0.00556 0.00234 0.00371
Pd3 0.00022 -0.00040 0.00035
Pd4 -0.00034 -0.00370 0.00143
Pd5 -0.00626 0.00452 -0.00296
Pd6 0.00267 0.01782 -0.00418
Pd7 0.00013 0.00537 0.00158
Pd8 -0.00004 0.00052 -0.00056
Pd9 0.00089 0.00408 -0.00145
Pd10 -0.00237 0.01498 0.00735
Fr1 -0.00033 -0.00326 -0.00025
Fr2 -0.00003 0.00803 0.00015
Fr3 -0.00023 0.00357 0.00051
Fr4 0.00009 -0.00300 -0.00098
Fr5 0.00009 0.00224 0.00033
Fr6 0.00021 -0.04843 -0.00361

Fr6 moved by 0.00002 -0.01500 0.00001
Pd1 0.00015 -0.00561 0.00092
Pd2 -0.00533 -0.01014 -0.00671
Pd3 0.00016 -0.00041 0.00031
Pd4 -0.00062 -0.00483 -0.00064
Pd5 0.00544 -0.01076 0.00494
Pd6 -0.00387 -0.01167 0.00731
Pd7 0.00042 0.00548 -0.00060
Pd8 0.00009 0.00054 -0.00041
Pd9 0.00050 0.00439 0.00100
Pd10 0.00365 -0.00944 -0.00908
Fr1 -0.00058 -0.00029 -0.00038
Fr2 0.00009 -0.00443 0.00017
Fr3 -0.00043 -0.00046 -0.00077
Fr4 -0.00001 -0.00007 0.00110
Fr5 0.00003 0.00130 0.00013
Fr6 0.00031 0.04646 0.00271

Fr6 moved by -0.00196 -0.00128 0.01482
Pd1 0.00011 -0.00475 0.00020
Pd2 0.00173 -0.00237 -0.00089
Pd3 -0.00004 -0.00037 0.00013
Pd4 -0.00033 -0.00492 0.00069
Pd5 0.00088 -0.00435 0.00111
Pd6 -0.00143 -0.00104 0.00117
Pd7 0.00022 0.00516 0.00086
Pd8 0.00027 0.00053 -0.00027
Pd9 0.00065 0.00436 0.00012
Pd10 -0.00043 0.00745 0.00003
Fr1 -0.00177 -0.00287 0.00393
Fr2 -0.00013 0.00123 -0.00055
Fr3 -0.00029 0.00200 0.00035
Fr4 -0.00121 -0.00120 0.00422
Fr5 0.00007 0.00185 0.00054
Fr6 0.00168 -0.00069 -0.01163

Fr6 moved by 0.00196 0.00128 -0.01482
Pd1 -0.00023 -0.00554 -0.00073
Pd2 -0.00134 -0.00530 -0.00192
Pd3 0.00042 -0.00044 0.00053
Pd4 -0.00063 -0.00362 0.00012
Pd5 -0.00191 -0.00169 0.00071
Pd6 0.00040 0.00776 0.00167
Pd7 0.00032 0.00570 0.00014
Pd8 -0.00021 0.00053 -0.00071
Pd9 0.00074 0.00413 -0.00060
Pd10 0.00157 -0.00152 -0.00140
Fr1 0.00081 -0.00072 -0.00445
Fr2 0.00019 0.00230 0.00088
Fr3 -0.00037 0.00110 -0.00063
Fr4 0.00134 -0.00188 -0.00421
Fr5 0.00005 0.00169 -0.00007
Fr6 -0.00115 -0.00257 0.01064
```

### The modes' shifts

Each relaxed mode's eigenvector was applied to the two cells' dynamical matrices, which gives its frequency in each to first order and keeps the modes paired. The bulk modulus from the two cells is 0.1674/0.02400 = 7.0 GPa. For the highest mode the slope is (240.49 − 239.58)/0.1674 = 5.40 cm⁻¹ per GPa, and its Grüneisen parameter, the modulus times the slope over the frequency, is 7.0 × 5.40/240.0 = 0.16. An error bar is half the difference between the slopes from squeezing and from stretching, so it holds both the noise and the curvature.

| cm⁻¹ | Symmetry | Squeezed | Stretched | Slope (cm⁻¹ per GPa) | Grüneisen parameter | Kinetic energy and motion |
| --- | --- | --- | --- | --- | --- | --- |
| 4.03 | A | 3.95 | 4.09 | -0.83 ± 0.08 | -1.43 | Fr 50%, Pd 50% |
| 9.64 | A | 10.40 | 9.02 | 8.25 ± 0.44 | 5.97 | Fr 99% |
| 13.15 | A | 13.30 | 13.08 | 1.34 ± 0.44 | 0.71 | Fr 54%, Pd 46% |
| 18.87 | A | 19.15 | 18.69 | 2.80 ± 0.43 | 1.03 | Fr 73%, Pd 27% |
| 21.49 | A | 21.55 | 21.44 | 0.69 ± 0.08 | 0.22 | Fr 93% |
| 21.64 | A | 22.25 | 21.14 | 6.66 ± 0.36 | 2.15 | Fr 98% |
| 22.72 | A | 22.80 | 22.63 | 1.02 ± 0.07 | 0.31 | Fr 89% |
| 26.63 | A | 27.12 | 26.21 | 5.43 ± 0.28 | 1.42 | Fr 90% |
| 27.80 | A | 28.19 | 27.48 | 4.27 ± 0.19 | 1.07 | Fr 96% |
| 28.92 | A | 29.09 | 28.75 | 2.02 ± 0.07 | 0.49 | Fr 50%, Pd 50% |
| 29.78 | A | 29.85 | 29.73 | 0.71 ± 0.05 | 0.17 | Fr 98% |
| 33.72 | A | 33.79 | 33.64 | 0.85 ± 0.08 | 0.18 | Fr 94% |
| 34.01 | A | 34.19 | 33.86 | 1.96 ± 0.09 | 0.40 | Fr 99% |
| 36.15 | A | 36.37 | 35.96 | 2.43 ± 0.05 | 0.47 | Fr 96% |
| 53.97 | A | 53.73 | 54.24 | -3.06 ± 0.29 | -0.40 | Pd 91% |
| 60.17 | A | 60.81 | 59.57 | 7.40 ± 0.04 | 0.86 | Fr 87% |
| 60.28 | A | 60.93 | 59.66 | 7.59 ± 0.03 | 0.88 | Fr 87% |
| 67.28 | A | 68.13 | 66.48 | 9.89 ± 0.09 | 1.03 | Fr 88% |
| 71.83 | A | 72.06 | 71.60 | 2.74 ± 0.08 | 0.27 | Pd 77%, Fr 23% |
| 71.99 | A | 72.14 | 71.85 | 1.79 ± 0.01 | 0.17 | Pd 85% |
| 74.20 | A | 74.17 | 74.23 | -0.37 ± 0.01 | -0.03 | Pd 98% |
| 84.93 | A | 85.17 | 84.69 | 2.85 ± 0.11 | 0.23 | Pd 59%, Fr 41% |
| 85.55 | A | 85.66 | 85.45 | 1.24 ± 0.04 | 0.10 | Pd 99% |
| 89.22 | A | 89.29 | 89.15 | 0.85 ± 0.04 | 0.07 | Pd 92% |
| 89.96 | A | 90.02 | 89.91 | 0.64 ± 0.03 | 0.05 | Pd 89% |
| 93.22 | A | 93.56 | 92.89 | 4.02 ± 0.07 | 0.30 | Pd 69%, Fr 31% |
| 94.49 | A | 94.77 | 94.21 | 3.33 ± 0.04 | 0.25 | Pd 69%, Fr 31% |
| 96.63 | A | 96.66 | 96.61 | 0.28 ± 0.03 | 0.02 | Pd 88% |
| 97.80 | A | 97.91 | 97.70 | 1.28 ± 0.02 | 0.09 | Pd 98% |
| 134.98 | A | 134.87 | 135.10 | -1.37 ± 0.15 | -0.07 | Pd 100% |
| 135.40 | A | 135.59 | 135.21 | 2.28 ± 0.10 | 0.12 | Pd 100% |
| 135.99 | A | 136.17 | 135.80 | 2.19 ± 0.12 | 0.11 | Pd 100% |
| 143.53 | A | 143.69 | 143.38 | 1.89 ± 0.03 | 0.09 | Pd 100% |
| 144.30 | A | 144.49 | 144.10 | 2.32 ± 0.12 | 0.11 | Pd 99% |
| 146.50 | A | 146.60 | 146.40 | 1.18 ± 0.08 | 0.06 | Pd 100% |
| 150.98 | A | 151.28 | 150.67 | 3.65 ± 0.17 | 0.17 | Pd 99% |
| 161.66 | A | 161.94 | 161.39 | 3.25 ± 0.13 | 0.14 | Pd 100% |
| 162.64 | A | 162.97 | 162.31 | 3.94 ± 0.14 | 0.17 | Pd 100% |
| 206.27 | A | 206.40 | 206.15 | 1.52 ± 0.03 | 0.05 | Pd 100% |
| 215.27 | A | 215.47 | 215.08 | 2.31 ± 0.05 | 0.07 | Pd 100% |
| 222.33 | A | 222.81 | 221.85 | 5.78 ± 0.25 | 0.18 | Pd 100% |
| 223.63 | A | 224.20 | 223.06 | 6.81 ± 0.26 | 0.21 | Pd 100% |
| 225.25 | A | 225.52 | 224.97 | 3.30 ± 0.16 | 0.10 | Pd 100% |
| 226.87 | A | 227.21 | 226.54 | 4.00 ± 0.14 | 0.12 | Pd 100% |
| 240.03 | A | 240.49 | 239.58 | 5.40 ± 0.24 | 0.16 | Pd 100% |

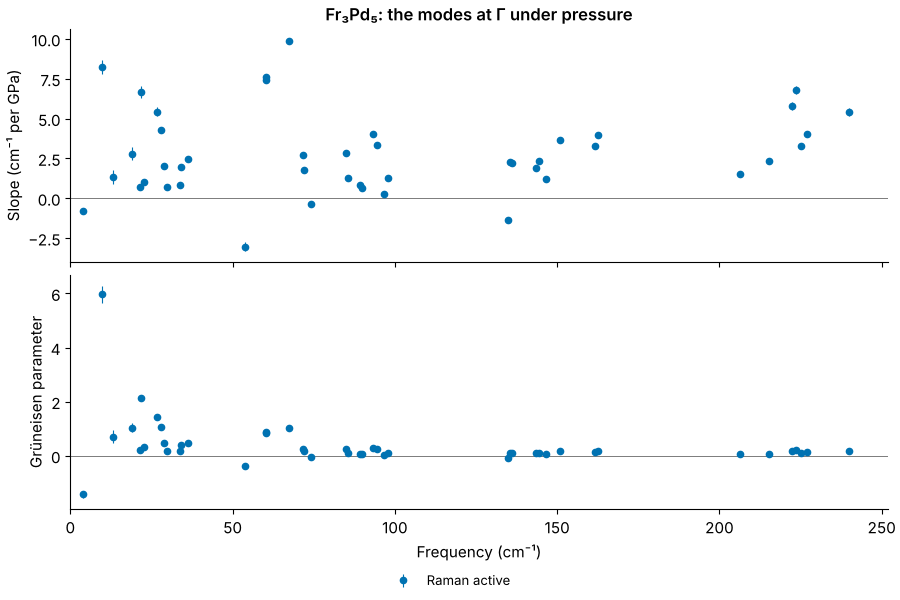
The slope with pressure (top) and the Grüneisen parameter (bottom) of each mode at Γ of polymorph S53 of Fr3Pd5. An error bar is half the difference between the slopes from squeezing and from stretching.

The error bars are numerical, and rounded up. They leave out the functional's own error, which is usually the larger, and all effects of temperature.

```
Our DFT code, r²SCAN+rVV10, the stress and forces of a strained cell: 16 atoms (P1 at rest), 8×4×4 k-points, 500 eV, 17 s (median of 12 runs) on one NVIDIA H100 GPU
Our DFT code, r²SCAN+rVV10, the forces in the squeezed cell: 16 atoms (P1 at rest), 7×4×3 k-points, 500 eV, 11 s (median of 97 runs) on one NVIDIA H100 GPU
Our DFT code, r²SCAN+rVV10, the forces in the stretched cell: 16 atoms (P1 at rest), 7×4×3 k-points, 500 eV, 11 s (median of 97 runs) on one NVIDIA H100 GPU
```

